# Simulated properties of FeCuNiO3, polymorph F3

The nominal charges in FeCuNiO3 are Fe +2, Cu +2, Ni +2 and O -2. A structure search gave the polymorphs and their orderings their names. “The learned potential” is the interatomic potential of that search. Our DFT code, like VASP, is a plane-wave DFT code. r²SCAN+EpsX is a hybrid whose share of exact exchange is set by the crystal's calculated ε∞. These logs supplement a report on the compound, whose other calculations supply the inputs that aren't derived here.

F3-1, one ordering of polymorph F3, as relaxed in r²SCAN+rVV10 with no U, in fractional coordinates:
P1; a 5.172, b 5.172, c 24.505, α 88.0, β 86.0, γ 60.0
Fe 0.123 0.336 0.640
Fe 0.897 0.332 0.307
Fe 0.790 0.002 0.640
Fe 0.564 0.998 0.307
Fe 0.347 0.334 0.974
Fe 0.645 0.326 0.084
Fe 0.417 0.669 0.751
Fe 0.531 0.666 0.417
Fe 0.014 0.999 0.974
Cu 0.042 0.668 0.860
Cu 0.160 0.667 0.526
Cu 0.267 0.333 0.193
Cu 0.721 0.333 0.860
Cu 0.828 0.333 0.526
Cu 0.947 0.988 0.194
Cu 0.386 0.002 0.860
Cu 0.494 0.002 0.526
Cu 0.602 0.668 0.193
Ni 0.087 0.335 0.745
Ni 0.199 0.332 0.411
Ni 0.679 0.665 0.977
Ni 0.980 0.662 0.078
Ni 0.753 0.002 0.745
Ni 0.866 0.999 0.411
Ni 0.455 0.669 0.644
Ni 0.231 0.665 0.310
Ni 0.313 0.996 0.078
O 0.775 0.669 0.692
O 0.071 0.669 0.786
O 0.134 0.669 0.601
O 0.868 0.665 0.359
O 0.243 0.329 0.268
O 0.854 0.331 0.452
O 0.999 0.325 0.026
O 0.028 0.666 0.935
O 0.298 0.329 0.119
O 0.438 0.333 0.692
O 0.741 0.335 0.786
O 0.805 0.333 0.601
O 0.555 0.330 0.358
O 0.909 0.000 0.268
O 0.519 0.000 0.452
O 0.663 0.011 0.026
O 0.694 0.329 0.935
O 0.969 0.993 0.119
O 0.103 0.004 0.692
O 0.407 0.002 0.786
O 0.469 0.004 0.601
O 0.220 0.000 0.359
O 0.581 0.665 0.267
O 0.185 0.665 0.451
O 0.328 0.661 0.025
O 0.358 0.002 0.935
O 0.633 0.663 0.118
Fe has 6 O at 1.92–2.27 Å; Cu has 2 O at 1.82–1.83 Å; Ni has 6 O at 1.98–2.18 Å.
By those neighbours, the Fe polyhedra share corners and edges with one another and form sheets; no two Cu share an anion; the Ni polyhedra share corners and edges with one another and form sheets. All the bonds between cations and anions together form a three-dimensional network.

F3-126, an ordering of polymorph F3, as relaxed in r²SCAN+rVV10 with no U, in fractional coordinates:
P1; a 5.170, b 5.170, c 24.533, α 92.0, β 92.0, γ 120.0
Fe 0.876 0.540 0.634
Fe 0.914 0.577 0.748
Fe 0.802 0.471 0.412
Fe 0.024 0.358 0.080
Fe 0.655 0.318 0.970
Fe 0.357 0.025 0.080
Fe 0.580 0.910 0.746
Fe 0.762 0.101 0.302
Fe 0.469 0.804 0.412
Cu 0.959 0.279 0.861
Cu 0.842 0.167 0.526
Cu 0.727 0.405 0.194
Cu 0.283 0.950 0.861
Cu 0.178 0.848 0.526
Cu 0.063 0.060 0.194
Cu 0.614 0.618 0.861
Cu 0.498 0.503 0.526
Cu 0.392 0.725 0.194
Ni 0.098 0.770 0.309
Ni 0.323 0.654 0.976
Ni 0.211 0.208 0.641
Ni 0.246 0.243 0.744
Ni 0.431 0.436 0.309
Ni 0.133 0.136 0.409
Ni 0.544 0.875 0.642
Ni 0.990 0.987 0.976
Ni 0.690 0.690 0.077
O 0.223 0.566 0.695
O 0.925 0.254 0.786
O 0.865 0.192 0.601
O 0.112 0.455 0.361
O 0.751 0.425 0.268
O 0.148 0.815 0.451
O 0.008 0.668 0.028
O 0.978 0.307 0.935
O 0.704 0.368 0.119
O 0.575 0.233 0.695
O 0.262 0.923 0.786
O 0.200 0.865 0.600
O 0.463 0.120 0.361
O 0.086 0.089 0.268
O 0.483 0.485 0.451
O 0.339 0.334 0.029
O 0.309 0.974 0.935
O 0.040 0.040 0.119
O 0.889 0.880 0.694
O 0.594 0.593 0.786
O 0.528 0.528 0.601
O 0.777 0.785 0.361
O 0.417 0.755 0.268
O 0.812 0.150 0.452
O 0.674 0.019 0.028
O 0.643 0.642 0.936
O 0.368 0.704 0.119
Fe has 6 O at 1.92–2.25 Å; Cu has 2 O at 1.82–1.83 Å; Ni has 6 O at 1.98–2.20 Å.
By those neighbours, the Fe polyhedra share corners, edges and faces with one another and form sheets; no two Cu share an anion; the Ni polyhedra share corners, edges and faces with one another and form sheets. All the bonds between cations and anions together form a three-dimensional network.

F3-514, an ordering of polymorph F3, as relaxed in r²SCAN+rVV10 with no U, in fractional coordinates:
P1; a 5.170, b 5.171, c 24.529, α 92.1, β 92.0, γ 120.0
Fe 0.098 0.767 0.301
Fe 0.322 0.654 0.975
Fe 0.028 0.360 0.085
Fe 0.210 0.209 0.639
Fe 0.249 0.247 0.753
Fe 0.132 0.135 0.412
Fe 0.544 0.876 0.641
Fe 0.466 0.802 0.412
Fe 0.989 0.988 0.975
Cu 0.942 0.283 0.860
Cu 0.835 0.176 0.526
Cu 0.719 0.391 0.193
Cu 0.287 0.946 0.861
Cu 0.167 0.831 0.526
Cu 0.063 0.064 0.193
Cu 0.625 0.621 0.861
Cu 0.512 0.509 0.526
Cu 0.408 0.735 0.193
Ni 0.877 0.543 0.643
Ni 0.913 0.578 0.746
Ni 0.799 0.468 0.409
Ni 0.433 0.436 0.308
Ni 0.657 0.322 0.977
Ni 0.359 0.023 0.078
Ni 0.579 0.911 0.745
Ni 0.767 0.103 0.308
Ni 0.693 0.690 0.078
O 0.234 0.554 0.692
O 0.922 0.258 0.786
O 0.861 0.193 0.601
O 0.123 0.457 0.361
O 0.751 0.420 0.268
O 0.149 0.818 0.452
O 0.013 0.673 0.026
O 0.979 0.308 0.935
O 0.703 0.370 0.119
O 0.548 0.220 0.692
O 0.260 0.922 0.786
O 0.199 0.863 0.601
O 0.437 0.106 0.361
O 0.087 0.091 0.268
O 0.477 0.482 0.451
O 0.328 0.339 0.026
O 0.306 0.971 0.935
O 0.039 0.036 0.119
O 0.900 0.905 0.692
O 0.596 0.595 0.786
O 0.530 0.531 0.600
O 0.787 0.792 0.361
O 0.424 0.757 0.268
O 0.812 0.146 0.452
O 0.678 0.003 0.026
O 0.643 0.645 0.935
O 0.375 0.706 0.119
Fe has 6 O at 1.91–2.27 Å; Cu has 2 O at 1.82–1.83 Å; Ni has 6 O at 1.98–2.21 Å.
By those neighbours, the Fe polyhedra share corners, edges and faces with one another and form sheets; no two Cu share an anion; the Ni polyhedra share corners, edges and faces with one another and form sheets. All the bonds between cations and anions together form a three-dimensional network.

A calculation below may use another cell or other axes, or relax the structure again.

## Magnetism of FeCuNiO3, polymorph F3

These runs look for the magnetic ground state. They fix a Hubbard U, try several fillings of the open shells, and go on to compare spin orders where there are any to compare.

Starting structure, polymorph F3 (state F3-1), as r²SCAN+rVV10 relaxed it
atoms  volume (Å³ an atom)
54     10.488

Our DFT code, linear response in r²SCAN+U, polymorph F3, in a first state, with U in = Cu 4.0 eV, Fe 4.0 eV, Ni 4.0 eV, cell repeated 1×1×1
Crystal: 54 atoms, lattice volume = 566.338 Å³
Fe (atom 27 and its equivalents): n₀ = 5.7470, χ₀ = -0.2008 eV⁻¹, χ = -0.1093 eV⁻¹, U = 4.142 eV
Fe (atom 28 and its equivalents): n₀ = 5.7342, χ₀ = -0.1952 eV⁻¹, χ = -0.1076 eV⁻¹, U = 4.141 eV
Fe (atom 29 and its equivalents): n₀ = 5.7470, χ₀ = -0.2007 eV⁻¹, χ = -0.1093 eV⁻¹, U = 4.142 eV
Fe (atom 30 and its equivalents): n₀ = 5.7343, χ₀ = -0.1952 eV⁻¹, χ = -0.1076 eV⁻¹, U = 4.141 eV
Fe (atom 31 and its equivalents): n₀ = 5.7342, χ₀ = -0.1953 eV⁻¹, χ = -0.1077 eV⁻¹, U = 4.141 eV
Fe (atom 32 and its equivalents): n₀ = 5.7529, χ₀ = -0.2019 eV⁻¹, χ = -0.1098 eV⁻¹, U = 4.132 eV
Fe (atom 33 and its equivalents): n₀ = 5.7638, χ₀ = -0.2085 eV⁻¹, χ = -0.1116 eV⁻¹, U = 4.143 eV
Fe (atom 34 and its equivalents): n₀ = 5.7540, χ₀ = -0.2014 eV⁻¹, χ = -0.1097 eV⁻¹, U = 4.128 eV
Fe (atom 35 and its equivalents): n₀ = 5.7342, χ₀ = -0.1951 eV⁻¹, χ = -0.1076 eV⁻¹, U = 4.140 eV
Ni (atom 36 and its equivalents): n₀ = 8.2413, χ₀ = -0.0752 eV⁻¹, χ = -0.0550 eV⁻¹, U = 4.861 eV
Ni (atom 37 and its equivalents): n₀ = 8.2402, χ₀ = -0.0682 eV⁻¹, χ = -0.0517 eV⁻¹, U = 4.658 eV
Ni (atom 38 and its equivalents): n₀ = 8.2437, χ₀ = -0.0683 eV⁻¹, χ = -0.0518 eV⁻¹, U = 4.645 eV
Ni (atom 39 and its equivalents): n₀ = 8.2405, χ₀ = -0.0683 eV⁻¹, χ = -0.0518 eV⁻¹, U = 4.657 eV
Ni (atom 40 and its equivalents): n₀ = 8.2413, χ₀ = -0.0752 eV⁻¹, χ = -0.0550 eV⁻¹, U = 4.861 eV
Ni (atom 41 and its equivalents): n₀ = 8.2402, χ₀ = -0.0682 eV⁻¹, χ = -0.0517 eV⁻¹, U = 4.658 eV
Ni (atom 42 and its equivalents): n₀ = 8.2476, χ₀ = -0.0740 eV⁻¹, χ = -0.0545 eV⁻¹, U = 4.833 eV
Ni (atom 43 and its equivalents): n₀ = 8.2439, χ₀ = -0.0683 eV⁻¹, χ = -0.0518 eV⁻¹, U = 4.648 eV
Ni (atom 44 and its equivalents): n₀ = 8.2405, χ₀ = -0.0683 eV⁻¹, χ = -0.0518 eV⁻¹, U = 4.657 eV
Cu (atom 45 and its equivalents): n₀ = 9.7221, χ₀ = -0.0782 eV⁻¹, χ = -0.0469 eV⁻¹, U = 8.420 eV
Cu (atom 46 and its equivalents): n₀ = 9.7228, χ₀ = -0.0779 eV⁻¹, χ = -0.0468 eV⁻¹, U = 8.430 eV
Cu (atom 47 and its equivalents): n₀ = 9.7215, χ₀ = -0.0783 eV⁻¹, χ = -0.0470 eV⁻¹, U = 8.418 eV
Cu (atom 48 and its equivalents): n₀ = 9.7196, χ₀ = -0.0788 eV⁻¹, χ = -0.0472 eV⁻¹, U = 8.423 eV
Cu (atom 49 and its equivalents): n₀ = 9.7208, χ₀ = -0.0784 eV⁻¹, χ = -0.0470 eV⁻¹, U = 8.430 eV
Cu (atom 50 and its equivalents): n₀ = 9.7218, χ₀ = -0.0782 eV⁻¹, χ = -0.0469 eV⁻¹, U = 8.419 eV
Cu (atom 51 and its equivalents): n₀ = 9.7221, χ₀ = -0.0782 eV⁻¹, χ = -0.0469 eV⁻¹, U = 8.421 eV
Cu (atom 52 and its equivalents): n₀ = 9.7206, χ₀ = -0.0784 eV⁻¹, χ = -0.0470 eV⁻¹, U = 8.430 eV
Cu (atom 53 and its equivalents): n₀ = 9.7219, χ₀ = -0.0782 eV⁻¹, χ = -0.0470 eV⁻¹, U = 8.421 eV

Our DFT code, linear response in r²SCAN+U, polymorph F3, in the lowest state of an earlier search, with U in = Cu 8.42 eV, Fe 4.14 eV, Ni 4.72 eV, cell repeated 1×1×1
Crystal: 54 atoms, lattice volume = 566.338 Å³
Fe (atom 27 and its equivalents): n₀ = 5.7344, χ₀ = -0.1847 eV⁻¹, χ = -0.1066 eV⁻¹, U = 3.958 eV
Fe (atom 28 and its equivalents): n₀ = 5.7221, χ₀ = -0.1822 eV⁻¹, χ = -0.1052 eV⁻¹, U = 4.011 eV
Fe (atom 29 and its equivalents): n₀ = 5.7345, χ₀ = -0.1846 eV⁻¹, χ = -0.1066 eV⁻¹, U = 3.958 eV
Fe (atom 30 and its equivalents): n₀ = 5.7222, χ₀ = -0.1822 eV⁻¹, χ = -0.1052 eV⁻¹, U = 4.011 eV
Fe (atom 31 and its equivalents): n₀ = 5.7222, χ₀ = -0.1824 eV⁻¹, χ = -0.1052 eV⁻¹, U = 4.011 eV
Fe (atom 32 and its equivalents): n₀ = 5.7415, χ₀ = -0.1913 eV⁻¹, χ = -0.1078 eV⁻¹, U = 4.034 eV
Fe (atom 33 and its equivalents): n₀ = 5.7520, χ₀ = -0.1974 eV⁻¹, χ = -0.1096 eV⁻¹, U = 4.046 eV
Fe (atom 34 and its equivalents): n₀ = 5.7425, χ₀ = -0.1909 eV⁻¹, χ = -0.1077 eV⁻¹, U = 4.030 eV
Fe (atom 35 and its equivalents): n₀ = 5.7221, χ₀ = -0.1823 eV⁻¹, χ = -0.1052 eV⁻¹, U = 4.010 eV
Ni (atom 36 and its equivalents): n₀ = 8.2268, χ₀ = -0.0671 eV⁻¹, χ = -0.0508 eV⁻¹, U = 4.787 eV
Ni (atom 37 and its equivalents): n₀ = 8.2254, χ₀ = -0.0612 eV⁻¹, χ = -0.0478 eV⁻¹, U = 4.576 eV
Ni (atom 38 and its equivalents): n₀ = 8.2290, χ₀ = -0.0614 eV⁻¹, χ = -0.0479 eV⁻¹, U = 4.566 eV
Ni (atom 39 and its equivalents): n₀ = 8.2256, χ₀ = -0.0614 eV⁻¹, χ = -0.0479 eV⁻¹, U = 4.573 eV
Ni (atom 40 and its equivalents): n₀ = 8.2268, χ₀ = -0.0672 eV⁻¹, χ = -0.0508 eV⁻¹, U = 4.786 eV
Ni (atom 41 and its equivalents): n₀ = 8.2254, χ₀ = -0.0612 eV⁻¹, χ = -0.0478 eV⁻¹, U = 4.576 eV
Ni (atom 42 and its equivalents): n₀ = 8.2334, χ₀ = -0.0665 eV⁻¹, χ = -0.0505 eV⁻¹, U = 4.747 eV
Ni (atom 43 and its equivalents): n₀ = 8.2293, χ₀ = -0.0614 eV⁻¹, χ = -0.0479 eV⁻¹, U = 4.569 eV
Ni (atom 44 and its equivalents): n₀ = 8.2256, χ₀ = -0.0613 eV⁻¹, χ = -0.0479 eV⁻¹, U = 4.574 eV
Cu (atom 45 and its equivalents): n₀ = 9.7984, χ₀ = -0.0467 eV⁻¹, χ = -0.0320 eV⁻¹, U = 9.796 eV
Cu (atom 46 and its equivalents): n₀ = 9.7989, χ₀ = -0.0466 eV⁻¹, χ = -0.0319 eV⁻¹, U = 9.810 eV
Cu (atom 47 and its equivalents): n₀ = 9.7979, χ₀ = -0.0468 eV⁻¹, χ = -0.0320 eV⁻¹, U = 9.791 eV
Cu (atom 48 and its equivalents): n₀ = 9.7962, χ₀ = -0.0472 eV⁻¹, χ = -0.0322 eV⁻¹, U = 9.787 eV
Cu (atom 49 and its equivalents): n₀ = 9.7972, χ₀ = -0.0469 eV⁻¹, χ = -0.0321 eV⁻¹, U = 9.801 eV
Cu (atom 50 and its equivalents): n₀ = 9.7980, χ₀ = -0.0468 eV⁻¹, χ = -0.0320 eV⁻¹, U = 9.792 eV
Cu (atom 51 and its equivalents): n₀ = 9.7984, χ₀ = -0.0467 eV⁻¹, χ = -0.0320 eV⁻¹, U = 9.796 eV
Cu (atom 52 and its equivalents): n₀ = 9.7970, χ₀ = -0.0470 eV⁻¹, χ = -0.0321 eV⁻¹, U = 9.800 eV
Cu (atom 53 and its equivalents): n₀ = 9.7982, χ₀ = -0.0468 eV⁻¹, χ = -0.0320 eV⁻¹, U = 9.796 eV

Our DFT code, linear response in r²SCAN+U, polymorph F3, in the lowest state of the search below, with U in = Cu 9.8 eV, Fe 4.01 eV, Ni 4.64 eV, cell repeated 1×1×1
Crystal: 54 atoms, lattice volume = 566.338 Å³
Fe (atom 27 and its equivalents): n₀ = 5.7371, χ₀ = -0.1875 eV⁻¹, χ = -0.1070 eV⁻¹, U = 4.007 eV
Fe (atom 28 and its equivalents): n₀ = 5.7247, χ₀ = -0.1819 eV⁻¹, χ = -0.1052 eV⁻¹, U = 3.998 eV
Fe (atom 29 and its equivalents): n₀ = 5.7372, χ₀ = -0.1874 eV⁻¹, χ = -0.1069 eV⁻¹, U = 4.007 eV
Fe (atom 30 and its equivalents): n₀ = 5.7247, χ₀ = -0.1819 eV⁻¹, χ = -0.1052 eV⁻¹, U = 3.998 eV
Fe (atom 31 and its equivalents): n₀ = 5.7247, χ₀ = -0.1820 eV⁻¹, χ = -0.1052 eV⁻¹, U = 3.998 eV
Fe (atom 32 and its equivalents): n₀ = 5.7443, χ₀ = -0.1944 eV⁻¹, χ = -0.1082 eV⁻¹, U = 4.085 eV
Fe (atom 33 and its equivalents): n₀ = 5.7548, χ₀ = -0.2006 eV⁻¹, χ = -0.1100 eV⁻¹, U = 4.095 eV
Fe (atom 34 and its equivalents): n₀ = 5.7452, χ₀ = -0.1940 eV⁻¹, χ = -0.1081 eV⁻¹, U = 4.081 eV
Fe (atom 35 and its equivalents): n₀ = 5.7247, χ₀ = -0.1819 eV⁻¹, χ = -0.1052 eV⁻¹, U = 3.997 eV
Ni (atom 36 and its equivalents): n₀ = 8.2277, χ₀ = -0.0678 eV⁻¹, χ = -0.0511 eV⁻¹, U = 4.799 eV
Ni (atom 37 and its equivalents): n₀ = 8.2265, χ₀ = -0.0617 eV⁻¹, χ = -0.0481 eV⁻¹, U = 4.584 eV
Ni (atom 38 and its equivalents): n₀ = 8.2300, χ₀ = -0.0618 eV⁻¹, χ = -0.0482 eV⁻¹, U = 4.575 eV
Ni (atom 39 and its equivalents): n₀ = 8.2267, χ₀ = -0.0618 eV⁻¹, χ = -0.0482 eV⁻¹, U = 4.581 eV
Ni (atom 40 and its equivalents): n₀ = 8.2277, χ₀ = -0.0678 eV⁻¹, χ = -0.0511 eV⁻¹, U = 4.799 eV
Ni (atom 41 and its equivalents): n₀ = 8.2265, χ₀ = -0.0617 eV⁻¹, χ = -0.0481 eV⁻¹, U = 4.584 eV
Ni (atom 42 and its equivalents): n₀ = 8.2344, χ₀ = -0.0671 eV⁻¹, χ = -0.0508 eV⁻¹, U = 4.759 eV
Ni (atom 43 and its equivalents): n₀ = 8.2303, χ₀ = -0.0618 eV⁻¹, χ = -0.0482 eV⁻¹, U = 4.578 eV
Ni (atom 44 and its equivalents): n₀ = 8.2267, χ₀ = -0.0618 eV⁻¹, χ = -0.0481 eV⁻¹, U = 4.582 eV
Cu (atom 45 and its equivalents): n₀ = 9.8176, χ₀ = -0.0398 eV⁻¹, χ = -0.0282 eV⁻¹, U = 10.282 eV
Cu (atom 46 and its equivalents): n₀ = 9.8181, χ₀ = -0.0397 eV⁻¹, χ = -0.0281 eV⁻¹, U = 10.297 eV
Cu (atom 47 and its equivalents): n₀ = 9.8171, χ₀ = -0.0399 eV⁻¹, χ = -0.0282 eV⁻¹, U = 10.277 eV
Cu (atom 48 and its equivalents): n₀ = 9.8155, χ₀ = -0.0403 eV⁻¹, χ = -0.0284 eV⁻¹, U = 10.269 eV
Cu (atom 49 and its equivalents): n₀ = 9.8164, χ₀ = -0.0400 eV⁻¹, χ = -0.0283 eV⁻¹, U = 10.285 eV
Cu (atom 50 and its equivalents): n₀ = 9.8172, χ₀ = -0.0399 eV⁻¹, χ = -0.0282 eV⁻¹, U = 10.278 eV
Cu (atom 51 and its equivalents): n₀ = 9.8176, χ₀ = -0.0398 eV⁻¹, χ = -0.0282 eV⁻¹, U = 10.284 eV
Cu (atom 52 and its equivalents): n₀ = 9.8163, χ₀ = -0.0401 eV⁻¹, χ = -0.0283 eV⁻¹, U = 10.283 eV
Cu (atom 53 and its equivalents): n₀ = 9.8174, χ₀ = -0.0399 eV⁻¹, χ = -0.0282 eV⁻¹, U = 10.283 eV



Occupation-matrix control in r²SCAN+U, polymorph F3, Fe with 6 electrons: 9 of 9 starts converged (the shell has 5 high-spin fillings), and the lowest 9 are listed
start                         above lowest (eV an ion)  gap (eV)  moments (μB)
↑ z2 xz yz x2-y2 xy, ↓ z2     0.0000                    1.97      O |m| 0.22 to 0.28 Fe |m| 3.92 to 4.00 Ni |m| 1.72 to 1.73 Cu |m| 0.03 to 0.03
↑ z2 xz yz x2-y2 xy, ↓ x2-y2  0.0000                    1.97      O |m| 0.22 to 0.28 Fe |m| 3.92 to 4.00 Ni |m| 1.72 to 1.73 Cu |m| 0.03 to 0.03
↑ z2 xz yz x2-y2 xy, ↓ xy     0.9482                    0.00      O |m| 0.01 to 0.15 Fe |m| 2.97 to 3.02 Ni |m| 1.67 to 1.71 Cu |m| 0.01 to 0.03
↑ z2 xz yz x2-y2 xy, ↓ yz     0.9534                    0.00      O |m| 0.01 to 0.13 Fe |m| 2.96 to 3.04 Ni |m| 1.67 to 1.71 Cu |m| 0.02 to 0.03
↑ z2 xz yz x2-y2 xy, ↓ xz     0.9621                    0.00      O |m| 0.00 to 0.13 Fe |m| 2.96 to 3.03 Ni |m| 1.67 to 1.71 Cu |m| 0.02 to 0.03
↑ z2 xz yz xy, ↓ yz xy        1.3671                    1.75      Fe |m| 0.98 to 1.06 Ni |m| 1.69 to 1.72 Cu |m| 0.00 to 0.00
↑ z2 xz yz xy, ↓ xz yz        1.3929                    1.73      Fe |m| 0.98 to 1.05 Ni |m| 1.69 to 1.72 Cu |m| 0.00 to 0.00
↑ z2 xz yz, ↓ z2 xz yz        1.3972                    1.73      O |m| 0.01 to 0.11 Fe |m| 0.93 to 1.08 Ni |m| 1.70 to 1.72 Cu |m| 0.00 to 0.01
↑ xz yz xy, ↓ xz yz xy        1.4402                    1.65      O |m| 0.07 to 0.13 Fe |m| 0.95 to 0.98 Ni |m| 1.70 to 1.72 Cu |m| 0.01 to 0.01

Occupation-matrix control in r²SCAN+U, polymorph F3, Ni with 8 electrons: 12 of 12 starts converged (the shell has 10 high-spin fillings), and the lowest 10 are listed
start                               above lowest (eV an ion)  gap (eV)  moments (μB)
↑ z2 xz yz x2-y2 xy, ↓ xz yz xy     0.0000                    1.97      O |m| 0.22 to 0.28 Fe |m| 3.92 to 4.00 Ni |m| 1.72 to 1.73 Cu |m| 0.03 to 0.03
↑ z2 xz yz x2-y2 xy, ↓ yz x2-y2 xy  0.0000                    1.97      O |m| 0.22 to 0.28 Fe |m| 3.92 to 4.00 Ni |m| 1.72 to 1.73 Cu |m| 0.03 to 0.03
↑ z2 xz yz x2-y2 xy, ↓ z2 xz yz     0.0000                    1.97      O |m| 0.22 to 0.28 Fe |m| 3.92 to 4.00 Ni |m| 1.72 to 1.73 Cu |m| 0.03 to 0.03
↑ z2 xz yz x2-y2 xy, ↓ z2 xz x2-y2  0.0000                    1.97      O |m| 0.22 to 0.28 Fe |m| 3.92 to 4.00 Ni |m| 1.72 to 1.73 Cu |m| 0.03 to 0.03
↑ z2 xz yz xy, ↓ z2 xz yz xy        0.8821                    1.88      O |m| 0.09 to 0.26 Fe |m| 3.92 to 3.99 Ni |m| 0.01 to 0.03 Cu |m| 0.02 to 0.02
↑ xz yz x2-y2 xy, ↓ xz yz x2-y2 xy  0.8831                    1.84      O |m| 0.09 to 0.26 Fe |m| 3.91 to 3.99 Ni |m| 0.01 to 0.03 Cu |m| 0.02 to 0.02
↑ z2 xz yz x2-y2 xy, ↓ xz yz x2-y2  0.9758                    1.71      O |m| 0.19 to 0.27 Fe |m| 3.90 to 3.98 Ni |m| 1.76 to 1.77 Cu |m| 0.02 to 0.03
↑ z2 xz yz x2-y2 xy, ↓ z2 xz xy     0.9867                    1.70      O |m| 0.19 to 0.26 Fe |m| 3.90 to 3.99 Ni |m| 1.76 to 1.76 Cu |m| 0.02 to 0.03
↑ z2 xz yz x2-y2 xy, ↓ xz x2-y2 xy  0.9868                    1.70      O |m| 0.19 to 0.26 Fe |m| 3.90 to 3.99 Ni |m| 1.76 to 1.76 Cu |m| 0.02 to 0.03
↑ z2 xz yz x2-y2 xy, ↓ z2 yz xy     0.9884                    1.73      O |m| 0.18 to 0.27 Fe |m| 3.90 to 3.99 Ni |m| 1.76 to 1.76 Cu |m| 0.02 to 0.03

Occupation-matrix control in r²SCAN+U, polymorph F3, Cu with 10 electrons: 1 of 1 starts converged (the shell has 1 high-spin filling), and the lowest 1 are listed
start                                     above lowest (eV an ion)  gap (eV)  moments (μB)
↑ z2 xz yz x2-y2 xy, ↓ z2 xz yz x2-y2 xy  0.0000                    1.97      O |m| 0.22 to 0.28 Fe |m| 3.92 to 4.00 Ni |m| 1.72 to 1.73 Cu |m| 0.03 to 0.03

U-ramping in r²SCAN+U, polymorph F3
share of U  E (eV)         gap (eV)
0           -168005.6814   0.51
0.1         -168002.12726  0.66
0.2         -167998.73012  0.806
0.4         -167992.36741  1.113
0.6         -167986.52238  1.421
0.8         -167981.13387  1.697
1           -167976.1491   1.965

The routes to the ground state at that U, polymorph F3. Each is named for its start, which the run is free to leave. The fillings tried have the nominal charge's count of electrons, or one within an electron of it. Where none of them beat the state that the search began with, an element's lowest filling is that state's
route                          E (eV)         gap (eV)  moments (μB)
lowest of all                  -167976.68306  2.239     O |m| 0.07 to 0.19 Fe |m| 3.91 to 3.99 Ni |m| 1.68 to 1.70 Cu |m| 0.01 to 0.02
each element's lowest filling  -167976.14911  1.965     O |m| 0.22 to 0.28 Fe |m| 3.92 to 4.00 Ni |m| 1.72 to 1.73 Cu |m| 0.03 to 0.03
Our code's search              -167976.68306  2.239     O |m| 0.07 to 0.19 Fe |m| 3.91 to 3.99 Ni |m| 1.68 to 1.70 Cu |m| 0.01 to 0.02
U-ramping                      -167976.1491   1.965     O |m| 0.22 to 0.28 Fe |m| 3.92 to 4.00 Ni |m| 1.72 to 1.73 Cu |m| 0.03 to 0.03

Unlike fillings after relaxation of the cell and atoms in r²SCAN+U+D4, polymorph F3. The spin orders are calculated on filling 1
state      atoms  volume (Å³ an atom)  space group  E (eV)         gap (eV)  moments (μB)
filling 1  54     10.862               P1           -167983.54366  2.174     O |m| 0.21 to 0.28 Fe |m| 3.94 to 4.01 Ni |m| 1.72 to 1.74 Cu |m| 0.02 to 0.02
filling 2  54     10.825               P1           -167975.55762  2.07      O |m| 0.09 to 0.26 Fe |m| 3.92 to 3.99 Ni |m| 0.02 to 0.03 Cu |m| 0.01 to 0.02

The same in HSE06+D4, polymorph F3
state      E (eV)         gap (eV)  moments (μB)
filling 1  -167800.07388  1.945     O |m| 0.24 to 0.32 Fe |m| 3.93 to 4.00 Ni |m| 1.70 to 1.72 Cu |m| 0.04 to 0.04
filling 2  -167794.10021  1.946     O |m| 0.08 to 0.28 Fe |m| 3.91 to 3.99 Ni |m| 0.02 to 0.04 Cu |m| 0.03 to 0.04

The primitive cell to which the supercells and wavevectors below refer, and its spins, polymorph F3
a =   5.2244   0.0001  -0.0014  (Å; length 5.224)
b =   2.6123   4.5246  -0.0007  (Å; length 5.225)
c =   1.7553  -0.0048  24.8135  (Å; length 24.876)
element  fractional position   moment (μB)
Fe       0.1247 0.3336 0.6399  +4.00
Fe       0.8976 0.3337 0.3074  +4.01
Fe       0.7916 0.9995 0.6399  +4.00
Fe       0.5648 0.9996 0.3074  +4.01
Fe       0.3456 0.3342 0.9751  +4.01
Fe       0.6427 0.3287 0.0837  +3.94
Fe       0.4193 0.6677 0.7494  +3.94
Fe       0.5334 0.6667 0.4159  +3.94
Fe       0.0119 0.0009 0.9751  +4.01
Ni       0.0875 0.3339 0.7477  +1.73
Ni       0.2004 0.3327 0.4112  +1.73
Ni       0.6779 0.6661 0.9773  +1.74
Ni       0.9781 0.6638 0.0789  +1.73
Ni       0.7539 0.0004 0.7477  +1.73
Ni       0.8665 0.0006 0.4112  +1.73
Ni       0.4575 0.6665 0.6408  +1.74
Ni       0.2325 0.6666 0.3095  +1.74
Ni       0.3100 0.9979 0.0789  +1.73

Collinear spin orders in r²SCAN+U, polymorph F3: the lowest 14 of 37, each against parallel spins in its own supercell (rows of the matrix on the primitive cell)
supercell    spins                                 above parallel (meV a primitive cell)  gap (eV)
100/010/001  duduudududduddduud                    -746.253                               2.31
100/010/001  duduududuudududdud                    -744.019                               2.29
100/010/001  duuuudududdududuud                    -728.376                               2.34
100/010/001  duduudududdududuud                    -718.263                               2.31
100/010/001  duduududuudududuud                    -705.398                               2.32
100/010/001  uuuuuuduudduddddud                    -629.622                               2.35
100/010/001  uduududddddduddduu                    -621.930                               2.29
100/010/001  ddddduuududuuudduu                    -607.583                               2.33
100/010/001  duduuuudududdduudd                    -606.742                               2.44
100/011/002  dddududduuuudduuuuuuuddduuuududddddu  -587.772                               2.57
100/010/001  ududuudduuuududdud                    -580.134                               2.37
100/010/001  ddddduuudduuuddddu                    -572.991                               2.33
100/010/001  dddduduuuudduudddd                    -558.792                               2.35
100/010/001  duuduuudddudduduuu                    -556.791                               2.52

The order that is called the lowest from here on, polymorph F3
duduudududduddduud in 100/010/001

Heisenberg fit, E = −Σ J s·s′ over pairs of unit spins within 7.0 Å, polymorph F3: 37 orders, rms energy 536.357 meV, rms miss of an order that is left out 37.225 meV
pair   distance (Å)  pairs a cell  J (meV)         error (meV)
Fe–Fe  3.01–3.20     13            0.167           0.963
Fe–Fe  4.05–4.07     6             -8.819          1.002
Fe–Fe  4.41–4.42     4             -17.853         1.700
Fe–Fe  5.22–5.36     35            -0.248          0.520
Fe–Fe  5.81–5.86     4             not determined
Fe–Fe  6.03–6.04     9             0.225           0.804
Fe–Fe  6.32–6.33     6             0.065           0.578
Fe–Fe  6.56–6.63     10            not determined
Fe–Fe  6.81–6.84     8             not determined
Fe–Ni  2.67–2.69     3             6.496           2.404
Fe–Ni  3.01–3.17     46            -1.830          0.433
Fe–Ni  4.03–4.04     6             -7.297          0.981
Fe–Ni  4.32–4.36     10            -13.772         1.252
Fe–Ni  5.27–5.31     20            0.524           0.814
Fe–Ni  5.58–5.68     3             not determined
Fe–Ni  5.86–6.04     64            -0.536          0.356
Fe–Ni  6.42–6.60     13            not determined
Fe–Ni  6.63–6.83     29            not determined
Ni–Ni  3.01–3.07     13            0.872           0.974
Ni–Ni  4.01–4.02     6             -4.293          0.924
Ni–Ni  4.30–4.30     4             -5.297          1.984
Ni–Ni  5.22–5.26     35            -0.477          0.561
Ni–Ni  5.95–6.04     13            -1.620          0.665
Ni–Ni  6.44–6.59     12            not determined
Ni–Ni  6.67–6.77     12            not determined

Our DFT code, HSE06, polymorph F3, the lowest order, run in supercell 100/010/001
Crystal: 54 atoms, lattice volume = 586.555 Å³
Magnetization: -1.0000 μB (319.0000 up, 320.0000 down)
Absolute magnetization: 60.2365 μB (∫|ρ↑−ρ↓|, with the PAW one-centre terms)
E sigma→0 (E₀):  -167785.832866 eV

Our DFT code, HSE06, polymorph F3, a rival (duduududuudududdud in 100/010/001), run in supercell 100/010/001
Crystal: 54 atoms, lattice volume = 586.555 Å³
Magnetization: 3.0000 μB (321.0000 up, 318.0000 down)
Absolute magnetization: 60.9140 μB (∫|ρ↑−ρ↓|, with the PAW one-centre terms)
E sigma→0 (E₀):  -167785.817291 eV

That rival above the lowest order, polymorph F3. It is the closest among the orders that fit one supercell with the lowest, kept their moments before the hybrid and differ from it in the fitted pairs' alignments. The hybrid's difference is rounded to a hundredth of a meV
functional  meV a primitive cell
r²SCAN+U    2.234
HSE06       15.570

Classical Monte Carlo on the fitted couplings, without anisotropy, polymorph F3. Those that aren't determined keep the damped fit's own values. The order parameter m is the root of the spins' share in their strongest wavevector, and the other columns are the largest cell's. χ is from the net moment's mean square with nothing subtracted, so in a cell with a net moment it grows with the cell
T (K)  m, 1296 spins  m, 2304 spins  m, 3600 spins  C (k_B a spin)  χ (μB/T a spin)  net moment / saturation  wavevector
9.79   0.524          0.535          0.549          0.95            0.53             0.028                    0 0.5 0
12.1   0.529          0.490          0.516          1.04            0.391            0.027                    0 0.5 0
16.1   0.497          0.469          0.517          1.20            0.24             0.024                    0 0.5 0.5
20     0.474          0.464          0.497          1.07            0.28             0.029                    0.5 0 0
26.4   0.463          0.487          0.457          0.97            0.0637           0.015                    0.5 0 0
35     0.432          0.427          0.457          1.04            0.188            0.031                    0 0.5 0.5
46.4   0.434          0.414          0.423          1.07            0.0554           0.018                    0.5 0 0.5
57.4   0.382          0.366          0.387          1.24            0.0643           0.023                    0.5 0 0.5
76.2   0.313          0.282          0.271          1.35            0.0258           0.016                    0 0.5 0
94.2   0.216          0.169          0.144          1.10            0.0112           0.012                    0 0 0.5
125    0.195          0.151          0.124          0.44            0.00726          0.011                    0.1 0 0
154    0.194          0.148          0.120          0.27            0.00563          0.011                    0 0.1 0

Peaks in that Monte Carlo, polymorph F3
spins  peak of m's variance (K)  maximum of smoothed C (K)  its height (k_B a spin)
1296   21.09                     81.7                       1.47
2304   17.38                     81.7                       1.45
3600   31.97                     81.7                       1.54
peak of m's variance for 8 sets of couplings drawn from the fit's errors, each cooled through half as many temperatures, 1296 spins (K): 12.8, 44.3, 36.58, 13.39, 35.45, 48.19, 19.94, 37.63
their standard deviation (K): 13.79
m at the lowest temperature (2 K), from the smallest cell to the largest: 0.564, 0.545, 0.569
the largest cell's strongest wavevector at the 27 temperatures below the peak: 0.5 0 0 at 11; 0 0.5 0 at 8; 0 0.5 0.5 at 8
its highest m there: 0.569, too low to establish an order with one wavevector

The lowest order after its own relaxation in r²SCAN+U+D4, polymorph F3
state         atoms  volume (Å³ an atom)  space group  E (eV)         gap (eV)  moments (μB)
lowest order  54     10.828               P1           -167984.30226  2.279     O |m| 0.05 to 0.25 Fe |m| 3.91 to 3.98 Ni |m| 1.70 to 1.72 Cu |m| 0.00 to 0.02



Our DFT code, the lowest of the runs with spin–orbit coupling, polymorph F3. Fully relativistic potentials give this energy a zero of its own
Magnetization: |M| = 0.9964 μB,  M = (+0.0032, -0.0111, -0.9964) μB
E sigma→0 (E₀):  -167936.802409 eV
--- Hubbard shell moments (per corrected site; Tr N in electrons; μ in μ_B) ---
  shell 0 (Fe): Tr N=5.7303  μ_S=(+0.0139, -0.0477, -4.2223)  μ_L=(+0.0000, -0.0002, -0.0141)  μ=(+0.0140, -0.0479, -4.2364)
  shell 1 (Fe): Tr N=5.7286  μ_S=(-0.0140, +0.0478, +4.2235)  μ_L=(-0.0000, +0.0001, +0.0139)  μ=(-0.0140, +0.0479, +4.2374)
  shell 2 (Fe): Tr N=5.7303  μ_S=(+0.0139, -0.0477, -4.2223)  μ_L=(+0.0000, -0.0001, -0.0141)  μ=(+0.0140, -0.0479, -4.2363)
  shell 3 (Fe): Tr N=5.7286  μ_S=(-0.0140, +0.0477, +4.2235)  μ_L=(-0.0000, +0.0002, +0.0139)  μ=(-0.0140, +0.0478, +4.2374)
  shell 4 (Fe): Tr N=5.7284  μ_S=(-0.0139, +0.0477, +4.2239)  μ_L=(-0.0001, +0.0001, +0.0138)  μ=(-0.0140, +0.0479, +4.2378)
  (the other shells' lines are left out)

Classical Monte Carlo on the fitted couplings, with an anisotropy of 0.0000, 0.0371, 0.0374 meV a spin (the principal values over the cell's 18 spins), polymorph F3. Unlike in the run without anisotropy, those that aren't determined are 0. The order parameter m is the root of the spins' share in their strongest wavevector, and the other columns are the largest cell's. χ is from the net moment's mean square with nothing subtracted, so in a cell with a net moment it grows with the cell
T (K)  m, 1296 spins  m, 2304 spins  m, 3600 spins  C (k_B a spin)  χ (μB/T a spin)  net moment / saturation  wavevector
15.2   0.527          0.495          0.535          1.22            0.367            0.029                    0.5 0 0
20     0.505          0.487          0.482          1.00            0.144            0.020                    0 0.5 0.5
25     0.504          0.451          0.502          0.98            0.0344           0.010                    0.5 0 0
33.2   0.459          0.465          0.459          0.96            0.181            0.030                    0.5 0 0
44.1   0.431          0.442          0.419          1.16            0.0716           0.021                    0.5 0 0
54.5   0.379          0.383          0.392          1.01            0.041            0.017                    0.5 0 0
72.3   0.337          0.323          0.297          1.40            0.0191           0.014                    0 0.5 0
89.4   0.240          0.194          0.162          1.33            0.00975          0.010                    0 0.5 0
119    0.196          0.152          0.125          0.49            0.00678          0.010                    0 0.1 0
150    0.194          0.148          0.121          0.43            0.00607          0.011                    0 0.4 0.5
195    0.192          0.147          0.119          0.27            0.00534          0.012                    0.1 0.5 0

Peaks in that Monte Carlo, polymorph F3
spins  peak of m's variance (K)  maximum of smoothed C (K)  its height (k_B a spin)
1296   43.23                     77.6                       1.52
2304   31.04                     72.3                       1.40
3600   35.12                     83.3                       1.43
peak of m's variance for 8 sets of couplings drawn from the fit's errors, each cooled through half as many temperatures, 1296 spins (K): 24.64, 43.96, 41.57, 50.54, 29.58, 18.04, 54.18, 15.15
their standard deviation (K): 14.88
m at the lowest temperature (2 K), from the smallest cell to the largest: 0.571, 0.566, 0.572
the largest cell's strongest wavevector at the 16 temperatures below the peak: 0.5 0 0 at 11; 0 0.5 0.5 at 4; 0 0.5 0 at 1
its highest m there: 0.572, too low to establish an order with one wavevector

Our DFT code, high-frequency dielectric tensor by linear response in HSE06, polymorph F3, and the hybrid's share of exact exchange
  5.942   -0.004   -0.007
 -0.004    5.950    0.004
 -0.007    0.004    5.300
3 / trace = 3 / 17.191 = 0.175
Our DFT code warned that the k-mesh looks too coarse for this response.

On the structure relaxed in r2SCAN+EpsX+D4, polymorph F3 (54 atoms, P1, 10.479 Å³ an atom). The gaps are between the points of a coarse k-mesh, and so are upper limits
method and order                E (eV)         gap (eV)  net moment (μB)  moments (μB)
r2SCAN+EpsX+D4, lowest order    -167974.51801  2.122     -1.0             O |m| 0.05 to 0.28 Fe |m| 3.89 to 3.98 Ni |m| 1.67 to 1.70 Cu |m| 0.01 to 0.05
r2SCAN+EpsX+D4, parallel spins  -167973.76945  2.087     63.0             O |m| 0.24 to 0.32 Fe |m| 3.92 to 4.00 Ni |m| 1.71 to 1.72 Cu |m| 0.05 to 0.05
HSE06+D4, lowest order          -167800.8871   1.786     -1.0             O |m| 0.04 to 0.27 Fe |m| 3.87 to 3.96 Ni |m| 1.65 to 1.69 Cu |m| 0.01 to 0.05

The lowest order's own cell after that relaxation, and its moments over 0.3 μB, polymorph F3
a =   5.1836  -0.0003  -0.0016  (Å; length 5.184)
b =   2.5916   4.4897  -0.0016  (Å; length 5.184)
c =   1.7407  -0.0091  24.3135  (Å; length 24.376)
element  fractional position   moment (μB)
Fe       0.1248 0.3337 0.6399  -3.98
Fe       0.8976 0.3333 0.3066  +3.98
Fe       0.7918 0.9994 0.6398  -3.98
Fe       0.5653 0.9983 0.3066  +3.98
Fe       0.3459 0.3352 0.9735  +3.98
Fe       0.6419 0.3288 0.0843  -3.91
Fe       0.4185 0.6681 0.7510  +3.89
Fe       0.5338 0.6662 0.4173  -3.91
Fe       0.0115 0.0022 0.9735  +3.98
Ni       0.0881 0.3340 0.7467  -1.68
Ni       0.2008 0.3324 0.4118  -1.69
Ni       0.6774 0.6667 0.9768  +1.70
Ni       0.9772 0.6644 0.0788  -1.69
Ni       0.7543 0.0006 0.7467  -1.68
Ni       0.8672 0.9997 0.4118  -1.69
Ni       0.4574 0.6666 0.6414  +1.67
Ni       0.2330 0.6656 0.3099  +1.70
Ni       0.3094 0.9984 0.0788  -1.69

### Limits

An order is the lowest only among the collinear ones that were tried, and on the one state of the open shells that they started from. Any temperature is for classical spins with fitted couplings. For an open f shell that isn't half filled, those leave out the shell's large anisotropy, and the temperature is no prediction.

## Charges and bonding of FeCuNiO3 in polymorph F3

Values are weighted means over 2 orderings of this polymorph, ordering F3-1 (P1) (50%) and ordering F3-126 (P1) (39%), which together stand for 89% of its weight at 300 K. Each one's share includes the orderings that it stands for, which have no DFT of their own. Their spin orders differ, so the means and the spread mix the effect of that with the effect of the atoms' order.

Bader's analysis divides space at the surfaces across which the electron density has no gradient, so that each nucleus has a basin. The basins were found in the density of all electrons, rebuilt from the projector-augmented waves, with the weights of Yu and Trinkle in critic2. The smooth valence density was then added up in them, since a grid can't resolve the cusps at the nuclei.

### Ordering F3-1 (P1)

The cell has 54 atoms, and these vectors in Å, which fix the axes x, y and z and all fractional coordinates: a₁ = (-2.5853, -4.4794, 0.0010); a₂ = (-5.1717, 0.0007, 0.0029); a₃ = (-1.7306, 0.0023, -24.4439). The density is that of r²SCAN+rVV10 in VASP at 600 eV, on a 4×4×1 mesh of k-points, and is tabulated on a grid of 90×90×432 points. A Hubbard U − J of 2.8 eV on the d shell of Fe and 2.4 eV on the d shell of Ni is added, as calculated in VASP for this composition, chosen within the range tried to match HSE06's moment, and the structure is kept as it was relaxed, without a U and with the relaxation's own spins. The spins are in the lowest collinear order that was found for a cell of 54 atoms, with opposed sublattices.

```
       N       E                     dE             d eps       ncg     rms          rms(c)
DAV:   1     0.226262050906E+05    0.22626E+05   -0.19804E+05 16770   0.532E+03
DAV:   2     0.865382188411E+04   -0.13972E+05   -0.12625E+05 16072   0.205E+03
DAV:   3     0.217030615516E+04   -0.64835E+04   -0.61659E+04 20064   0.127E+03
DAV:   4     0.185920410600E+03   -0.19844E+04   -0.18492E+04 25352   0.975E+02
DAV:   5    -0.403892466785E+03   -0.58981E+03   -0.51393E+03 26056   0.675E+02
DAV:   6    -0.650228272507E+03   -0.24634E+03   -0.21803E+03 26694   0.454E+02    0.832E+01
DAV:   7    -0.505368400824E+03    0.14486E+03   -0.11697E+03 26608   0.433E+02    0.479E+01
DAV:   8    -0.527471393189E+03   -0.22103E+02   -0.42629E+02 26400   0.257E+02    0.293E+01
DAV:   9    -0.533909985841E+03   -0.64386E+01   -0.17997E+02 26576   0.181E+02    0.232E+01
DAV:  10    -0.542005972805E+03   -0.80960E+01   -0.86378E+01 26120   0.103E+02    0.200E+01
DAV:  11    -0.545021982315E+03   -0.30160E+01   -0.27947E+01 26720   0.532E+01    0.191E+01
DAV:  12    -0.546017315264E+03   -0.99533E+00   -0.11417E+01 25720   0.419E+01    0.140E+01
DAV:  13    -0.546785356486E+03   -0.76804E+00   -0.56597E+00 24880   0.304E+01    0.505E+00
DAV:  14    -0.547093307399E+03   -0.30795E+00   -0.28025E+00 26720   0.182E+01    0.292E+00
DAV:  15    -0.547218776294E+03   -0.12547E+00   -0.11286E+00 26424   0.889E+00    0.243E+00
DAV:  16    -0.547264340270E+03   -0.45564E-01   -0.51283E-01 26680   0.696E+00    0.118E+00
DAV:  17    -0.547282120564E+03   -0.17780E-01   -0.22105E-01 26432   0.502E+00    0.105E+00
DAV:  18    -0.547291561409E+03   -0.94408E-02   -0.10425E-01 26200   0.268E+00    0.393E-01
DAV:  19    -0.547295747035E+03   -0.41856E-02   -0.47927E-02 26576   0.174E+00    0.269E-01
DAV:  20    -0.547297877104E+03   -0.21301E-02   -0.22020E-02 26600   0.112E+00    0.167E-01
DAV:  21    -0.547298885070E+03   -0.10080E-02   -0.10534E-02 26128   0.714E-01    0.113E-01
DAV:  22    -0.547299292571E+03   -0.40750E-03   -0.50435E-03 22992   0.550E-01    0.779E-02
DAV:  23    -0.547299589083E+03   -0.29651E-03   -0.24722E-03 22712   0.345E-01    0.584E-02
DAV:  24    -0.547299674311E+03   -0.85229E-04   -0.12126E-03 18952   0.264E-01    0.330E-02
DAV:  25    -0.547299728926E+03   -0.54615E-04   -0.58708E-04 16600   0.190E-01    0.231E-02
DAV:  26    -0.547299770983E+03   -0.42057E-04   -0.30185E-04 15592   0.138E-01    0.186E-02
DAV:  27    -0.547299773787E+03   -0.28046E-05   -0.14545E-04 13016   0.101E-01
   1 F= -.54729977E+03 E0= -.54729977E+03  d E =-.203188E-64  mag=    -1.0001
```

This is critic2's table, with the atoms in order of atomic number. Volumes are in bohr³, each of 0.14818 Å³. The last column has the valence electrons in each basin, and the columns cp, ncp and mult, which label the sites, aren't used. Nor are Pop and Lap, the sums of the whole density and its Laplacian, which the cusps spoil.

```
* Integrated atomic properties
# Integrable properties 1 to 4
# Id   cp   ncp   Name  Z   mult     Volume            Pop             Lap          electrons
  1    1    1      O    8   --   7.31265290E+01  9.36145597E+00  1.37787641E-01  7.32265947E+00
  2    2    2      O    8   --   7.41787272E+01  9.17619606E+00 -3.20228272E-01  7.19510047E+00
  3    3    3      O    8   --   7.55410984E+01  9.22176788E+00 -2.33535354E-01  7.22847698E+00
  4    4    4      O    8   --   7.18221315E+01  9.40904657E+00 -6.53887761E-02  7.34502217E+00
  5    5    5      O    8   --   7.52939392E+01  9.23473526E+00 -3.10760196E-02  7.23278258E+00
  6    6    6      O    8   --   7.39203546E+01  9.21100500E+00 -6.98204373E-01  7.20122023E+00
  7    7    7      O    8   --   7.17829468E+01  9.38951744E+00 -1.13221401E-01  7.34490562E+00
  8    8    8      O    8   --   7.53729266E+01  9.23736425E+00 -1.13437390E+00  7.23308372E+00
  9    9    9      O    8   --   7.40714964E+01  9.18355261E+00  1.46821826E-01  7.20084854E+00
  10   10   10     O    8   --   7.31230344E+01  9.32679862E+00  2.85931103E-01  7.32279831E+00
  11   11   11     O    8   --   7.41093996E+01  9.18820039E+00 -1.26537369E+00  7.19491873E+00
  12   12   12     O    8   --   7.54468258E+01  9.21478788E+00 -4.24259234E-01  7.22861955E+00
  13   13   13     O    8   --   7.16773469E+01  9.34500286E+00 -1.80276946E-01  7.34461205E+00
  14   14   14     O    8   --   7.52789138E+01  9.26696683E+00 -6.00668348E-01  7.23294588E+00
  15   15   15     O    8   --   7.39178106E+01  9.21960739E+00  4.20002256E-01  7.20109252E+00
  16   16   16     O    8   --   7.19011156E+01  9.36097674E+00  1.54471368E-01  7.34523287E+00
  17   17   17     O    8   --   7.53789380E+01  9.22646682E+00 -8.48036998E-01  7.22975239E+00
  18   18   18     O    8   --   7.40496874E+01  9.18203413E+00 -3.17170814E-01  7.20008654E+00
  19   19   19     O    8   --   7.31075796E+01  9.31893759E+00  1.56671144E-01  7.32284037E+00
  20   20   20     O    8   --   7.41950370E+01  9.18320800E+00 -2.41070364E-01  7.19489217E+00
  21   21   21     O    8   --   7.54121410E+01  9.21131249E+00  4.22365551E-01  7.22857509E+00
  22   22   22     O    8   --   7.16916901E+01  9.36968442E+00  1.21362309E-01  7.34449185E+00
  23   23   23     O    8   --   7.54727076E+01  9.22420365E+00 -2.32338021E-01  7.22882113E+00
  24   24   24     O    8   --   7.40685093E+01  9.21372679E+00  1.49131359E-01  7.20518571E+00
  25   25   25     O    8   --   7.17536800E+01  9.34437090E+00 -5.40495456E-02  7.34381023E+00
  26   26   26     O    8   --   7.53977027E+01  9.24459899E+00 -1.84224383E+00  7.23315442E+00
  27   27   27     O    8   --   7.39911995E+01  9.21174378E+00 -4.43016031E-01  7.20399441E+00
  28   28   28     Fe   26  --   5.07150741E+01  2.38147504E+01  2.27824334E-01  1.41305708E+01
  29   29   29     Fe   26  --   5.05234824E+01  2.36806494E+01  2.12088976E-01  1.41135156E+01
  30   30   30     Fe   26  --   5.07066512E+01  2.39937662E+01  1.82492213E-01  1.41305769E+01
  31   31   31     Fe   26  --   5.05289857E+01  2.37061274E+01  1.63898280E-01  1.41135951E+01
  32   32   32     Fe   26  --   5.05508203E+01  2.58972369E+01  1.55822757E+00  1.41134066E+01
  33   33   33     Fe   26  --   5.23476953E+01  2.32909736E+01 -4.24940875E-01  1.41331300E+01
  34   34   34     Fe   26  --   5.29591351E+01  2.33251034E+01  1.87310629E-01  1.41571654E+01
  35   35   35     Fe   26  --   5.22277614E+01  2.40341959E+01 -1.32521916E+00  1.41334399E+01
  36   36   36     Fe   26  --   5.05325701E+01  2.51161317E+01  1.23664317E+00  1.41131688E+01
  37   37   37     Ni   28  --   5.59044501E+01  2.95362286E+01  9.59437265E-01  1.67037763E+01
  38   38   38     Ni   28  --   5.64322603E+01  2.63045560E+01  3.01144088E-01  1.66934727E+01
  39   39   39     Ni   28  --   5.64386426E+01  3.02854129E+01 -6.72995954E-01  1.66987289E+01
  40   40   40     Ni   28  --   5.64592823E+01  2.62674458E+01  3.90500662E-01  1.66942904E+01
  41   41   41     Ni   28  --   5.59049240E+01  2.92192629E+01  9.22499637E-01  1.67038691E+01
  42   42   42     Ni   28  --   5.64314296E+01  2.63159491E+01  2.96217987E-01  1.66935077E+01
  43   43   43     Ni   28  --   5.59551094E+01  3.00274652E+01 -1.20929654E+00  1.67130700E+01
  44   44   44     Ni   28  --   5.63797676E+01  2.71314565E+01 -2.76868661E-01  1.66989175E+01
  45   45   45     Ni   28  --   5.64541767E+01  2.64457895E+01  3.04978426E-01  1.66942732E+01
  46   46   46     Cu   29  --   9.54523905E+01  2.84344909E+01 -9.42867035E-02  1.04056651E+01
  47   47   47     Cu   29  --   9.54804631E+01  2.77794333E+01  6.95158404E-01  1.04066768E+01
  48   48   48     Cu   29  --   9.54806186E+01  2.83088910E+01  2.09847295E-02  1.04061811E+01
  49   49   49     Cu   29  --   9.54610833E+01  2.78625352E+01 -1.54942139E+00  1.04064526E+01
  50   50   50     Cu   29  --   9.54898418E+01  2.75270080E+01 -8.59742843E-01  1.04071349E+01
  51   51   51     Cu   29  --   9.54409884E+01  2.81669398E+01 -3.51332736E-01  1.04058673E+01
  52   52   52     Cu   29  --   9.55031225E+01  2.81152515E+01  3.62001840E+00  1.04063502E+01
  53   53   53     Cu   29  --   9.54752083E+01  2.74790850E+01  9.38652119E-01  1.04066458E+01
  54   54   54     Cu   29  --   9.55276115E+01  2.83207894E+01  1.59601533E+00  1.04066358E+01
------------------------------------------------------------------------------------------------
  Sum                            3.82184701E+03  9.70464195E+02 -1.18229870E-11  5.67000008E+02
```

critic2 took 13.0 s, reading the grids included, with 16 threads (AMD EPYC).

The basins hold 567.000 of the cell's 567 valence electrons, and fill 566.34 of its 566.34 Å³. An atom's charge is the valence count that the calculation gives it, less the electrons N in its basin. Its radius is that of a sphere of the basin's volume.

The moments are sums of VASP's spin density in soft-edged spheres round the atoms, as large as can be without overlapping (radii O 0.83 Å, Fe 0.87 Å, Ni 0.90 Å). They miss the spin between the spheres, so they can lie below VASP's projected moments.

| Site | Atoms | Fractional position | Valence | N | Charge (e) | Volume (Å³) | Radius (Å) | Moment in a sphere (μB) |
| --- | --- | --- | --- | --- | --- | --- | --- | --- |
| Fe1 | 1 | 0.664 0.877 0.360 | 16 | 14.131 | +1.869 | 7.52 | 1.22 | -3.92 |
| Fe2 | 1 | 0.668 0.103 0.693 | 16 | 14.114 | +1.886 | 7.49 | 1.21 | +3.93 |
| Fe3 | 1 | 0.998 0.210 0.360 | 16 | 14.131 | +1.869 | 7.51 | 1.22 | -3.92 |
| Fe4 | 1 | 0.002 0.436 0.693 | 16 | 14.114 | +1.886 | 7.49 | 1.21 | +3.93 |
| Fe5 | 1 | 0.666 0.653 0.026 | 16 | 14.113 | +1.887 | 7.49 | 1.21 | +3.93 |
| Fe6 | 1 | 0.674 0.355 0.916 | 16 | 14.133 | +1.867 | 7.76 | 1.23 | -3.90 |
| Fe7 | 1 | 0.331 0.583 0.249 | 16 | 14.157 | +1.843 | 7.85 | 1.23 | +3.87 |
| Fe8 | 1 | 0.334 0.469 0.583 | 16 | 14.133 | +1.867 | 7.74 | 1.23 | -3.90 |
| Fe9 | 1 | 0.001 0.986 0.026 | 16 | 14.113 | +1.887 | 7.49 | 1.21 | +3.93 |
| Cu1 | 1 | 0.332 0.958 0.140 | 11 | 10.406 | +0.594 | 14.14 | 1.50 | +0.06 |
| Cu2 | 1 | 0.333 0.840 0.474 | 11 | 10.407 | +0.593 | 14.15 | 1.50 | -0.07 |
| Cu3 | 1 | 0.667 0.733 0.807 | 11 | 10.406 | +0.594 | 14.15 | 1.50 | +0.02 |
| Cu4 | 1 | 0.667 0.279 0.140 | 11 | 10.406 | +0.594 | 14.15 | 1.50 | +0.06 |
| Cu5 | 1 | 0.667 0.172 0.474 | 11 | 10.407 | +0.593 | 14.15 | 1.50 | -0.07 |
| Cu6 | 1 | 0.012 0.053 0.806 | 11 | 10.406 | +0.594 | 14.14 | 1.50 | +0.02 |
| Cu7 | 1 | 0.998 0.614 0.140 | 11 | 10.406 | +0.594 | 14.15 | 1.50 | +0.06 |
| Cu8 | 1 | 0.998 0.506 0.474 | 11 | 10.407 | +0.593 | 14.15 | 1.50 | -0.07 |
| Cu9 | 1 | 0.332 0.398 0.807 | 11 | 10.407 | +0.593 | 14.16 | 1.50 | +0.02 |
| Ni1 | 1 | 0.665 0.913 0.255 | 18 | 16.704 | +1.296 | 8.28 | 1.26 | -1.66 |
| Ni2 | 1 | 0.668 0.801 0.589 | 18 | 16.694 | +1.306 | 8.36 | 1.26 | -1.67 |
| Ni3 | 1 | 0.335 0.321 0.023 | 18 | 16.699 | +1.301 | 8.36 | 1.26 | +1.68 |
| Ni4 | 1 | 0.338 0.020 0.922 | 18 | 16.694 | +1.306 | 8.37 | 1.26 | -1.66 |
| Ni5 | 1 | 0.998 0.247 0.255 | 18 | 16.704 | +1.296 | 8.28 | 1.26 | -1.66 |
| Ni6 | 1 | 0.001 0.134 0.589 | 18 | 16.694 | +1.306 | 8.36 | 1.26 | -1.67 |
| Ni7 | 1 | 0.331 0.545 0.356 | 18 | 16.713 | +1.287 | 8.29 | 1.26 | +1.64 |
| Ni8 | 1 | 0.335 0.769 0.690 | 18 | 16.699 | +1.301 | 8.35 | 1.26 | +1.68 |
| Ni9 | 1 | 0.004 0.687 0.922 | 18 | 16.694 | +1.306 | 8.37 | 1.26 | -1.66 |
| O1 | 1 | 0.331 0.225 0.308 | 6 | 7.323 | -1.323 | 10.84 | 1.37 | -0.12 |
| O2 | 1 | 0.331 0.928 0.214 | 6 | 7.195 | -1.195 | 10.99 | 1.38 | +0.04 |
| O3 | 1 | 0.331 0.866 0.399 | 6 | 7.229 | -1.229 | 11.19 | 1.39 | -0.18 |
| O4 | 1 | 0.335 0.132 0.641 | 6 | 7.345 | -1.345 | 10.64 | 1.36 | +0.07 |
| O5 | 1 | 0.671 0.757 0.732 | 6 | 7.233 | -1.233 | 11.16 | 1.39 | +0.25 |
| O6 | 1 | 0.669 0.146 0.548 | 6 | 7.201 | -1.201 | 10.95 | 1.38 | -0.22 |
| O7 | 1 | 0.675 0.001 0.974 | 6 | 7.345 | -1.345 | 10.64 | 1.36 | +0.07 |
| O8 | 1 | 0.334 0.972 0.065 | 6 | 7.233 | -1.233 | 11.17 | 1.39 | +0.25 |
| O9 | 1 | 0.671 0.702 0.881 | 6 | 7.201 | -1.201 | 10.98 | 1.38 | -0.22 |
| O10 | 1 | 0.667 0.562 0.308 | 6 | 7.323 | -1.323 | 10.84 | 1.37 | -0.12 |
| O11 | 1 | 0.665 0.259 0.214 | 6 | 7.195 | -1.195 | 10.98 | 1.38 | +0.04 |
| O12 | 1 | 0.667 0.196 0.399 | 6 | 7.229 | -1.229 | 11.18 | 1.39 | -0.18 |
| O13 | 1 | 0.670 0.445 0.642 | 6 | 7.345 | -1.345 | 10.62 | 1.36 | +0.07 |
| O14 | 1 | 0.000 0.091 0.732 | 6 | 7.233 | -1.233 | 11.16 | 1.39 | +0.25 |
| O15 | 1 | 0.000 0.481 0.548 | 6 | 7.201 | -1.201 | 10.95 | 1.38 | -0.22 |
| O16 | 1 | 0.989 0.337 0.974 | 6 | 7.345 | -1.345 | 10.65 | 1.37 | +0.06 |
| O17 | 1 | 0.671 0.306 0.065 | 6 | 7.230 | -1.230 | 11.17 | 1.39 | +0.26 |
| O18 | 1 | 0.007 0.032 0.881 | 6 | 7.200 | -1.200 | 10.97 | 1.38 | -0.22 |
| O19 | 1 | 0.996 0.897 0.308 | 6 | 7.323 | -1.323 | 10.83 | 1.37 | -0.12 |
| O20 | 1 | 0.998 0.593 0.214 | 6 | 7.195 | -1.195 | 10.99 | 1.38 | +0.04 |
| O21 | 1 | 0.996 0.531 0.399 | 6 | 7.229 | -1.229 | 11.17 | 1.39 | -0.18 |
| O22 | 1 | 0.000 0.780 0.641 | 6 | 7.345 | -1.345 | 10.62 | 1.36 | +0.07 |
| O23 | 1 | 0.335 0.419 0.733 | 6 | 7.229 | -1.229 | 11.18 | 1.39 | +0.26 |
| O24 | 1 | 0.335 0.815 0.549 | 6 | 7.205 | -1.205 | 10.98 | 1.38 | -0.21 |
| O25 | 1 | 0.339 0.672 0.975 | 6 | 7.344 | -1.344 | 10.63 | 1.36 | +0.07 |
| O26 | 1 | 0.998 0.642 0.065 | 6 | 7.233 | -1.233 | 11.17 | 1.39 | +0.25 |
| O27 | 1 | 0.337 0.367 0.882 | 6 | 7.204 | -1.204 | 10.96 | 1.38 | -0.21 |

For an error bar the charges were found again in r²SCAN+U with lighter settings: 500 eV, a 2×2×1 mesh, a grid of 72×72×360 points and no rVV10.

```
* Integrated atomic properties
# Integrable properties 1 to 4
# Id   cp   ncp   Name  Z   mult     Volume            Pop             Lap          electrons
  1    1    1      O    8   --   7.32093177E+01  9.40671450E+00  1.11214279E-01  7.32723164E+00
  2    2    2      O    8   --   7.42525644E+01  9.25999357E+00 -7.60933598E-02  7.19467519E+00
  3    3    3      O    8   --   7.56431936E+01  9.23319348E+00 -1.60892065E+00  7.22848712E+00
  4    4    4      O    8   --   7.19154715E+01  9.33570367E+00  8.04050693E-03  7.34962016E+00
  5    5    5      O    8   --   7.53377961E+01  9.19170701E+00  3.03006400E-01  7.23132517E+00
  6    6    6      O    8   --   7.40197236E+01  9.17167190E+00 -6.59072914E-01  7.20067981E+00
  7    7    7      O    8   --   7.18822381E+01  9.34793207E+00 -4.57125009E-01  7.34946573E+00
  8    8    8      O    8   --   7.54497541E+01  9.25664970E+00 -1.13242233E+00  7.23160225E+00
  9    9    9      O    8   --   7.41593831E+01  9.19618677E+00 -8.31077124E-02  7.20034957E+00
  10   10   10     O    8   --   7.31999426E+01  9.30919435E+00  4.06338201E-02  7.32732170E+00
  11   11   11     O    8   --   7.42128158E+01  9.19149398E+00 -5.25803042E-01  7.19504824E+00
  12   12   12     O    8   --   7.55710622E+01  9.26695166E+00 -3.31941436E+00  7.22856493E+00
  13   13   13     O    8   --   7.17759985E+01  9.38686927E+00 -5.16101768E-02  7.34911945E+00
  14   14   14     O    8   --   7.53491972E+01  9.19525939E+00 -3.69525456E-02  7.23168230E+00
  15   15   15     O    8   --   7.40162507E+01  9.17819857E+00 -8.40995383E-01  7.20055995E+00
  16   16   16     O    8   --   7.19975634E+01  9.33122068E+00 -1.00516074E-01  7.34990309E+00
  17   17   17     O    8   --   7.54747527E+01  9.20314012E+00 -4.71981640E-01  7.22903976E+00
  18   18   18     O    8   --   7.40917793E+01  9.19836315E+00 -5.42278380E-01  7.19942878E+00
  19   19   19     O    8   --   7.31559286E+01  9.29836649E+00 -3.06131550E-02  7.32704118E+00
  20   20   20     O    8   --   7.42748502E+01  9.19457766E+00 -8.01038345E-01  7.19465602E+00
  21   21   21     O    8   --   7.54995511E+01  9.22257728E+00 -1.75398744E+00  7.22815108E+00
  22   22   22     O    8   --   7.17805083E+01  9.44884236E+00  2.82130553E-01  7.34896603E+00
  23   23   23     O    8   --   7.55957356E+01  9.23591168E+00  6.99087648E-02  7.22928452E+00
  24   24   24     O    8   --   7.41281810E+01  9.17883499E+00  1.29770323E+00  7.20350789E+00
  25   25   25     O    8   --   7.18327484E+01  9.33246178E+00 -1.74256570E-01  7.34812856E+00
  26   26   26     O    8   --   7.54582273E+01  9.22903009E+00 -2.93490331E+00  7.23153157E+00
  27   27   27     O    8   --   7.40526630E+01  9.16050233E+00 -9.17499115E-02  7.20219571E+00
  28   28   28     Fe   26  --   5.06721324E+01  2.49816999E+01  2.56107990E+00  1.41312442E+01
  29   29   29     Fe   26  --   5.04576674E+01  2.29811447E+01  2.09825680E-01  1.41133478E+01
  30   30   30     Fe   26  --   5.06625287E+01  2.54728683E+01  2.90913672E+00  1.41312622E+01
  31   31   31     Fe   26  --   5.04647003E+01  2.29529185E+01  1.05123108E-01  1.41134367E+01
  32   32   32     Fe   26  --   5.04887208E+01  2.66761863E+01  3.64629947E+00  1.41132978E+01
  33   33   33     Fe   26  --   5.22841152E+01  2.29421275E+01 -1.02741215E-01  1.41338522E+01
  34   34   34     Fe   26  --   5.28885225E+01  2.35361005E+01 -4.37031459E-01  1.41566762E+01
  35   35   35     Fe   26  --   5.21670150E+01  2.42296521E+01 -7.46651056E-01  1.41343161E+01
  36   36   36     Fe   26  --   5.04719046E+01  2.63423012E+01  3.42479560E+00  1.41130895E+01
  37   37   37     Ni   28  --   5.58552615E+01  2.60664650E+01  7.02842893E-01  1.67034122E+01
  38   38   38     Ni   28  --   5.63703079E+01  2.76931046E+01  6.47669962E-01  1.66929605E+01
  39   39   39     Ni   28  --   5.63475205E+01  2.85711336E+01 -6.96029108E-01  1.66977522E+01
  40   40   40     Ni   28  --   5.63935574E+01  2.57297548E+01  3.28145663E-02  1.66936766E+01
  41   41   41     Ni   28  --   5.58568313E+01  2.61126543E+01  7.07761115E-01  1.67035232E+01
  42   42   42     Ni   28  --   5.63685442E+01  2.76404042E+01  4.70267209E-01  1.66929762E+01
  43   43   43     Ni   28  --   5.58791180E+01  2.70990864E+01 -3.94241760E-01  1.67117045E+01
  44   44   44     Ni   28  --   5.62797088E+01  2.54728862E+01 -3.78894379E-02  1.66978597E+01
  45   45   45     Ni   28  --   5.63891526E+01  2.58021100E+01  4.98020829E-02  1.66936756E+01
  46   46   46     Cu   29  --   9.53372914E+01  3.02668387E+01  7.36597827E-01  1.04036213E+01
  47   47   47     Cu   29  --   9.53327309E+01  2.72169797E+01 -9.05728413E-02  1.04037290E+01
  48   48   48     Cu   29  --   9.53840093E+01  2.82720171E+01  2.09322034E+00  1.04041752E+01
  49   49   49     Cu   29  --   9.53148563E+01  2.81011834E+01 -8.35800265E+00  1.04035583E+01
  50   50   50     Cu   29  --   9.53303935E+01  2.71607582E+01 -2.15005963E-01  1.04036356E+01
  51   51   51     Cu   29  --   9.53512305E+01  2.80640890E+01 -2.13715922E+00  1.04037719E+01
  52   52   52     Cu   29  --   9.54083960E+01  2.88928762E+01  8.34464801E+00  1.04043357E+01
  53   53   53     Cu   29  --   9.53263562E+01  2.71477147E+01 -2.21351228E-02  1.04034250E+01
  54   54   54     Cu   29  --   9.54272432E+01  2.71223327E+01  1.75780097E-01  1.04041160E+01
------------------------------------------------------------------------------------------------
  Sum                            3.82184701E+03  9.62508936E+02 -1.49116830E-12  5.66999999E+02
```

critic2 took 7.2 s, reading the grids included, with 16 threads (AMD EPYC).

Then they were found with those settings in the hybrid HSE06, with no U.

```
       N       E                     dE             d eps       ncg     rms          rms(c)
DAV:   1    -0.450781886900E+03   -0.45078E+03   -0.51087E+00  9016   0.425E+01    0.366E+00
DAV:   2    -0.450948495815E+03   -0.16661E+00   -0.42873E+00 10360   0.231E+01    0.528E+00
DAV:   3    -0.451004045475E+03   -0.55550E-01   -0.63860E-01 10256   0.795E+00    0.451E+00
DAV:   4    -0.451007010504E+03   -0.29650E-02   -0.19772E-01  9128   0.335E+00    0.259E+00
DAV:   5    -0.451003311542E+03    0.36990E-02   -0.43412E-02  8920   0.191E+00    0.209E+00
DAV:   6    -0.451002623019E+03    0.68852E-03   -0.24839E-02  8368   0.130E+00    0.135E+00
DAV:   7    -0.451001431818E+03    0.11912E-02   -0.37526E-03  4088   0.971E-01    0.104E+00
DAV:   8    -0.451000526580E+03    0.90524E-03   -0.13778E-03  3512   0.581E-01    0.776E-01
DAV:   9    -0.451000071910E+03    0.45467E-03   -0.18438E-03  3304   0.554E-01    0.583E-01
DAV:  10    -0.450999811112E+03    0.26080E-03   -0.11468E-03  3200   0.678E-01    0.436E-01
DAV:  11    -0.450999850542E+03   -0.39430E-04   -0.25215E-03  3392   0.429E-01    0.319E-01
DAV:  12    -0.450999872622E+03   -0.22080E-04   -0.11545E-03  3080   0.660E-01    0.237E-01
DAV:  13    -0.450999914739E+03   -0.42117E-04   -0.97178E-04  3072   0.403E-01    0.174E-01
DAV:  14    -0.450999973633E+03   -0.58894E-04   -0.88312E-04  3008   0.535E-01
   1 F= -.45099997E+03 E0= -.45099997E+03  d E =-.144010E-21  mag=    -1.0000
```

```
* Integrated atomic properties
# Integrable properties 1 to 4
# Id   cp   ncp   Name  Z   mult     Volume            Pop             Lap          electrons
  1    1    1      O    8   --   7.30830370E+01  9.40822472E+00  9.22433701E-02  7.32841687E+00
  2    2    2      O    8   --   7.44612069E+01  9.26212731E+00 -2.48086106E-01  7.19669293E+00
  3    3    3      O    8   --   7.58418226E+01  9.23406930E+00 -1.56930400E+00  7.22929276E+00
  4    4    4      O    8   --   7.18233383E+01  9.33866945E+00 -7.49036954E-03  7.35209635E+00
  5    5    5      O    8   --   7.55082500E+01  9.19182594E+00  2.35725887E-01  7.23139245E+00
  6    6    6      O    8   --   7.42006413E+01  9.17249066E+00 -7.07382588E-01  7.20133897E+00
  7    7    7      O    8   --   7.17807551E+01  9.35061469E+00 -3.91892727E-01  7.35170715E+00
  8    8    8      O    8   --   7.56258993E+01  9.25677225E+00 -1.19754658E+00  7.23172137E+00
  9    9    9      O    8   --   7.43507887E+01  9.19755262E+00 -6.50873607E-02  7.20155298E+00
  10   10   10     O    8   --   7.30749375E+01  9.31082236E+00  4.89094716E-02  7.32858149E+00
  11   11   11     O    8   --   7.44122462E+01  9.19361314E+00 -5.15780513E-01  7.19702884E+00
  12   12   12     O    8   --   7.57638260E+01  9.26768600E+00 -3.11805032E+00  7.22921787E+00
  13   13   13     O    8   --   7.16723922E+01  9.38942546E+00 -4.78075917E-02  7.35126331E+00
  14   14   14     O    8   --   7.55186877E+01  9.19534586E+00 -8.17805053E-02  7.23170787E+00
  15   15   15     O    8   --   7.41961737E+01  9.17897809E+00 -8.43681167E-01  7.20120922E+00
  16   16   16     O    8   --   7.19037515E+01  9.33412637E+00 -7.02182485E-02  7.35237757E+00
  17   17   17     O    8   --   7.56531486E+01  9.20321869E+00 -4.79520273E-01  7.22912635E+00
  18   18   18     O    8   --   7.42864167E+01  9.19966305E+00 -5.26166686E-01  7.20058517E+00
  19   19   19     O    8   --   7.30333363E+01  9.30004399E+00  2.12352884E-03  7.32836154E+00
  20   20   20     O    8   --   7.44822645E+01  9.19682652E+00 -8.02822420E-01  7.19674789E+00
  21   21   21     O    8   --   7.56916885E+01  9.22335236E+00 -1.59930775E+00  7.22883198E+00
  22   22   22     O    8   --   7.16787626E+01  9.45141874E+00  2.66320259E-01  7.35115537E+00
  23   23   23     O    8   --   7.57781390E+01  9.23598088E+00  5.28999560E-02  7.22933492E+00
  24   24   24     O    8   --   7.43090543E+01  9.17986282E+00  1.25409617E+00  7.20439652E+00
  25   25   25     O    8   --   7.17303650E+01  9.33502838E+00 -1.39090516E-01  7.35027359E+00
  26   26   26     O    8   --   7.56355820E+01  9.22916744E+00 -2.80576214E+00  7.23164992E+00
  27   27   27     O    8   --   7.42330937E+01  9.16182686E+00 -7.08189769E-02  7.20333992E+00
  28   28   28     Fe   26  --   5.08009839E+01  2.49739386E+01  2.38085274E+00  1.41235305E+01
  29   29   29     Fe   26  --   5.05811235E+01  2.29721853E+01  2.07752106E-01  1.41044063E+01
  30   30   30     Fe   26  --   5.07909152E+01  2.54650779E+01  2.69018271E+00  1.41235353E+01
  31   31   31     Fe   26  --   5.05885421E+01  2.29439671E+01  1.00050134E-01  1.41045122E+01
  32   32   32     Fe   26  --   5.06140509E+01  2.66675127E+01  3.43751820E+00  1.41046183E+01
  33   33   33     Fe   26  --   5.24510963E+01  2.29363339E+01 -1.10595827E-01  1.41280936E+01
  34   34   34     Fe   26  --   5.30396563E+01  2.35290028E+01 -4.29323378E-01  1.41496769E+01
  35   35   35     Fe   26  --   5.23386666E+01  2.42243420E+01 -7.91847406E-01  1.41290757E+01
  36   36   36     Fe   26  --   5.05974997E+01  2.63336359E+01  3.23033483E+00  1.41044465E+01
  37   37   37     Ni   28  --   5.59826181E+01  2.60672271E+01  7.39479407E-01  1.67042280E+01
  38   38   38     Ni   28  --   5.64909937E+01  2.76941997E+01  7.28537283E-01  1.66941671E+01
  39   39   39     Ni   28  --   5.64648787E+01  2.85718177E+01 -5.90498172E-01  1.66985194E+01
  40   40   40     Ni   28  --   5.65131758E+01  2.57308775E+01  6.28507723E-02  1.66947908E+01
  41   41   41     Ni   28  --   5.59834784E+01  2.61133572E+01  7.61665477E-01  1.67043223E+01
  42   42   42     Ni   28  --   5.64895217E+01  2.76415172E+01  5.58237007E-01  1.66941855E+01
  43   43   43     Ni   28  --   5.60156225E+01  2.70996022E+01 -4.27108824E-01  1.67122700E+01
  44   44   44     Ni   28  --   5.64009819E+01  2.54737570E+01 -3.86634233E-02  1.66987260E+01
  45   45   45     Ni   28  --   5.65090624E+01  2.58032068E+01  7.61409412E-02  1.66947908E+01
  46   46   46     Cu   29  --   9.47967615E+01  3.02691240E+01  9.09222691E-01  1.04064478E+01
  47   47   47     Cu   29  --   9.47984686E+01  2.72192797E+01 -1.10032178E-01  1.04066242E+01
  48   48   48     Cu   29  --   9.48661202E+01  2.82748162E+01  2.07116292E+00  1.04074884E+01
  49   49   49     Cu   29  --   9.48006462E+01  2.81038674E+01 -8.52847157E+00  1.04067597E+01
  50   50   50     Cu   29  --   9.47973940E+01  2.71633855E+01 -1.90659834E-01  1.04068624E+01
  51   51   51     Cu   29  --   9.48272391E+01  2.80668571E+01 -2.07488093E+00  1.04069898E+01
  52   52   52     Cu   29  --   9.48659530E+01  2.88951482E+01  8.51637876E+00  1.04071781E+01
  53   53   53     Cu   29  --   9.48089664E+01  2.71504029E+01 -3.71417128E-03  1.04067090E+01
  54   54   54     Cu   29  --   9.49029928E+01  2.71253198E+01  1.60707928E-01  1.04076430E+01
------------------------------------------------------------------------------------------------
  Sum                            3.82184701E+03  9.62508494E+02 -2.45911624E-12  5.66999999E+02
```

The error bar is the root of the sum of the squares of the two changes in each element's mean. It covers the settings and the choice between these two functionals, and not the choice of how to divide space.

| Element | First run (e) | Lighter settings (e) | HSE06 (e) | ± |
| --- | --- | --- | --- | --- |
| Fe | +1.873 | +1.873 | +1.881 | 0.008 |
| Cu | +0.594 | +0.596 | +0.593 | 0.004 |
| Ni | +1.301 | +1.301 | +1.300 | 0.001 |
| O | -1.256 | -1.257 | -1.258 | 0.002 |

Hirshfeld's rule divides space otherwise. It shares the density at each point among the atoms in proportion to their free, neutral densities, and usually gives smaller charges. Here it was applied to the smooth valence density of the first run.

```
* Integrated atomic properties
# Integrable properties 1 to 4
# Id   cp   ncp   Name  Z   mult     Volume            Pop             Lap          electrons
  1    1    1      O    8   --   4.58365103E+01  8.31925461E+00 -2.57705324E+00  6.28732544E+00
  2    2    2      O    8   --   4.82079823E+01  8.27846063E+00 -2.02168491E+00  6.30148281E+00
  3    3    3      O    8   --   4.85830085E+01  8.30291009E+00 -2.10932382E+00  6.31330738E+00
  4    4    4      O    8   --   4.49518629E+01  8.34759392E+00 -2.62179425E+00  6.29056127E+00
  5    5    5      O    8   --   4.84521874E+01  8.31417502E+00 -2.11495866E+00  6.31588993E+00
  6    6    6      O    8   --   4.80869604E+01  8.31150832E+00 -2.03086740E+00  6.30580677E+00
  7    7    7      O    8   --   4.49190845E+01  8.32781194E+00 -2.60973570E+00  6.29026236E+00
  8    8    8      O    8   --   4.84901893E+01  8.31669545E+00 -2.11229583E+00  6.31606721E+00
  9    9    9      O    8   --   4.81619324E+01  8.28429628E+00 -2.03127216E+00  6.30567648E+00
  10   10   10     O    8   --   4.58364048E+01  8.28439092E+00 -2.57981917E+00  6.28724606E+00
  11   11   11     O    8   --   4.81751822E+01  8.29084695E+00 -2.02227249E+00  6.30167110E+00
  12   12   12     O    8   --   4.85355269E+01  8.29587094E+00 -2.11083688E+00  6.31341728E+00
  13   13   13     O    8   --   4.48709052E+01  8.28333394E+00 -2.61157431E+00  6.29004427E+00
  14   14   14     O    8   --   4.84402544E+01  8.34628960E+00 -2.11418173E+00  6.31594634E+00
  15   15   15     O    8   --   4.80849217E+01  8.32015569E+00 -2.03028562E+00  6.30572303E+00
  16   16   16     O    8   --   4.49873716E+01  8.29943274E+00 -2.62066501E+00  6.29066102E+00
  17   17   17     O    8   --   4.85795019E+01  8.30964979E+00 -2.10505650E+00  6.31648369E+00
  18   18   18     O    8   --   4.81538157E+01  8.28324584E+00 -2.03028451E+00  6.30539118E+00
  19   19   19     O    8   --   4.58268607E+01  8.27635705E+00 -2.58005722E+00  6.28712067E+00
  20   20   20     O    8   --   4.82248627E+01  8.28587121E+00 -2.02204095E+00  6.30166913E+00
  21   21   21     O    8   --   4.85172489E+01  8.29237736E+00 -2.11201954E+00  6.31335993E+00
  22   22   22     O    8   --   4.48832382E+01  8.30824917E+00 -2.61157897E+00  6.29013757E+00
  23   23   23     O    8   --   4.86442851E+01  8.30821078E+00 -2.10880820E+00  6.31638857E+00
  24   24   24     O    8   --   4.80731064E+01  8.31028055E+00 -2.03479952E+00  6.30590474E+00
  25   25   25     O    8   --   4.49224205E+01  8.28380748E+00 -2.60669556E+00  6.29032551E+00
  26   26   26     O    8   --   4.85129012E+01  8.32390583E+00 -2.11240640E+00  6.31611059E+00
  27   27   27     O    8   --   4.80465495E+01  8.30912268E+00 -2.03392596E+00  6.30554970E+00
  28   28   28     Fe   26  --   9.05980327E+01  2.52290637E+01  3.53162474E+00  1.55330218E+01
  29   29   29     Fe   26  --   9.02019729E+01  2.51086817E+01  3.54180181E+00  1.55293538E+01
  30   30   30     Fe   26  --   9.05839229E+01  2.54081624E+01  3.53035490E+00  1.55331057E+01
  31   31   31     Fe   26  --   9.02188005E+01  2.51341968E+01  3.54197544E+00  1.55294657E+01
  32   32   32     Fe   26  --   9.02552567E+01  2.73251733E+01  3.53082560E+00  1.55291639E+01
  33   33   33     Fe   26  --   9.26723164E+01  2.46915359E+01  3.51609164E+00  1.55211915E+01
  34   34   34     Fe   26  --   9.32542799E+01  2.47036890E+01  3.49669502E+00  1.55237851E+01
  35   35   35     Fe   26  --   9.23903485E+01  2.54359056E+01  3.51074066E+00  1.55225168E+01
  36   36   36     Fe   26  --   9.02446096E+01  2.65445023E+01  3.53750937E+00  1.55293516E+01
  37   37   37     Ni   28  --   8.61945514E+01  3.06168188E+01  2.52375253E+00  1.77723353E+01
  38   38   38     Ni   28  --   8.63192497E+01  2.73898927E+01  2.55842810E+00  1.77670610E+01
  39   39   39     Ni   28  --   8.61026982E+01  3.13701859E+01  2.50314091E+00  1.77718398E+01
  40   40   40     Ni   28  --   8.63312531E+01  2.73524912E+01  2.55662010E+00  1.77675900E+01
  41   41   41     Ni   28  --   8.61860369E+01  3.02997640E+01  2.52538797E+00  1.77723375E+01
  42   42   42     Ni   28  --   8.63150311E+01  2.74012760E+01  2.55839978E+00  1.77670873E+01
  43   43   43     Ni   28  --   8.61736601E+01  3.11082903E+01  2.47065160E+00  1.77819595E+01
  44   44   44     Ni   28  --   8.60039794E+01  2.82166278E+01  2.51006769E+00  1.77723866E+01
  45   45   45     Ni   28  --   8.63265987E+01  2.75309036E+01  2.55614510E+00  1.77676464E+01
  46   46   46     Cu   29  --   1.05411092E+02  2.88117048E+01  6.86893320E-01  1.07920957E+01
  47   47   47     Cu   29  --   1.05391048E+02  2.81551438E+01  6.84394633E-01  1.07916547E+01
  48   48   48     Cu   29  --   1.05407531E+02  2.86856211E+01  6.86210369E-01  1.07921392E+01
  49   49   49     Cu   29  --   1.05369788E+02  2.82395482E+01  6.87852025E-01  1.07927017E+01
  50   50   50     Cu   29  --   1.05333632E+02  2.79027586E+01  6.84834799E-01  1.07921622E+01
  51   51   51     Cu   29  --   1.05372523E+02  2.85439320E+01  6.87714534E-01  1.07920786E+01
  52   52   52     Cu   29  --   1.05431091E+02  2.84918470E+01  6.87847336E-01  1.07921675E+01
  53   53   53     Cu   29  --   1.05337238E+02  2.78552295E+01  6.85822166E-01  1.07920591E+01
  54   54   54     Cu   29  --   1.05415397E+02  2.86971444E+01  6.84512407E-01  1.07922206E+01
------------------------------------------------------------------------------------------------
  Sum                            3.82184701E+03  9.70464195E+02  6.74589384E-10  5.67000008E+02
```

critic2 took 27.2 s, reading the grids included, with 16 threads (AMD EPYC).

| Element | Valence | Mean N | Hirshfeld charge (e) | Bader charge (e) |
| --- | --- | --- | --- | --- |
| Fe | 16 | 15.528 | +0.472 | +1.873 |
| Cu | 11 | 10.792 | +0.208 | +0.594 |
| Ni | 18 | 17.771 | +0.229 | +1.301 |
| O | 6 | 6.303 | -0.303 | -1.256 |

The nominal charges are oxidation states that were assumed with the composition, and not calculated, so they need not be this structure's. Against them the mean Bader charges are Fe +1.87 for +2 (94%), Cu +0.59 for +2 (30%), Ni +1.30 for +2 (65%) and O -1.26 for -2 (63%).

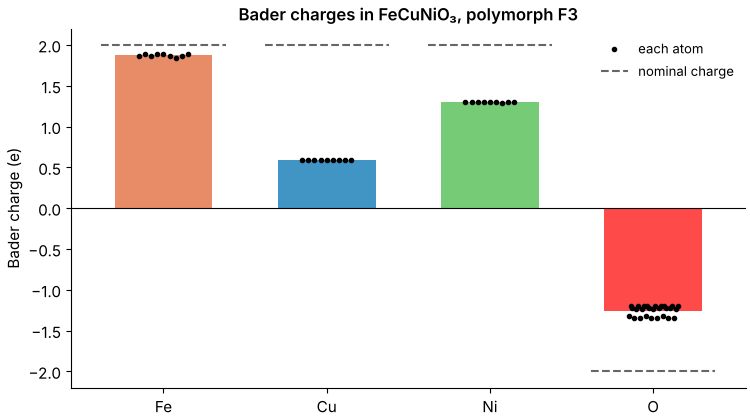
Ordering F3-1 (P1). The Bader charge of each atom (dots) and each element's mean (bars), with the assumed nominal charges (dashed).

Neighbours are pairs with no third atom in the sphere that they span, and within 1.2 times either atom's nearest distance, with each distance scaled by the two covalent radii. A contact with under a fifth of the density of the densest one between the same elements is left out, as is one whose line dips twice. Along each pair's straight line the density of all electrons was interpolated, and its least value found. That lies close to the bond critical point of an unbent bond. It is low where closed shells touch, and higher where electrons are shared. Its place divides the distance into two radii.

| Pair | Distance (Å) | In the cell | Least density (e/Å³) | First radius (Å) | Second radius (Å) |
| --- | --- | --- | --- | --- | --- |
| Cu8–O15 | 1.818 | 1 | 0.848 | 0.89 | 0.93 |
| Cu4–O11 | 1.819 | 1 | 0.847 | 0.89 | 0.93 |
| Cu5–O6 | 1.819 | 1 | 0.848 | 0.89 | 0.93 |
| Cu1–O2 | 1.820 | 1 | 0.845 | 0.89 | 0.93 |
| Cu3–O9 | 1.820 | 1 | 0.844 | 0.89 | 0.93 |
| Cu6–O18 | 1.820 | 1 | 0.844 | 0.89 | 0.93 |
| Cu7–O20 | 1.821 | 1 | 0.844 | 0.89 | 0.93 |
| Cu2–O24 | 1.822 | 1 | 0.839 | 0.89 | 0.93 |
| Cu9–O27 | 1.822 | 1 | 0.839 | 0.89 | 0.93 |
| Cu4–O17 | 1.824 | 1 | 0.829 | 0.89 | 0.93 |
| Cu6–O14 | 1.826 | 1 | 0.823 | 0.89 | 0.93 |
| Cu8–O21 | 1.826 | 1 | 0.825 | 0.89 | 0.93 |
| Cu9–O23 | 1.826 | 1 | 0.825 | 0.89 | 0.93 |
| Cu1–O8 | 1.827 | 1 | 0.820 | 0.90 | 0.93 |
| Cu2–O3 | 1.827 | 1 | 0.822 | 0.90 | 0.93 |
| Cu3–O5 | 1.827 | 1 | 0.823 | 0.90 | 0.93 |
| Cu5–O12 | 1.827 | 1 | 0.824 | 0.90 | 0.93 |
| Cu7–O26 | 1.828 | 1 | 0.820 | 0.90 | 0.93 |
| Fe8–O24 | 1.921 | 1 | 0.748 | 0.94 | 0.98 |
| Fe6–O27 | 1.922 | 1 | 0.746 | 0.96 | 0.96 |
| Fe7–O2 | 1.922 | 1 | 0.741 | 0.94 | 0.98 |
| Fe7–O20 | 1.922 | 1 | 0.742 | 0.94 | 0.98 |
| Fe8–O15 | 1.922 | 1 | 0.748 | 0.96 | 0.96 |
| Fe8–O6 | 1.922 | 1 | 0.748 | 0.96 | 0.96 |
| Fe6–O9 | 1.923 | 1 | 0.745 | 0.96 | 0.96 |
| Fe7–O11 | 1.923 | 1 | 0.741 | 0.94 | 0.98 |
| Fe6–O18 | 1.924 | 1 | 0.744 | 0.96 | 0.96 |
| Fe1–O3 | 1.963 | 1 | 0.665 | 0.96 | 1.00 |
| Fe1–O12 | 1.963 | 1 | 0.665 | 0.96 | 1.00 |
| Fe3–O12 | 1.963 | 1 | 0.666 | 0.96 | 1.00 |
| Fe3–O21 | 1.963 | 1 | 0.665 | 0.96 | 1.00 |
| Fe1–O21 | 1.964 | 1 | 0.664 | 0.96 | 1.00 |
| Fe3–O3 | 1.964 | 1 | 0.664 | 0.96 | 1.00 |
| Fe2–O5 | 1.967 | 1 | 0.661 | 0.96 | 1.00 |
| Fe4–O5 | 1.967 | 1 | 0.661 | 0.96 | 1.00 |
| Fe9–O26 | 1.967 | 1 | 0.661 | 0.96 | 1.00 |
| Fe2–O14 | 1.968 | 1 | 0.661 | 0.96 | 1.00 |
| Fe5–O26 | 1.968 | 1 | 0.661 | 0.96 | 1.00 |
| Fe5–O8 | 1.968 | 1 | 0.659 | 0.96 | 1.00 |
| Fe4–O14 | 1.969 | 1 | 0.659 | 0.96 | 1.00 |
| Fe9–O8 | 1.969 | 1 | 0.658 | 0.96 | 1.00 |
| Fe4–O23 | 1.971 | 1 | 0.657 | 0.97 | 1.01 |
| Fe5–O17 | 1.971 | 1 | 0.655 | 0.97 | 1.01 |
| Fe9–O17 | 1.971 | 1 | 0.656 | 0.97 | 1.01 |
| Fe2–O23 | 1.972 | 1 | 0.653 | 0.97 | 1.01 |
| Fe5–O25 | 2.098 | 1 | 0.480 | 1.03 | 1.07 |
| Fe2–O13 | 2.099 | 1 | 0.479 | 1.03 | 1.07 |
| Fe4–O22 | 2.102 | 1 | 0.476 | 1.03 | 1.07 |
| Fe9–O7 | 2.102 | 1 | 0.476 | 1.03 | 1.07 |
| Fe2–O4 | 2.110 | 1 | 0.467 | 1.03 | 1.08 |
| Fe4–O4 | 2.111 | 1 | 0.466 | 1.03 | 1.08 |
| Fe5–O16 | 2.113 | 1 | 0.464 | 1.04 | 1.08 |
| Fe9–O16 | 2.114 | 1 | 0.463 | 1.04 | 1.08 |
| Fe9–O25 | 2.135 | 1 | 0.442 | 1.05 | 1.09 |
| Fe4–O13 | 2.138 | 1 | 0.438 | 1.05 | 1.09 |
| Fe2–O22 | 2.141 | 1 | 0.435 | 1.05 | 1.09 |
| Fe5–O7 | 2.141 | 1 | 0.435 | 1.05 | 1.09 |
| Fe1–O10 | 2.142 | 1 | 0.437 | 1.05 | 1.09 |
| Fe1–O1 | 2.142 | 1 | 0.437 | 1.05 | 1.09 |
| Fe3–O1 | 2.142 | 1 | 0.438 | 1.05 | 1.09 |
| Fe3–O19 | 2.143 | 1 | 0.436 | 1.05 | 1.09 |
| Fe3–O10 | 2.149 | 1 | 0.430 | 1.05 | 1.10 |
| Fe1–O19 | 2.150 | 1 | 0.429 | 1.05 | 1.10 |
| Fe6–O16 | 2.174 | 1 | 0.398 | 1.07 | 1.11 |
| Fe8–O4 | 2.180 | 1 | 0.392 | 1.07 | 1.11 |
| Fe6–O7 | 2.245 | 1 | 0.337 | 1.08 | 1.17 |
| Fe8–O22 | 2.245 | 1 | 0.337 | 1.08 | 1.17 |
| Fe8–O13 | 2.251 | 1 | 0.333 | 1.08 | 1.17 |
| Fe7–O19 | 2.254 | 1 | 0.334 | 1.08 | 1.17 |
| Fe7–O10 | 2.258 | 1 | 0.332 | 1.08 | 1.17 |
| Fe6–O25 | 2.260 | 1 | 0.326 | 1.08 | 1.18 |
| Fe7–O1 | 2.272 | 1 | 0.321 | 1.09 | 1.18 |
| Ni9–O27 | 1.982 | 1 | 0.556 | 0.95 | 1.03 |
| Ni2–O24 | 1.984 | 1 | 0.552 | 0.95 | 1.03 |
| Ni6–O24 | 1.984 | 1 | 0.553 | 0.95 | 1.03 |
| Ni4–O27 | 1.985 | 1 | 0.552 | 0.95 | 1.03 |
| Ni1–O11 | 1.987 | 1 | 0.553 | 0.95 | 1.03 |
| Ni2–O6 | 1.987 | 1 | 0.549 | 0.95 | 1.03 |
| Ni1–O2 | 1.988 | 1 | 0.552 | 0.95 | 1.03 |
| Ni2–O15 | 1.988 | 1 | 0.547 | 0.95 | 1.03 |
| Ni4–O9 | 1.988 | 1 | 0.548 | 0.95 | 1.03 |
| Ni4–O18 | 1.988 | 1 | 0.549 | 0.95 | 1.03 |
| Ni5–O20 | 1.988 | 1 | 0.552 | 0.95 | 1.03 |
| Ni5–O2 | 1.988 | 1 | 0.551 | 0.95 | 1.03 |
| Ni6–O6 | 1.988 | 1 | 0.547 | 0.95 | 1.03 |
| Ni6–O15 | 1.988 | 1 | 0.549 | 0.95 | 1.03 |
| Ni5–O11 | 1.989 | 1 | 0.550 | 0.95 | 1.03 |
| Ni9–O18 | 1.989 | 1 | 0.547 | 0.95 | 1.03 |
| Ni1–O20 | 1.990 | 1 | 0.548 | 0.96 | 1.03 |
| Ni9–O9 | 1.990 | 1 | 0.546 | 0.96 | 1.03 |
| Ni3–O8 | 2.016 | 1 | 0.508 | 0.97 | 1.05 |
| Ni8–O14 | 2.016 | 1 | 0.509 | 0.97 | 1.05 |
| Ni8–O5 | 2.019 | 1 | 0.505 | 0.97 | 1.05 |
| Ni3–O26 | 2.021 | 1 | 0.502 | 0.97 | 1.05 |
| Ni3–O17 | 2.024 | 1 | 0.499 | 0.97 | 1.05 |
| Ni7–O21 | 2.025 | 1 | 0.499 | 0.97 | 1.05 |
| Ni8–O23 | 2.025 | 1 | 0.498 | 0.97 | 1.05 |
| Ni7–O12 | 2.027 | 1 | 0.497 | 0.97 | 1.05 |
| Ni7–O3 | 2.029 | 1 | 0.495 | 0.97 | 1.06 |
| Ni7–O1 | 2.102 | 1 | 0.421 | 1.01 | 1.09 |
| Ni7–O19 | 2.104 | 1 | 0.419 | 1.01 | 1.09 |
| Ni7–O10 | 2.105 | 1 | 0.418 | 1.01 | 1.09 |
| Ni8–O13 | 2.106 | 1 | 0.409 | 1.01 | 1.10 |
| Ni3–O25 | 2.108 | 1 | 0.407 | 1.01 | 1.10 |
| Ni8–O22 | 2.108 | 1 | 0.406 | 1.01 | 1.10 |
| Ni3–O7 | 2.111 | 1 | 0.404 | 1.01 | 1.10 |
| Ni4–O25 | 2.138 | 1 | 0.377 | 1.03 | 1.11 |
| Ni6–O13 | 2.138 | 1 | 0.377 | 1.03 | 1.11 |
| Ni2–O22 | 2.139 | 1 | 0.376 | 1.03 | 1.11 |
| Ni9–O7 | 2.140 | 1 | 0.375 | 1.03 | 1.11 |
| Ni1–O19 | 2.148 | 1 | 0.373 | 1.03 | 1.12 |
| Ni3–O16 | 2.148 | 1 | 0.370 | 1.03 | 1.12 |
| Ni5–O1 | 2.148 | 1 | 0.373 | 1.03 | 1.12 |
| Ni8–O4 | 2.148 | 1 | 0.370 | 1.03 | 1.12 |
| Ni5–O10 | 2.149 | 1 | 0.372 | 1.03 | 1.12 |
| Ni1–O1 | 2.150 | 1 | 0.372 | 1.03 | 1.12 |
| Ni1–O10 | 2.151 | 1 | 0.371 | 1.03 | 1.12 |
| Ni5–O19 | 2.151 | 1 | 0.371 | 1.03 | 1.12 |
| Ni4–O7 | 2.164 | 1 | 0.353 | 1.04 | 1.13 |
| Ni6–O22 | 2.164 | 1 | 0.353 | 1.04 | 1.13 |
| Ni2–O13 | 2.165 | 1 | 0.352 | 1.04 | 1.13 |
| Ni9–O25 | 2.166 | 1 | 0.351 | 1.04 | 1.13 |
| Ni2–O4 | 2.179 | 1 | 0.341 | 1.05 | 1.13 |
| Ni9–O16 | 2.179 | 1 | 0.341 | 1.05 | 1.13 |
| Ni6–O4 | 2.180 | 1 | 0.340 | 1.05 | 1.13 |
| Ni4–O16 | 2.184 | 1 | 0.338 | 1.05 | 1.14 |
| Fe3–Ni5 | 2.577 | 1 | 0.214 | 1.24 | 1.34 |
| Fe1–Ni1 | 2.578 | 1 | 0.213 | 1.24 | 1.34 |
| Fe7–Ni7 | 2.632 | 1 | 0.190 | 1.26 | 1.37 |
| Ni2–Ni8 | 3.005 | 1 | 0.126 | 1.50 | 1.50 |
| Ni3–Ni9 | 3.006 | 1 | 0.126 | 1.50 | 1.50 |
| Ni6–Ni8 | 3.008 | 1 | 0.126 | 1.50 | 1.50 |
| Ni3–Ni4 | 3.009 | 1 | 0.125 | 1.50 | 1.50 |

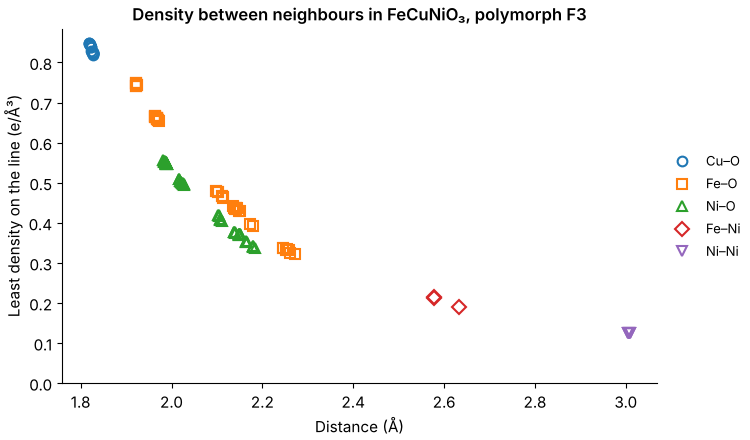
Ordering F3-1 (P1). The least electron density on the straight line between each pair of neighbours, against their distance.

This is the density in e/Å³ along the densest contact of each pair of elements, against the share of the way from the first atom to the second.

| Share | Cu–O, 1.82 Å | Fe–O, 1.92 Å | Ni–O, 1.98 Å | Fe–Ni, 2.58 Å | Ni–Ni, 3.00 Å |
| --- | --- | --- | --- | --- | --- |
| 0.15 | 41.9 | 27.2 | 30.2 | 16.4 | 12.3 |
| 0.20 | 23.4 | 17.2 | 16 | 6.69 | 3.71 |
| 0.25 | 11 | 9.04 | 7.15 | 2.49 | 1.24 |
| 0.30 | 4.96 | 4.38 | 3.11 | 0.986 | 0.5 |
| 0.35 | 2.35 | 2.17 | 1.45 | 0.462 | 0.257 |
| 0.40 | 1.3 | 1.2 | 0.803 | 0.279 | 0.169 |
| 0.45 | 0.919 | 0.83 | 0.582 | 0.221 | 0.135 |
| 0.50 | 0.852 | 0.748 | 0.567 | 0.217 | 0.126 |
| 0.55 | 0.983 | 0.846 | 0.682 | 0.251 | 0.137 |
| 0.60 | 1.29 | 1.11 | 0.936 | 0.347 | 0.172 |
| 0.65 | 1.8 | 1.58 | 1.38 | 0.585 | 0.26 |
| 0.70 | 2.58 | 2.31 | 2.08 | 1.19 | 0.502 |
| 0.75 | 3.71 | 3.42 | 3.17 | 2.85 | 1.24 |
| 0.80 | 5.19 | 4.94 | 4.71 | 7.7 | 3.71 |
| 0.85 | 7.11 | 6.87 | 6.68 | 20.8 | 12.3 |

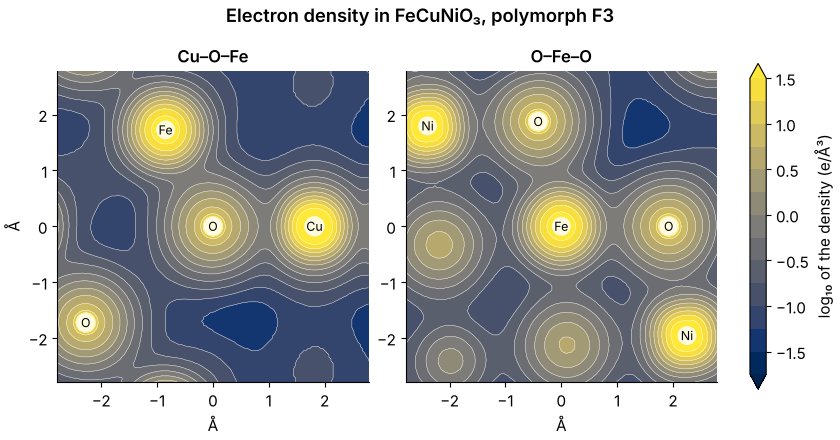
Ordering F3-1 (P1). The density of all electrons in planes through Cu–O–Fe and O–Fe–O, with contours a quarter of a decade apart. Atoms within 0.35 Å of a plane are labelled.

The electron localisation function, ELF, is near 1 where electrons pair, 0.5 in a uniform gas, and near 0 between closed shells. It was found from the smooth valence orbitals, as the mean of the two spins', on a grid of 32×32×150 points, so it is only qualitative near a nucleus, and means nothing inside the cores. These are its values along the same lines.

| Share | Cu–O | Fe–O | Ni–O | Fe–Ni | Ni–Ni |
| --- | --- | --- | --- | --- | --- |
| 0.25 | 0.02 | 0.65 | 0.39 | 0.43 | 0.28 |
| 0.30 | 0.05 | 0.54 | 0.25 | 0.23 | 0.17 |
| 0.35 | 0.09 | 0.36 | 0.15 | 0.11 | 0.10 |
| 0.40 | 0.11 | 0.21 | 0.09 | 0.09 | 0.08 |
| 0.45 | 0.17 | 0.18 | 0.08 | 0.10 | 0.07 |
| 0.50 | 0.30 | 0.28 | 0.20 | 0.14 | 0.06 |
| 0.55 | 0.51 | 0.48 | 0.46 | 0.16 | 0.07 |
| 0.60 | 0.73 | 0.69 | 0.71 | 0.19 | 0.08 |
| 0.65 | 0.85 | 0.82 | 0.83 | 0.26 | 0.10 |
| 0.70 | 0.85 | 0.85 | 0.86 | 0.35 | 0.17 |
| 0.75 | 0.81 | 0.82 | 0.84 | 0.44 | 0.28 |

| Pair | Mean ELF where the density is least |
| --- | --- |
| Cu–O | 0.26 |
| Fe–O | 0.21 |
| Ni–O | 0.12 |
| Fe–Ni | 0.12 |
| Ni–Ni | 0.06 |

Its maxima above 0.6 that lie over 0.45 Å from every nucleus mark bonding pairs, lone pairs, or the closed outer shell of an anion or a cation. One this close to a heavy atom can lie inside its core. In a void with almost no density the function is unreliable. Those over 0.5 Å beyond the nearest atom's covalent radius aren't listed. This is the highest beside each site.

| Nearest site | ELF | Fractional position | Distance (Å) | Next nearest | Its distance (Å) |
| --- | --- | --- | --- | --- | --- |
| O9 | 0.86 | 0.562 0.812 0.887 | 0.59 | Ni4 | 1.43 |
| O27 | 0.86 | 0.344 0.250 0.887 | 0.60 | Ni4 | 1.43 |
| O11 | 0.86 | 0.781 0.250 0.220 | 0.60 | Ni5 | 1.43 |
| O24 | 0.86 | 0.438 0.812 0.560 | 0.60 | Ni2 | 1.38 |
| O2 | 0.86 | 0.438 0.938 0.220 | 0.60 | Ni1 | 1.43 |
| O20 | 0.86 | 0.875 0.688 0.220 | 0.60 | Ni1 | 1.44 |
| O18 | 0.86 | 0.031 0.906 0.887 | 0.60 | Ni9 | 1.44 |
| O15 | 0.86 | 0.000 0.375 0.560 | 0.60 | Ni6 | 1.39 |
| O6 | 0.86 | 0.688 0.031 0.553 | 0.56 | Ni2 | 1.47 |
| O23 | 0.85 | 0.344 0.531 0.727 | 0.61 | Ni8 | 1.46 |
| O5 | 0.85 | 0.562 0.750 0.727 | 0.60 | Ni8 | 1.47 |
| O17 | 0.85 | 0.562 0.312 0.060 | 0.56 | Ni3 | 1.50 |
| O12 | 0.85 | 0.562 0.312 0.393 | 0.59 | Ni7 | 1.48 |
| O3 | 0.85 | 0.344 0.750 0.393 | 0.60 | Ni7 | 1.47 |
| O8 | 0.85 | 0.312 0.094 0.060 | 0.59 | Ni3 | 1.48 |
| O26 | 0.85 | 0.094 0.531 0.060 | 0.56 | Ni3 | 1.51 |
| O14 | 0.85 | 0.094 0.000 0.720 | 0.57 | Ni8 | 1.45 |
| O21 | 0.85 | 0.094 0.531 0.387 | 0.58 | Ni7 | 1.44 |
| O10 | 0.84 | 0.750 0.469 0.293 | 0.59 | Ni5 | 1.56 |
| O19 | 0.84 | 0.906 0.906 0.293 | 0.57 | Ni1 | 1.58 |
| O1 | 0.84 | 0.250 0.219 0.293 | 0.58 | Ni5 | 1.58 |
| O25 | 0.84 | 0.438 0.594 0.960 | 0.59 | Fe6 | 1.67 |
| O7 | 0.84 | 0.688 0.094 0.960 | 0.60 | Fe6 | 1.65 |
| O22 | 0.84 | 0.094 0.688 0.627 | 0.61 | Fe8 | 1.63 |
| O4 | 0.84 | 0.344 0.219 0.627 | 0.57 | Fe8 | 1.61 |
| O13 | 0.84 | 0.594 0.438 0.627 | 0.57 | Fe8 | 1.69 |
| O16 | 0.84 | 0.938 0.344 0.953 | 0.58 | Fe6 | 1.65 |

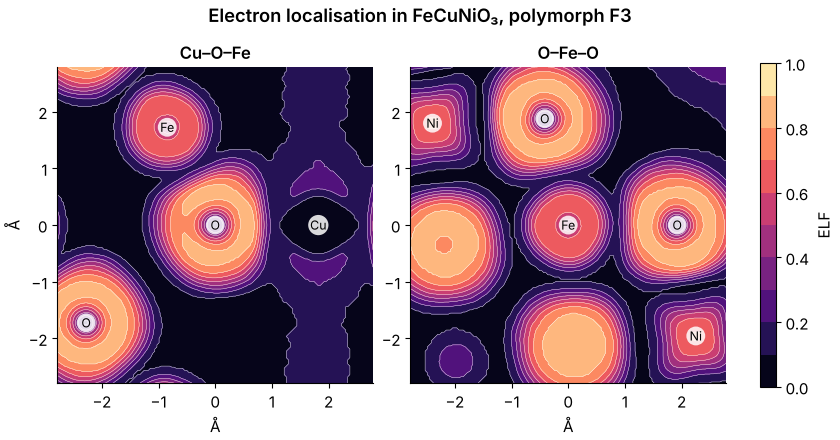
Ordering F3-1 (P1). The electron localisation function of the valence electrons in planes through Cu–O–Fe and O–Fe–O. Atoms within 0.35 Å of a plane are labelled, and values inside their cores mean nothing. Any specks or ragged edges where the density is low are numerical noise.

VASP averages an electron's electrostatic energy in the smooth density over a small sphere round each nucleus. Between atoms of one element, a lower energy tends to bind the core electrons more tightly. It isn't a core level, which also feels exchange and correlation, and the true shape of the atom's own shells inside its sphere. So calculated core levels can split by more or less. These are VASP's values in eV, with the atoms in order of atomic number.

```
 average (electrostatic) potential at core
       1-118.6106       2-118.3366       3-118.7446       4-118.8722       5-118.7254
       6-118.3214       7-118.8375       8-118.7115       9-118.3124      10-118.6183
      11-118.3318      12-118.7440      13-118.8505      14-118.7241      15-118.3237
      16-118.8667      17-118.6864      18-118.3180      19-118.6209      20-118.3325
      21-118.7443      22-118.8444      23-118.6961      24-118.3341      25-118.8350
      26-118.7119      27-118.3279      28 -93.0040      29 -93.0680      30 -93.0032
      31 -93.0664      32 -93.0624      33 -92.7817      34 -92.6745      35 -92.7787
      36 -93.0608      37 -87.7781      38 -87.7670      39 -88.0167      40 -87.7568
      41 -87.7786      42 -87.7669      43 -88.0252      44 -88.0210      45 -87.7563
      46 -58.0915      47 -58.1259      48 -58.1083      49 -58.0968      50 -58.1304
      51 -58.1066      52 -58.0941      53 -58.1302      54 -58.1054
```

| Site | Energy at the core (eV) | Below the element's mean (eV) | Madelung potential of the Bader charges (V) | Of the nominal charges (V) |
| --- | --- | --- | --- | --- |
| Fe1 | -93.004 | +0.06 | -19.97 | -29.62 |
| Fe2 | -93.068 | +0.12 | -20.34 | -30.05 |
| Fe3 | -93.003 | +0.06 | -19.97 | -29.62 |
| Fe4 | -93.066 | +0.12 | -20.34 | -30.05 |
| Fe5 | -93.062 | +0.12 | -20.40 | -30.22 |
| Fe6 | -92.782 | -0.16 | -20.64 | -28.49 |
| Fe7 | -92.674 | -0.27 | -20.30 | -28.07 |
| Fe8 | -92.779 | -0.17 | -20.59 | -28.30 |
| Fe9 | -93.061 | +0.12 | -20.40 | -30.22 |
| Cu1 | -58.092 | -0.02 | -8.92 | -14.12 |
| Cu2 | -58.126 | +0.02 | -8.75 | -13.77 |
| Cu3 | -58.108 | 0.00 | -8.84 | -13.96 |
| Cu4 | -58.097 | -0.01 | -8.92 | -14.17 |
| Cu5 | -58.130 | +0.02 | -8.75 | -13.81 |
| Cu6 | -58.107 | 0.00 | -8.85 | -13.96 |
| Cu7 | -58.094 | -0.02 | -8.90 | -14.12 |
| Cu8 | -58.130 | +0.02 | -8.76 | -13.82 |
| Cu9 | -58.105 | 0.00 | -8.84 | -13.94 |
| Ni1 | -87.778 | -0.07 | -15.87 | -28.85 |
| Ni2 | -87.767 | -0.08 | -16.01 | -28.49 |
| Ni3 | -88.017 | +0.16 | -15.45 | -29.56 |
| Ni4 | -87.757 | -0.10 | -16.05 | -28.64 |
| Ni5 | -87.779 | -0.07 | -15.87 | -28.85 |
| Ni6 | -87.767 | -0.08 | -16.01 | -28.49 |
| Ni7 | -88.025 | +0.17 | -15.09 | -29.71 |
| Ni8 | -88.021 | +0.17 | -15.39 | -29.39 |
| Ni9 | -87.756 | -0.10 | -16.05 | -28.64 |
| O1 | -118.611 | 0.00 | +16.97 | +16.15 |
| O2 | -118.337 | -0.27 | +13.70 | +25.02 |
| O3 | -118.745 | +0.14 | +15.22 | +23.97 |
| O4 | -118.872 | +0.27 | +17.49 | +16.48 |
| O5 | -118.725 | +0.12 | +15.24 | +23.90 |
| O6 | -118.321 | -0.29 | +13.94 | +25.30 |
| O7 | -118.838 | +0.23 | +17.38 | +16.37 |
| O8 | -118.712 | +0.10 | +15.17 | +23.73 |
| O9 | -118.312 | -0.29 | +13.86 | +25.14 |
| O10 | -118.618 | +0.01 | +16.99 | +16.16 |
| O11 | -118.332 | -0.27 | +13.69 | +24.98 |
| O12 | -118.744 | +0.14 | +15.23 | +23.95 |
| O13 | -118.850 | +0.24 | +17.45 | +16.56 |
| O14 | -118.724 | +0.12 | +15.24 | +23.90 |
| O15 | -118.324 | -0.28 | +13.94 | +25.32 |
| O16 | -118.867 | +0.26 | +17.43 | +16.31 |
| O17 | -118.686 | +0.08 | +15.08 | +23.59 |
| O18 | -118.318 | -0.29 | +13.86 | +25.16 |
| O19 | -118.621 | +0.01 | +16.99 | +16.17 |
| O20 | -118.332 | -0.27 | +13.69 | +25.00 |
| O21 | -118.744 | +0.14 | +15.23 | +23.95 |
| O22 | -118.844 | +0.24 | +17.44 | +16.55 |
| O23 | -118.696 | +0.09 | +15.13 | +23.78 |
| O24 | -118.334 | -0.27 | +13.99 | +25.43 |
| O25 | -118.835 | +0.23 | +17.37 | +16.37 |
| O26 | -118.712 | +0.11 | +15.17 | +23.73 |
| O27 | -118.328 | -0.28 | +13.91 | +25.22 |

The Madelung potentials are Ewald sums over point charges at the other nuclei. A higher one binds electrons more tightly, but it leaves out the atom's own charge and the shapes of its neighbours, so it need not follow small shifts. Their energy, E = ½ Σ qV, is -10.19 eV per atom with the Bader charges and -22.95 with the nominal ones.

### Ordering F3-126 (P1)

The cell has 54 atoms, and these vectors in Å, which fix the axes x, y and z and all fractional coordinates: a₁ = (5.1724, 0.0000, -0.0016); a₂ = (2.5861, 4.4768, -0.0006); a₃ = (1.7167, -0.0023, 24.4729). The density is that of r²SCAN+rVV10 in VASP at 600 eV, on a 4×4×1 mesh of k-points, and is tabulated on a grid of 90×90×432 points. A Hubbard U − J of 2.8 eV on the d shell of Fe and 2.4 eV on the d shell of Ni is added, as calculated in VASP for this composition, chosen within the range tried to match HSE06's moment, and the structure is kept as it was relaxed, without a U and with the relaxation's own spins. The spins are parallel, as in the relaxation, which need not be the lowest order.

```
       N       E                     dE             d eps       ncg     rms          rms(c)
DAV:   1     0.217343028027E+05    0.21734E+05   -0.18969E+05 18560   0.495E+03
DAV:   2     0.792370749930E+04   -0.13811E+05   -0.12235E+05 17136   0.181E+03
DAV:   3     0.172465747663E+04   -0.61991E+04   -0.58089E+04 21296   0.111E+03
DAV:   4    -0.478214993080E+02   -0.17725E+04   -0.16005E+04 27280   0.813E+02
DAV:   5    -0.550207704247E+03   -0.50239E+03   -0.42756E+03 27960   0.574E+02
DAV:   6    -0.733499070908E+03   -0.18329E+03   -0.16551E+03 28768   0.366E+02    0.892E+01
DAV:   7    -0.534944819137E+03    0.19855E+03   -0.82854E+02 27592   0.407E+02    0.487E+01
DAV:   8    -0.534985196964E+03   -0.40378E-01   -0.23706E+02 26456   0.223E+02    0.328E+01
DAV:   9    -0.539454343912E+03   -0.44691E+01   -0.11840E+02 28200   0.114E+02    0.250E+01
DAV:  10    -0.543647071517E+03   -0.41927E+01   -0.41469E+01 26312   0.803E+01    0.202E+01
DAV:  11    -0.545666624968E+03   -0.20196E+01   -0.13512E+01 28608   0.348E+01    0.165E+01
DAV:  12    -0.546103872340E+03   -0.43725E+00   -0.44048E+00 25464   0.338E+01    0.831E+00
DAV:  13    -0.546342683049E+03   -0.23881E+00   -0.19184E+00 28784   0.127E+01    0.449E+00
DAV:  14    -0.546411796651E+03   -0.69114E-01   -0.57616E-01 25464   0.104E+01    0.278E+00
DAV:  15    -0.546443932770E+03   -0.32136E-01   -0.30257E-01 28720   0.471E+00    0.229E+00
DAV:  16    -0.546446111148E+03   -0.21784E-02   -0.72924E-02 28312   0.330E+00    0.110E+00
DAV:  17    -0.546440479347E+03    0.56318E-02   -0.35304E-02 28784   0.215E+00    0.478E-01
DAV:  18    -0.546442986771E+03   -0.25074E-02   -0.14029E-02 26952   0.176E+00    0.406E-01
DAV:  19    -0.546443254708E+03   -0.26794E-03   -0.52785E-03 28720   0.591E-01    0.262E-01
DAV:  20    -0.546443289855E+03   -0.35147E-04   -0.13869E-03 25256   0.449E-01    0.168E-01
DAV:  21    -0.546443413621E+03   -0.12377E-03   -0.55842E-04 24568   0.237E-01    0.118E-01
DAV:  22    -0.546443428623E+03   -0.15003E-04   -0.27225E-04 21872   0.215E-01    0.597E-02
DAV:  23    -0.546443418925E+03    0.96983E-05   -0.57553E-05 13648   0.112E-01
   1 F= -.54644342E+03 E0= -.54644342E+03  d E =-.123380E-27  mag=    63.0041
```

This is critic2's table, with the atoms in order of atomic number. Volumes are in bohr³, each of 0.14818 Å³. The last column has the valence electrons in each basin, and the columns cp, ncp and mult, which label the sites, aren't used. Nor are Pop and Lap, the sums of the whole density and its Laplacian, which the cusps spoil.

```
* Integrated atomic properties
# Integrable properties 1 to 4
# Id   cp   ncp   Name  Z   mult     Volume            Pop             Lap          electrons
  1    1    1      O    8   --   7.39278081E+01  9.40588669E+00  1.14596021E-01  7.33020864E+00
  2    2    2      O    8   --   7.54180490E+01  9.22409645E+00 -3.34916353E-01  7.23341516E+00
  3    3    3      O    8   --   7.41226575E+01  9.18585234E+00 -9.54401410E-01  7.20274999E+00
  4    4    4      O    8   --   7.18462733E+01  9.44088586E+00 -1.09433795E-02  7.36058029E+00
  5    5    5      O    8   --   7.38774149E+01  9.19478056E+00 -5.90975354E-01  7.20190258E+00
  6    6    6      O    8   --   7.52810791E+01  9.24902781E+00 -1.54950363E+00  7.23421962E+00
  7    7    7      O    8   --   7.19803961E+01  9.35489254E+00  1.90584469E-01  7.36077119E+00
  8    8    8      O    8   --   7.40500347E+01  9.21409443E+00  4.51866250E-02  7.20223383E+00
  9    9    9      O    8   --   7.53261624E+01  9.21967712E+00 -3.39238978E-01  7.23018110E+00
  10   10   10     O    8   --   7.38976664E+01  9.37701886E+00 -2.48382475E-01  7.33027309E+00
  11   11   11     O    8   --   7.54042832E+01  9.21616007E+00 -4.50847886E-01  7.23318384E+00
  12   12   12     O    8   --   7.42179393E+01  9.20006876E+00  6.14251388E-01  7.20261673E+00
  13   13   13     O    8   --   7.19728428E+01  9.39261011E+00  1.08486645E-02  7.36089195E+00
  14   14   14     O    8   --   7.40887504E+01  9.22689062E+00 -2.91231322E-01  7.20582814E+00
  15   15   15     O    8   --   7.53051842E+01  9.23736461E+00 -7.46673459E-01  7.23410328E+00
  16   16   16     O    8   --   7.19810294E+01  9.34368781E+00  1.02291448E-01  7.35942699E+00
  17   17   17     O    8   --   7.40786657E+01  9.22461188E+00  4.95135391E-01  7.20265701E+00
  18   18   18     O    8   --   7.54287739E+01  9.21678938E+00 -7.02004319E-02  7.23310344E+00
  19   19   19     O    8   --   7.39232248E+01  9.38948448E+00 -1.03534080E-02  7.33005575E+00
  20   20   20     O    8   --   7.55444560E+01  9.22319885E+00 -8.95673263E-02  7.23308056E+00
  21   21   21     O    8   --   7.42112798E+01  9.18565648E+00  8.74848113E-01  7.20277029E+00
  22   22   22     O    8   --   7.18420116E+01  9.37496966E+00 -4.35487696E-02  7.35948687E+00
  23   23   23     O    8   --   7.39966789E+01  9.19655068E+00 -7.81659784E-02  7.20240373E+00
  24   24   24     O    8   --   7.53017116E+01  9.22477956E+00 -4.80663946E-01  7.23051729E+00
  25   25   25     O    8   --   7.20890192E+01  9.35781148E+00 -2.86951595E-01  7.36113831E+00
  26   26   26     O    8   --   7.41040891E+01  9.23277853E+00 -2.06014983E-01  7.20522534E+00
  27   27   27     O    8   --   7.53407072E+01  9.22780305E+00 -2.57262972E-01  7.23359775E+00
  28   28   28     Fe   26  --   5.24228122E+01  2.45476807E+01 -2.44044040E+00  1.41331377E+01
  29   29   29     Fe   26  --   5.06550222E+01  2.43050902E+01  5.32714416E-01  1.41157078E+01
  30   30   30     Fe   26  --   5.04958944E+01  2.42418953E+01  8.70620218E-01  1.41018073E+01
  31   31   31     Fe   26  --   5.04717996E+01  2.37503546E+01  5.31060251E-01  1.41028310E+01
  32   32   32     Fe   26  --   5.22104127E+01  2.45851731E+01 -1.70542347E+00  1.41237616E+01
  33   33   33     Fe   26  --   5.04801920E+01  2.37683793E+01  5.40486151E-01  1.41029356E+01
  34   34   34     Fe   26  --   5.06349363E+01  2.35380689E+01  1.03611279E-01  1.41235137E+01
  35   35   35     Fe   26  --   5.21982507E+01  2.32904101E+01 -3.68952275E-01  1.41239623E+01
  36   36   36     Fe   26  --   5.03969438E+01  2.47595284E+01  1.06841653E+00  1.41027382E+01
  37   37   37     Ni   28  --   5.63331678E+01  2.59613529E+01  2.26909511E-01  1.66872623E+01
  38   38   38     Ni   28  --   5.64190035E+01  2.62812729E+01  7.28147291E-02  1.66873346E+01
  39   39   39     Ni   28  --   5.67170775E+01  2.81509298E+01  7.41631418E-01  1.66989714E+01
  40   40   40     Ni   28  --   5.62227280E+01  2.64514042E+01  2.58476932E-01  1.67066714E+01
  41   41   41     Ni   28  --   5.63273202E+01  2.58953828E+01  2.26663824E-01  1.66872318E+01
  42   42   42     Ni   28  --   5.62029047E+01  2.73845774E+01 -3.78616800E-01  1.66905305E+01
  43   43   43     Ni   28  --   5.60396890E+01  2.76092935E+01  8.19851392E-01  1.67005397E+01
  44   44   44     Ni   28  --   5.63940433E+01  2.62008367E+01  1.51519879E-01  1.66875264E+01
  45   45   45     Ni   28  --   5.63203090E+01  2.95518677E+01 -5.67653139E-01  1.66902377E+01
  46   46   46     Cu   29  --   9.53965265E+01  2.89130939E+01 -8.37231287E-01  1.04062081E+01
  47   47   47     Cu   29  --   9.53493597E+01  2.78048494E+01 -8.53606185E-01  1.04067752E+01
  48   48   48     Cu   29  --   9.53585496E+01  2.75617852E+01 -2.05623539E+00  1.04056496E+01
  49   49   49     Cu   29  --   9.54574219E+01  2.78563001E+01  4.83806570E+00  1.04069915E+01
  50   50   50     Cu   29  --   9.53754485E+01  2.84146588E+01  2.14467161E-01  1.04062110E+01
  51   51   51     Cu   29  --   9.55082632E+01  2.75495163E+01  1.37539722E+00  1.04057641E+01
  52   52   52     Cu   29  --   9.55048230E+01  2.78660715E+01 -2.32747153E+00  1.04069566E+01
  53   53   53     Cu   29  --   9.53888590E+01  2.76706312E+01  2.02259955E+00  1.04059898E+01
  54   54   54     Cu   29  --   9.54332737E+01  2.77577197E+01  1.53242586E+00  1.04061343E+01
------------------------------------------------------------------------------------------------
  Sum                            3.82427322E+03  9.62005553E+02 -1.08852927E-11  5.67000004E+02
```

critic2 took 11.2 s, reading the grids included, with 16 threads (AMD EPYC).

The basins hold 567.000 of the cell's 567 valence electrons, and fill 566.70 of its 566.70 Å³. An atom's charge is the valence count that the calculation gives it, less the electrons N in its basin. Its radius is that of a sphere of the basin's volume.

The moments are sums of VASP's spin density in soft-edged spheres round the atoms, as large as can be without overlapping (radii Fe 0.87 Å, O 0.82 Å, Ni 0.90 Å). They miss the spin between the spheres, so they can lie below VASP's projected moments.

| Site | Atoms | Fractional position | Valence | N | Charge (e) | Volume (Å³) | Radius (Å) | Moment in a sphere (μB) |
| --- | --- | --- | --- | --- | --- | --- | --- | --- |
| Fe1 | 1 | 0.540 0.336 0.366 | 16 | 14.133 | +1.867 | 7.77 | 1.23 | +3.92 |
| Fe2 | 1 | 0.577 0.336 0.252 | 16 | 14.116 | +1.884 | 7.51 | 1.21 | +3.95 |
| Fe3 | 1 | 0.471 0.331 0.588 | 16 | 14.102 | +1.898 | 7.48 | 1.21 | +3.95 |
| Fe4 | 1 | 0.358 0.666 0.920 | 16 | 14.103 | +1.897 | 7.48 | 1.21 | +3.95 |
| Fe5 | 1 | 0.318 0.337 0.030 | 16 | 14.124 | +1.876 | 7.74 | 1.23 | +3.92 |
| Fe6 | 1 | 0.025 0.333 0.920 | 16 | 14.103 | +1.897 | 7.48 | 1.21 | +3.95 |
| Fe7 | 1 | 0.910 0.670 0.254 | 16 | 14.123 | +1.877 | 7.50 | 1.21 | +3.94 |
| Fe8 | 1 | 0.101 0.661 0.698 | 16 | 14.124 | +1.876 | 7.73 | 1.23 | +3.92 |
| Fe9 | 1 | 0.804 0.665 0.588 | 16 | 14.103 | +1.897 | 7.47 | 1.21 | +3.95 |
| Cu1 | 1 | 0.279 0.680 0.139 | 11 | 10.406 | +0.594 | 14.14 | 1.50 | +0.08 |
| Cu2 | 1 | 0.167 0.675 0.474 | 11 | 10.407 | +0.593 | 14.13 | 1.50 | +0.08 |
| Cu3 | 1 | 0.405 0.323 0.806 | 11 | 10.406 | +0.594 | 14.13 | 1.50 | +0.08 |
| Cu4 | 1 | 0.950 0.333 0.139 | 11 | 10.407 | +0.593 | 14.15 | 1.50 | +0.08 |
| Cu5 | 1 | 0.848 0.331 0.474 | 11 | 10.406 | +0.594 | 14.13 | 1.50 | +0.08 |
| Cu6 | 1 | 0.060 0.002 0.806 | 11 | 10.406 | +0.594 | 14.15 | 1.50 | +0.08 |
| Cu7 | 1 | 0.618 0.996 0.139 | 11 | 10.407 | +0.593 | 14.15 | 1.50 | +0.08 |
| Cu8 | 1 | 0.503 0.995 0.474 | 11 | 10.406 | +0.594 | 14.14 | 1.50 | +0.08 |
| Cu9 | 1 | 0.725 0.667 0.806 | 11 | 10.406 | +0.594 | 14.14 | 1.50 | +0.08 |
| Ni1 | 1 | 0.770 0.329 0.691 | 18 | 16.687 | +1.313 | 8.35 | 1.26 | +1.70 |
| Ni2 | 1 | 0.654 0.669 0.024 | 18 | 16.687 | +1.313 | 8.36 | 1.26 | +1.70 |
| Ni3 | 1 | 0.208 0.003 0.359 | 18 | 16.699 | +1.301 | 8.40 | 1.26 | +1.69 |
| Ni4 | 1 | 0.243 0.003 0.256 | 18 | 16.707 | +1.293 | 8.33 | 1.26 | +1.70 |
| Ni5 | 1 | 0.436 0.995 0.691 | 18 | 16.687 | +1.313 | 8.35 | 1.26 | +1.70 |
| Ni6 | 1 | 0.136 0.997 0.591 | 18 | 16.691 | +1.309 | 8.33 | 1.26 | +1.70 |
| Ni7 | 1 | 0.875 0.669 0.358 | 18 | 16.701 | +1.299 | 8.30 | 1.26 | +1.71 |
| Ni8 | 1 | 0.987 0.003 0.024 | 18 | 16.688 | +1.312 | 8.36 | 1.26 | +1.70 |
| Ni9 | 1 | 0.690 0.000 0.923 | 18 | 16.690 | +1.310 | 8.35 | 1.26 | +1.70 |
| O1 | 1 | 0.566 0.657 0.305 | 6 | 7.330 | -1.330 | 10.95 | 1.38 | +0.29 |
| O2 | 1 | 0.254 0.670 0.214 | 6 | 7.233 | -1.233 | 11.18 | 1.39 | +0.27 |
| O3 | 1 | 0.192 0.673 0.399 | 6 | 7.203 | -1.203 | 10.98 | 1.38 | +0.24 |
| O4 | 1 | 0.455 0.657 0.639 | 6 | 7.361 | -1.361 | 10.65 | 1.36 | +0.27 |
| O5 | 1 | 0.425 0.327 0.732 | 6 | 7.202 | -1.202 | 10.95 | 1.38 | +0.24 |
| O6 | 1 | 0.815 0.333 0.549 | 6 | 7.234 | -1.234 | 11.16 | 1.39 | +0.27 |
| O7 | 1 | 0.668 0.340 0.972 | 6 | 7.361 | -1.361 | 10.67 | 1.37 | +0.27 |
| O8 | 1 | 0.307 0.671 0.065 | 6 | 7.202 | -1.202 | 10.97 | 1.38 | +0.24 |
| O9 | 1 | 0.368 0.335 0.881 | 6 | 7.230 | -1.230 | 11.16 | 1.39 | +0.27 |
| O10 | 1 | 0.233 0.343 0.305 | 6 | 7.330 | -1.330 | 10.95 | 1.38 | +0.29 |
| O11 | 1 | 0.923 0.339 0.214 | 6 | 7.233 | -1.233 | 11.17 | 1.39 | +0.27 |
| O12 | 1 | 0.865 0.336 0.400 | 6 | 7.203 | -1.203 | 11.00 | 1.38 | +0.24 |
| O13 | 1 | 0.120 0.343 0.639 | 6 | 7.361 | -1.361 | 10.67 | 1.37 | +0.28 |
| O14 | 1 | 0.089 0.996 0.732 | 6 | 7.206 | -1.206 | 10.98 | 1.38 | +0.23 |
| O15 | 1 | 0.485 0.998 0.548 | 6 | 7.234 | -1.234 | 11.16 | 1.39 | +0.27 |
| O16 | 1 | 0.334 0.005 0.971 | 6 | 7.359 | -1.359 | 10.67 | 1.37 | +0.27 |
| O17 | 1 | 0.974 0.335 0.065 | 6 | 7.203 | -1.203 | 10.98 | 1.38 | +0.24 |
| O18 | 1 | 0.040 0.000 0.881 | 6 | 7.233 | -1.233 | 11.18 | 1.39 | +0.27 |
| O19 | 1 | 0.880 0.010 0.306 | 6 | 7.330 | -1.330 | 10.95 | 1.38 | +0.29 |
| O20 | 1 | 0.593 0.001 0.214 | 6 | 7.233 | -1.233 | 11.19 | 1.39 | +0.27 |
| O21 | 1 | 0.528 0.000 0.399 | 6 | 7.203 | -1.203 | 11.00 | 1.38 | +0.24 |
| O22 | 1 | 0.785 0.992 0.639 | 6 | 7.359 | -1.359 | 10.65 | 1.36 | +0.27 |
| O23 | 1 | 0.755 0.662 0.732 | 6 | 7.202 | -1.202 | 10.97 | 1.38 | +0.24 |
| O24 | 1 | 0.150 0.662 0.548 | 6 | 7.231 | -1.231 | 11.16 | 1.39 | +0.27 |
| O25 | 1 | 0.019 0.655 0.972 | 6 | 7.361 | -1.361 | 10.68 | 1.37 | +0.28 |
| O26 | 1 | 0.642 0.001 0.064 | 6 | 7.205 | -1.205 | 10.98 | 1.38 | +0.23 |
| O27 | 1 | 0.704 0.664 0.881 | 6 | 7.234 | -1.234 | 11.16 | 1.39 | +0.27 |

For an error bar the charges were found again in r²SCAN+U with lighter settings: 500 eV, a 2×2×1 mesh, a grid of 72×72×360 points and no rVV10.

```
* Integrated atomic properties
# Integrable properties 1 to 4
# Id   cp   ncp   Name  Z   mult     Volume            Pop             Lap          electrons
  1    1    1      O    8   --   7.39830272E+01  9.38203397E+00  1.59832870E-01  7.33320075E+00
  2    2    2      O    8   --   7.55041245E+01  9.22518739E+00 -2.24442965E+00  7.23228387E+00
  3    3    3      O    8   --   7.41853888E+01  9.18707672E+00  1.79868114E-01  7.20084460E+00
  4    4    4      O    8   --   7.19427124E+01  9.41721783E+00  7.70460926E-02  7.36462868E+00
  5    5    5      O    8   --   7.39355009E+01  9.15818229E+00 -6.07198231E-01  7.20052053E+00
  6    6    6      O    8   --   7.53463157E+01  9.20624449E+00 -3.46152006E-01  7.23282217E+00
  7    7    7      O    8   --   7.20711252E+01  9.34157555E+00 -3.22901387E-01  7.36487530E+00
  8    8    8      O    8   --   7.41233086E+01  9.16894920E+00 -2.78436736E+00  7.19990420E+00
  9    9    9      O    8   --   7.54190871E+01  9.23423085E+00 -1.62898448E+00  7.22967328E+00
  10   10   10     O    8   --   7.39592841E+01  9.32188817E+00 -9.50249920E-03  7.33340720E+00
  11   11   11     O    8   --   7.54830660E+01  9.22847283E+00 -7.81727214E-01  7.23199230E+00
  12   12   12     O    8   --   7.42919912E+01  9.20800362E+00  8.69950531E-02  7.20110520E+00
  13   13   13     O    8   --   7.20643092E+01  9.35007192E+00 -2.52681066E-02  7.36508593E+00
  14   14   14     O    8   --   7.41337736E+01  9.17235265E+00  3.30343478E-01  7.20407880E+00
  15   15   15     O    8   --   7.53868725E+01  9.22386631E+00 -1.58418634E-01  7.23292936E+00
  16   16   16     O    8   --   7.20723335E+01  9.34802529E+00  3.61986033E-02  7.36356196E+00
  17   17   17     O    8   --   7.41398111E+01  9.19741660E+00  1.73810990E+00  7.20004359E+00
  18   18   18     O    8   --   7.55102112E+01  9.34753527E+00 -9.62542149E-01  7.23282785E+00
  19   19   19     O    8   --   7.39994173E+01  9.36191478E+00  6.18422546E-01  7.33318618E+00
  20   20   20     O    8   --   7.56151179E+01  9.28257662E+00 -4.86392660E-01  7.23146243E+00
  21   21   21     O    8   --   7.42545271E+01  9.31645104E+00  2.87494847E+00  7.20079552E+00
  22   22   22     O    8   --   7.19257033E+01  9.36006044E+00  2.14665074E-01  7.36338408E+00
  23   23   23     O    8   --   7.40580535E+01  9.17246212E+00  5.15221317E-01  7.20095924E+00
  24   24   24     O    8   --   7.54141956E+01  9.20039115E+00 -4.14182048E-01  7.23005022E+00
  25   25   25     O    8   --   7.21679106E+01  9.34674349E+00 -7.76493211E-02  7.36521223E+00
  26   26   26     O    8   --   7.41468170E+01  9.23565967E+00 -9.90019500E-01  7.20298302E+00
  27   27   27     O    8   --   7.54296193E+01  9.21605429E+00 -5.31858931E-01  7.23344813E+00
  28   28   28     Fe   26  --   5.23799314E+01  2.48364384E+01 -3.66810856E+00  1.41351534E+01
  29   29   29     Fe   26  --   5.06154318E+01  2.30468746E+01  5.60320561E-01  1.41172182E+01
  30   30   30     Fe   26  --   5.04386257E+01  2.33499442E+01  6.64133527E-01  1.41028720E+01
  31   31   31     Fe   26  --   5.04231320E+01  2.40926077E+01  1.27283299E+00  1.41041913E+01
  32   32   32     Fe   26  --   5.21506627E+01  2.68838689E+01  7.80419362E-01  1.41249435E+01
  33   33   33     Fe   26  --   5.04295177E+01  2.40056896E+01  1.37413565E+00  1.41042736E+01
  34   34   34     Fe   26  --   5.06094164E+01  2.33117076E+01 -4.10929265E-01  1.41254383E+01
  35   35   35     Fe   26  --   5.21390295E+01  2.39155851E+01 -9.89812352E-01  1.41252505E+01
  36   36   36     Fe   26  --   5.03442427E+01  2.34321630E+01  5.48272474E-01  1.41036737E+01
  37   37   37     Ni   28  --   5.62781499E+01  2.64170341E+01  3.72666823E-01  1.66868854E+01
  38   38   38     Ni   28  --   5.63591993E+01  2.68869271E+01  7.43937009E-01  1.66869365E+01
  39   39   39     Ni   28  --   5.66689889E+01  2.82272589E+01 -2.92218746E-01  1.66991959E+01
  40   40   40     Ni   28  --   5.61360896E+01  2.57991540E+01  1.06328072E-01  1.67060145E+01
  41   41   41     Ni   28  --   5.62667908E+01  2.63909743E+01  4.91690239E-01  1.66868150E+01
  42   42   42     Ni   28  --   5.61095581E+01  2.55974840E+01 -2.70713711E-03  1.66894362E+01
  43   43   43     Ni   28  --   5.59964016E+01  3.12246420E+01  9.28168542E-01  1.67006400E+01
  44   44   44     Ni   28  --   5.63325961E+01  2.65973468E+01  3.96217156E-01  1.66870969E+01
  45   45   45     Ni   28  --   5.62226852E+01  2.59407858E+01  1.53190881E-01  1.66891536E+01
  46   46   46     Cu   29  --   9.52775520E+01  3.54607566E+01  2.59894025E+00  1.04045866E+01
  47   47   47     Cu   29  --   9.52018287E+01  2.70910839E+01 -3.74166560E+00  1.04040293E+01
  48   48   48     Cu   29  --   9.52658461E+01  2.78549654E+01 -2.41009903E+00  1.04036284E+01
  49   49   49     Cu   29  --   9.53728475E+01  2.80899737E+01  1.73122470E+01  1.04059143E+01
  50   50   50     Cu   29  --   9.52673297E+01  2.78711310E+01  1.46047765E+00  1.04040519E+01
  51   51   51     Cu   29  --   9.54110292E+01  2.72921484E+01  1.27840310E+00  1.04038431E+01
  52   52   52     Cu   29  --   9.53893018E+01  2.79212607E+01 -1.73305447E+01  1.04055017E+01
  53   53   53     Cu   29  --   9.52926469E+01  2.73157314E+01  1.77158473E+00  1.04041333E+01
  54   54   54     Cu   29  --   9.53307858E+01  2.81778616E+01  1.57206204E+00  1.04038571E+01
------------------------------------------------------------------------------------------------
  Sum                            3.82427322E+03  9.67242043E+02 -1.55075952E-12  5.67000001E+02
```

critic2 took 5.5 s, reading the grids included, with 16 threads (Intel(R) Xeon(R) Processor).

Then they were found with those settings in the hybrid HSE06, with no U.

```
       N       E                     dE             d eps       ncg     rms          rms(c)
DAV:   1    -0.450070443205E+03   -0.45007E+03   -0.55965E+00  9280   0.411E+01    0.380E+00
DAV:   2    -0.450216605793E+03   -0.14616E+00   -0.39582E+00  9992   0.216E+01    0.518E+00
DAV:   3    -0.450256528835E+03   -0.39923E-01   -0.51787E-01 10232   0.767E+00    0.448E+00
DAV:   4    -0.450261103203E+03   -0.45744E-02   -0.19714E-01  8864   0.350E+00    0.260E+00
DAV:   5    -0.450259034872E+03    0.20683E-02   -0.45733E-02  8816   0.193E+00    0.206E+00
DAV:   6    -0.450258046620E+03    0.98825E-03   -0.18527E-02  6936   0.136E+00    0.136E+00
DAV:   7    -0.450257009931E+03    0.10367E-02   -0.56263E-03  4680   0.860E-01    0.104E+00
DAV:   8    -0.450256116108E+03    0.89382E-03   -0.15345E-03  3416   0.615E-01    0.770E-01
DAV:   9    -0.450255628221E+03    0.48789E-03   -0.19100E-03  3432   0.526E-01    0.564E-01
DAV:  10    -0.450255335250E+03    0.29297E-03   -0.12199E-03  3200   0.603E-01    0.421E-01
DAV:  11    -0.450255213366E+03    0.12188E-03   -0.13468E-03  3000   0.468E-01    0.313E-01
DAV:  12    -0.450255178428E+03    0.34938E-04   -0.12361E-03  3000   0.573E-01    0.233E-01
DAV:  13    -0.450255186835E+03   -0.84063E-05   -0.10907E-03  2928   0.472E-01    0.171E-01
DAV:  14    -0.450255223807E+03   -0.36973E-04   -0.10382E-03  2928   0.495E-01
   1 F= -.45025522E+03 E0= -.45025522E+03  d E =-.789373E-65  mag=    63.0000
```

```
* Integrated atomic properties
# Integrable properties 1 to 4
# Id   cp   ncp   Name  Z   mult     Volume            Pop             Lap          electrons
  1    1    1      O    8   --   7.38584524E+01  9.38220725E+00  1.36194590E-01  7.33420263E+00
  2    2    2      O    8   --   7.56966620E+01  9.22476496E+00 -2.44707002E+00  7.23306051E+00
  3    3    3      O    8   --   7.43767596E+01  9.18756027E+00  1.22046212E-01  7.20217304E+00
  4    4    4      O    8   --   7.18260245E+01  9.41869203E+00  8.45502090E-02  7.36509687E+00
  5    5    5      O    8   --   7.40988969E+01  9.15884376E+00 -6.02363749E-01  7.19975049E+00
  6    6    6      O    8   --   7.55087756E+01  9.20580373E+00 -3.73699132E-01  7.23197408E+00
  7    7    7      O    8   --   7.19499307E+01  9.34289564E+00 -3.06781389E-01  7.36520063E+00
  8    8    8      O    8   --   7.43058954E+01  9.16953156E+00 -2.88843211E+00  7.20057240E+00
  9    9    9      O    8   --   7.55938946E+01  9.23432494E+00 -1.53370558E+00  7.22892198E+00
  10   10   10     O    8   --   7.38344863E+01  9.32206293E+00 -2.06888161E-02  7.33438865E+00
  11   11   11     O    8   --   7.56756733E+01  9.22804720E+00 -7.46387856E-01  7.23278012E+00
  12   12   12     O    8   --   7.44926115E+01  9.20867618E+00 -5.89330330E-02  7.20264178E+00
  13   13   13     O    8   --   7.19526630E+01  9.35160956E+00 -1.93366260E-02  7.36560423E+00
  14   14   14     O    8   --   7.42983088E+01  9.17307966E+00  3.56003052E-01  7.20337668E+00
  15   15   15     O    8   --   7.55498256E+01  9.22343656E+00 -2.10269026E-01  7.23209203E+00
  16   16   16     O    8   --   7.19482395E+01  9.34921591E+00  2.29717363E-02  7.36375411E+00
  17   17   17     O    8   --   7.43225331E+01  9.19803148E+00  1.75515981E+00  7.20077299E+00
  18   18   18     O    8   --   7.56858258E+01  9.34763568E+00 -9.06937437E-01  7.23211150E+00
  19   19   19     O    8   --   7.38730403E+01  9.36200701E+00  5.55364354E-01  7.33409717E+00
  20   20   20     O    8   --   7.58139927E+01  9.28210359E+00 -4.74938556E-01  7.23223447E+00
  21   21   21     O    8   --   7.44537172E+01  9.31707546E+00  2.80148552E+00  7.20233419E+00
  22   22   22     O    8   --   7.18083639E+01  9.36150703E+00  1.94929392E-01  7.36381086E+00
  23   23   23     O    8   --   7.42271687E+01  9.17326989E+00  5.01661793E-01  7.20034249E+00
  24   24   24     O    8   --   7.55837121E+01  9.20010357E+00 -3.50418017E-01  7.22934246E+00
  25   25   25     O    8   --   7.20501371E+01  9.34804987E+00 -9.38488238E-02  7.36555123E+00
  26   26   26     O    8   --   7.43266524E+01  9.23627587E+00 -1.04442885E+00  7.20372444E+00
  27   27   27     O    8   --   7.55985885E+01  9.21605070E+00 -4.64153590E-01  7.23258399E+00
  28   28   28     Fe   26  --   5.25602413E+01  2.48326930E+01 -3.56508433E+00  1.41310918E+01
  29   29   29     Fe   26  --   5.07786531E+01  2.30414122E+01  5.50396920E-01  1.41118234E+01
  30   30   30     Fe   26  --   5.05886111E+01  2.33440036E+01  6.26003901E-01  1.40968417E+01
  31   31   31     Fe   26  --   5.05620044E+01  2.40863748E+01  1.18403663E+00  1.40972191E+01
  32   32   32     Fe   26  --   5.23481329E+01  2.68812269E+01  5.81461317E-01  1.41222643E+01
  33   33   33     Fe   26  --   5.05683453E+01  2.39994675E+01  1.27584084E+00  1.40972974E+01
  34   34   34     Fe   26  --   5.07474342E+01  2.33048454E+01 -4.64556206E-01  1.41185718E+01
  35   35   35     Fe   26  --   5.23242636E+01  2.39127170E+01 -1.00879392E+00  1.41218427E+01
  36   36   36     Fe   26  --   5.04967811E+01  2.34264054E+01  5.15875632E-01  1.40978075E+01
  37   37   37     Ni   28  --   5.63989608E+01  2.64190160E+01  3.93222440E-01  1.66886016E+01
  38   38   38     Ni   28  --   5.64910719E+01  2.68885548E+01  7.58654412E-01  1.66889148E+01
  39   39   39     Ni   28  --   5.67829519E+01  2.82271609E+01 -1.77526824E-01  1.66996535E+01
  40   40   40     Ni   28  --   5.62777744E+01  2.58002743E+01  1.27839313E-01  1.67075292E+01
  41   41   41     Ni   28  --   5.63900643E+01  2.63927941E+01  4.97037864E-01  1.66885391E+01
  42   42   42     Ni   28  --   5.62367045E+01  2.55990294E+01 -3.06559597E-03  1.66909117E+01
  43   43   43     Ni   28  --   5.61374943E+01  3.12259759E+01  1.15760486E+00  1.67023810E+01
  44   44   44     Ni   28  --   5.64644385E+01  2.65989149E+01  3.93818905E-01  1.66890899E+01
  45   45   45     Ni   28  --   5.63445549E+01  2.59424227E+01  1.65641572E-01  1.66903304E+01
  46   46   46     Cu   29  --   9.47575331E+01  3.54617387E+01  3.16156621E+00  1.04076197E+01
  47   47   47     Cu   29  --   9.46824237E+01  2.70936017E+01 -3.89301441E+00  1.04072832E+01
  48   48   48     Cu   29  --   9.47560896E+01  2.78588961E+01 -2.40041547E+00  1.04072697E+01
  49   49   49     Cu   29  --   9.48377582E+01  2.80909139E+01  1.73089961E+01  1.04087720E+01
  50   50   50     Cu   29  --   9.47394481E+01  2.78730387E+01  1.65137979E+00  1.04068799E+01
  51   51   51     Cu   29  --   9.48786257E+01  2.72955143E+01  1.23090558E+00  1.04067218E+01
  52   52   52     Cu   29  --   9.48516345E+01  2.79220328E+01 -1.73173008E+01  1.04081874E+01
  53   53   53     Cu   29  --   9.47629346E+01  2.73179001E+01  1.71384058E+00  1.04070493E+01
  54   54   54     Cu   29  --   9.47974601E+01  2.81813202E+01  1.54766056E+00  1.04070110E+01
------------------------------------------------------------------------------------------------
  Sum                            3.82427322E+03  9.67241108E+02  4.94870811E-12  5.67000001E+02
```

The error bar is the root of the sum of the squares of the two changes in each element's mean. It covers the settings and the choice between these two functionals, and not the choice of how to divide space.

| Element | First run (e) | Lighter settings (e) | HSE06 (e) | ± |
| --- | --- | --- | --- | --- |
| Fe | +1.886 | +1.884 | +1.889 | 0.006 |
| Cu | +0.594 | +0.596 | +0.593 | 0.004 |
| Ni | +1.307 | +1.308 | +1.306 | 0.002 |
| O | -1.262 | -1.262 | -1.263 | 0.000 |

Hirshfeld's rule divides space otherwise. It shares the density at each point among the atoms in proportion to their free, neutral densities, and usually gives smaller charges. Here it was applied to the smooth valence density of the first run.

```
* Integrated atomic properties
# Integrable properties 1 to 4
# Id   cp   ncp   Name  Z   mult     Volume            Pop             Lap          electrons
  1    1    1      O    8   --   4.62474653E+01  8.36324133E+00 -2.59329566E+00  6.29413977E+00
  2    2    2      O    8   --   4.84689493E+01  8.30275485E+00 -2.11316000E+00  6.31579973E+00
  3    3    3      O    8   --   4.81189079E+01  8.28483661E+00 -2.02867439E+00  6.30587598E+00
  4    4    4      O    8   --   4.48598982E+01  8.37168815E+00 -2.62947875E+00  6.29846609E+00
  5    5    5      O    8   --   4.80579645E+01  8.29539004E+00 -2.03144873E+00  6.30656407E+00
  6    6    6      O    8   --   4.84515486E+01  8.32804554E+00 -2.11579135E+00  6.31692127E+00
  7    7    7      O    8   --   4.49212426E+01  8.28577303E+00 -2.62833871E+00  6.29870410E+00
  8    8    8      O    8   --   4.81483906E+01  8.31459177E+00 -2.02807461E+00  6.30677330E+00
  9    9    9      O    8   --   4.85607148E+01  8.30317432E+00 -2.11098378E+00  6.31725555E+00
  10   10   10     O    8   --   4.62295579E+01  8.33410764E+00 -2.59403082E+00  6.29395377E+00
  11   11   11     O    8   --   4.84722176E+01  8.29507388E+00 -2.11650988E+00  6.31582925E+00
  12   12   12     O    8   --   4.81697080E+01  8.29921531E+00 -2.02814272E+00  6.30589362E+00
  13   13   13     O    8   --   4.49361665E+01  8.32379991E+00 -2.63902942E+00  6.29907330E+00
  14   14   14     O    8   --   4.80944875E+01  8.32370408E+00 -2.03889599E+00  6.30678400E+00
  15   15   15     O    8   --   4.84635313E+01  8.31657684E+00 -2.11838490E+00  6.31697892E+00
  16   16   16     O    8   --   4.49471800E+01  8.27613273E+00 -2.62772711E+00  6.29891419E+00
  17   17   17     O    8   --   4.81689135E+01  8.32482895E+00 -2.03163650E+00  6.30690788E+00
  18   18   18     O    8   --   4.85548819E+01  8.29697449E+00 -2.11961088E+00  6.31697006E+00
  19   19   19     O    8   --   4.62474850E+01  8.34692684E+00 -2.59412635E+00  6.29406991E+00
  20   20   20     O    8   --   4.85546430E+01  8.30235420E+00 -2.11870956E+00  6.31593516E+00
  21   21   21     O    8   --   4.81700924E+01  8.28468028E+00 -2.03123117E+00  6.30592477E+00
  22   22   22     O    8   --   4.48778118E+01  8.30698050E+00 -2.62701951E+00  6.29857142E+00
  23   23   23     O    8   --   4.81225189E+01  8.29686896E+00 -2.03319921E+00  6.30677501E+00
  24   24   24     O    8   --   4.85402256E+01  8.30792753E+00 -2.10900000E+00  6.31723537E+00
  25   25   25     O    8   --   4.49826931E+01  8.28884199E+00 -2.63797757E+00  6.29914787E+00
  26   26   26     O    8   --   4.81084644E+01  8.33016725E+00 -2.03605223E+00  6.30676722E+00
  27   27   27     O    8   --   4.84941223E+01  8.30744467E+00 -2.11589387E+00  6.31693793E+00
  28   28   28     Fe   26  --   9.34952169E+01  2.59483460E+01  3.50549697E+00  1.55212757E+01
  29   29   29     Fe   26  --   9.14323866E+01  2.57359582E+01  3.52498182E+00  1.55341126E+01
  30   30   30     Fe   26  --   9.03955144E+01  2.56741004E+01  3.55018266E+00  1.55218648E+01
  31   31   31     Fe   26  --   9.02636574E+01  2.51827706E+01  3.55303974E+00  1.55230761E+01
  32   32   32     Fe   26  --   9.26165926E+01  2.59896868E+01  3.51753491E+00  1.55158230E+01
  33   33   33     Fe   26  --   9.02624825E+01  2.52005521E+01  3.55261213E+00  1.55229456E+01
  34   34   34     Fe   26  --   9.06186599E+01  2.49543655E+01  3.53749181E+00  1.55281892E+01
  35   35   35     Fe   26  --   9.25669818E+01  2.46948751E+01  3.52483890E+00  1.55159350E+01
  36   36   36     Fe   26  --   9.00438639E+01  2.61924336E+01  3.54585463E+00  1.55233983E+01
  37   37   37     Ni   28  --   8.62269384E+01  2.70491495E+01  2.56656776E+00  1.77633162E+01
  38   38   38     Ni   28  --   8.63785585E+01  2.73686181E+01  2.56653631E+00  1.77629722E+01
  39   39   39     Ni   28  --   8.69805084E+01  2.92192185E+01  2.54933249E+00  1.77560055E+01
  40   40   40     Ni   28  --   8.62752078E+01  2.75244670E+01  2.51576586E+00  1.77684066E+01
  41   41   41     Ni   28  --   8.62246355E+01  2.69832784E+01  2.56644319E+00  1.77633826E+01
  42   42   42     Ni   28  --   8.58396010E+01  2.84739340E+01  2.52421344E+00  1.77681456E+01
  43   43   43     Ni   28  --   8.63932834E+01  2.86885109E+01  2.53411336E+00  1.77678875E+01
  44   44   44     Ni   28  --   8.63347886E+01  2.72883622E+01  2.56623431E+00  1.77633355E+01
  45   45   45     Ni   28  --   8.60711651E+01  3.06406286E+01  2.51184168E+00  1.77673270E+01
  46   46   46     Cu   29  --   1.05296680E+02  2.92898479E+01  6.78652789E-01  1.07922067E+01
  47   47   47     Cu   29  --   1.05211023E+02  2.81814585E+01  6.85750959E-01  1.07926485E+01
  48   48   48     Cu   29  --   1.05275433E+02  2.79395759E+01  6.89043613E-01  1.07926909E+01
  49   49   49     Cu   29  --   1.05329838E+02  2.82323113E+01  6.85691374E-01  1.07922619E+01
  50   50   50     Cu   29  --   1.05274473E+02  2.87913229E+01  6.83600877E-01  1.07921165E+01
  51   51   51     Cu   29  --   1.05447123E+02  2.79260659E+01  6.92683328E-01  1.07915298E+01
  52   52   52     Cu   29  --   1.05389181E+02  2.82416020E+01  6.89313245E-01  1.07917332E+01
  53   53   53     Cu   29  --   1.05295186E+02  2.80474417E+01  6.90425859E-01  1.07920518E+01
  54   54   54     Cu   29  --   1.05364458E+02  2.81345698E+01  6.88179678E-01  1.07921962E+01
------------------------------------------------------------------------------------------------
  Sum                            3.82427322E+03  9.62005553E+02 -1.29980893E-09  5.67000004E+02
```

critic2 took 25.2 s, reading the grids included, with 16 threads (AMD EPYC).

| Element | Valence | Mean N | Hirshfeld charge (e) | Bader charge (e) |
| --- | --- | --- | --- | --- |
| Fe | 16 | 15.523 | +0.477 | +1.886 |
| Cu | 11 | 10.792 | +0.208 | +0.594 |
| Ni | 18 | 17.765 | +0.235 | +1.307 |
| O | 6 | 6.307 | -0.307 | -1.262 |

The nominal charges are oxidation states that were assumed with the composition, and not calculated, so they need not be this structure's. Against them the mean Bader charges are Fe +1.89 for +2 (94%), Cu +0.59 for +2 (30%), Ni +1.31 for +2 (65%) and O -1.26 for -2 (63%).

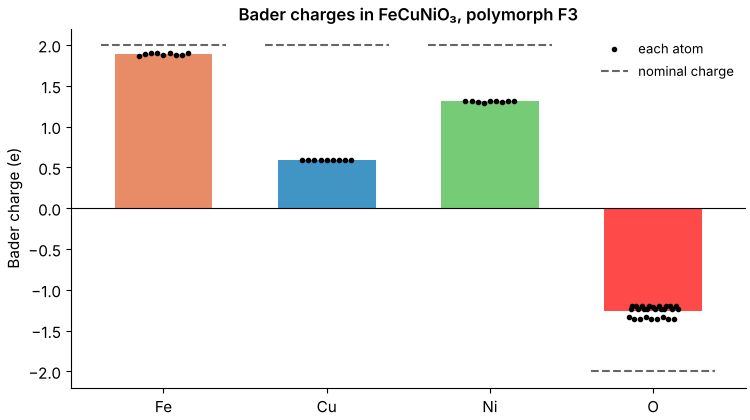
Ordering F3-126 (P1). The Bader charge of each atom (dots) and each element's mean (bars), with the assumed nominal charges (dashed).

Neighbours are pairs with no third atom in the sphere that they span, and within 1.2 times either atom's nearest distance, with each distance scaled by the two covalent radii. A contact with under a fifth of the density of the densest one between the same elements is left out, as is one whose line dips twice. Along each pair's straight line the density of all electrons was interpolated, and its least value found. That lies close to the bond critical point of an unbent bond. It is low where closed shells touch, and higher where electrons are shared. Its place divides the distance into two radii.

| Pair | Distance (Å) | In the cell | Least density (e/Å³) | First radius (Å) | Second radius (Å) |
| --- | --- | --- | --- | --- | --- |
| Cu3–O5 | 1.818 | 1 | 0.850 | 0.89 | 0.93 |
| Cu1–O8 | 1.820 | 1 | 0.844 | 0.89 | 0.93 |
| Cu2–O3 | 1.820 | 1 | 0.846 | 0.89 | 0.93 |
| Cu4–O17 | 1.820 | 1 | 0.844 | 0.89 | 0.93 |
| Cu9–O23 | 1.820 | 1 | 0.846 | 0.89 | 0.93 |
| Cu5–O12 | 1.821 | 1 | 0.844 | 0.89 | 0.93 |
| Cu8–O21 | 1.821 | 1 | 0.844 | 0.89 | 0.93 |
| Cu6–O14 | 1.823 | 1 | 0.837 | 0.89 | 0.93 |
| Cu2–O24 | 1.824 | 1 | 0.829 | 0.89 | 0.93 |
| Cu3–O9 | 1.824 | 1 | 0.829 | 0.89 | 0.93 |
| Cu7–O26 | 1.824 | 1 | 0.836 | 0.89 | 0.93 |
| Cu1–O2 | 1.827 | 1 | 0.823 | 0.90 | 0.93 |
| Cu4–O11 | 1.827 | 1 | 0.822 | 0.90 | 0.93 |
| Cu5–O6 | 1.827 | 1 | 0.821 | 0.90 | 0.93 |
| Cu8–O15 | 1.827 | 1 | 0.820 | 0.90 | 0.93 |
| Cu9–O27 | 1.828 | 1 | 0.820 | 0.90 | 0.93 |
| Cu6–O18 | 1.829 | 1 | 0.817 | 0.90 | 0.93 |
| Cu7–O20 | 1.829 | 1 | 0.817 | 0.90 | 0.93 |
| Fe1–O12 | 1.922 | 1 | 0.746 | 0.96 | 0.96 |
| Fe8–O14 | 1.922 | 1 | 0.747 | 0.96 | 0.96 |
| Fe1–O3 | 1.923 | 1 | 0.743 | 0.96 | 0.96 |
| Fe5–O26 | 1.923 | 1 | 0.746 | 0.96 | 0.96 |
| Fe8–O23 | 1.923 | 1 | 0.745 | 0.96 | 0.96 |
| Fe1–O21 | 1.924 | 1 | 0.743 | 0.94 | 0.98 |
| Fe5–O17 | 1.924 | 1 | 0.744 | 0.96 | 0.96 |
| Fe8–O5 | 1.924 | 1 | 0.744 | 0.96 | 0.96 |
| Fe5–O8 | 1.925 | 1 | 0.742 | 0.96 | 0.96 |
| Fe2–O11 | 1.961 | 1 | 0.670 | 0.96 | 1.00 |
| Fe2–O20 | 1.962 | 1 | 0.667 | 0.96 | 1.00 |
| Fe2–O2 | 1.962 | 1 | 0.668 | 0.96 | 1.00 |
| Fe4–O27 | 1.966 | 1 | 0.663 | 0.96 | 1.00 |
| Fe3–O15 | 1.967 | 1 | 0.661 | 0.96 | 1.00 |
| Fe3–O6 | 1.967 | 1 | 0.662 | 0.96 | 1.00 |
| Fe6–O18 | 1.967 | 1 | 0.662 | 0.96 | 1.00 |
| Fe9–O6 | 1.967 | 1 | 0.661 | 0.96 | 1.00 |
| Fe4–O18 | 1.968 | 1 | 0.659 | 0.96 | 1.00 |
| Fe6–O27 | 1.968 | 1 | 0.659 | 0.96 | 1.00 |
| Fe7–O11 | 1.968 | 1 | 0.657 | 0.96 | 1.00 |
| Fe7–O20 | 1.968 | 1 | 0.658 | 0.96 | 1.00 |
| Fe9–O15 | 1.968 | 1 | 0.661 | 0.96 | 1.00 |
| Fe7–O2 | 1.969 | 1 | 0.656 | 0.96 | 1.00 |
| Fe3–O24 | 1.971 | 1 | 0.655 | 0.97 | 1.01 |
| Fe9–O24 | 1.971 | 1 | 0.657 | 0.97 | 1.01 |
| Fe4–O9 | 1.972 | 1 | 0.654 | 0.97 | 1.01 |
| Fe6–O9 | 1.972 | 1 | 0.654 | 0.97 | 1.01 |
| Fe9–O22 | 2.100 | 1 | 0.474 | 1.03 | 1.07 |
| Fe3–O4 | 2.103 | 1 | 0.470 | 1.03 | 1.07 |
| Fe6–O16 | 2.103 | 1 | 0.471 | 1.03 | 1.07 |
| Fe4–O7 | 2.106 | 1 | 0.467 | 1.03 | 1.07 |
| Fe9–O13 | 2.109 | 1 | 0.464 | 1.03 | 1.08 |
| Fe4–O25 | 2.110 | 1 | 0.463 | 1.03 | 1.08 |
| Fe6–O25 | 2.110 | 1 | 0.463 | 1.03 | 1.08 |
| Fe3–O13 | 2.112 | 1 | 0.460 | 1.03 | 1.08 |
| Fe2–O10 | 2.129 | 1 | 0.449 | 1.04 | 1.09 |
| Fe2–O1 | 2.130 | 1 | 0.447 | 1.04 | 1.09 |
| Fe2–O19 | 2.130 | 1 | 0.447 | 1.04 | 1.09 |
| Fe4–O16 | 2.138 | 1 | 0.435 | 1.05 | 1.09 |
| Fe3–O22 | 2.139 | 1 | 0.434 | 1.05 | 1.09 |
| Fe7–O10 | 2.141 | 1 | 0.438 | 1.05 | 1.09 |
| Fe7–O19 | 2.141 | 1 | 0.438 | 1.05 | 1.09 |
| Fe9–O4 | 2.141 | 1 | 0.432 | 1.05 | 1.09 |
| Fe6–O7 | 2.142 | 1 | 0.430 | 1.05 | 1.09 |
| Fe7–O1 | 2.143 | 1 | 0.436 | 1.05 | 1.09 |
| Fe8–O13 | 2.183 | 1 | 0.385 | 1.07 | 1.11 |
| Fe5–O25 | 2.184 | 1 | 0.384 | 1.07 | 1.11 |
| Fe1–O19 | 2.229 | 1 | 0.351 | 1.07 | 1.16 |
| Fe1–O10 | 2.235 | 1 | 0.347 | 1.07 | 1.16 |
| Fe1–O1 | 2.235 | 1 | 0.346 | 1.07 | 1.16 |
| Fe5–O7 | 2.240 | 1 | 0.337 | 1.08 | 1.16 |
| Fe8–O4 | 2.243 | 1 | 0.335 | 1.08 | 1.17 |
| Fe8–O22 | 2.247 | 1 | 0.331 | 1.08 | 1.17 |
| Fe5–O16 | 2.249 | 1 | 0.330 | 1.08 | 1.17 |
| Ni3–O3 | 1.981 | 1 | 0.557 | 0.95 | 1.03 |
| Ni3–O21 | 1.982 | 1 | 0.556 | 0.95 | 1.03 |
| Ni3–O12 | 1.982 | 1 | 0.556 | 0.95 | 1.03 |
| Ni1–O14 | 1.983 | 1 | 0.554 | 0.95 | 1.03 |
| Ni2–O26 | 1.983 | 1 | 0.555 | 0.95 | 1.03 |
| Ni5–O5 | 1.986 | 1 | 0.550 | 0.95 | 1.03 |
| Ni5–O14 | 1.986 | 1 | 0.551 | 0.95 | 1.03 |
| Ni8–O26 | 1.986 | 1 | 0.551 | 0.95 | 1.03 |
| Ni1–O5 | 1.987 | 1 | 0.549 | 0.95 | 1.03 |
| Ni5–O23 | 1.987 | 1 | 0.549 | 0.95 | 1.03 |
| Ni8–O8 | 1.987 | 1 | 0.549 | 0.95 | 1.03 |
| Ni7–O3 | 1.988 | 1 | 0.548 | 0.95 | 1.03 |
| Ni7–O21 | 1.988 | 1 | 0.547 | 0.95 | 1.03 |
| Ni8–O17 | 1.988 | 1 | 0.548 | 0.95 | 1.03 |
| Ni2–O8 | 1.989 | 1 | 0.547 | 0.95 | 1.03 |
| Ni1–O23 | 1.990 | 1 | 0.546 | 0.96 | 1.03 |
| Ni2–O17 | 1.990 | 1 | 0.546 | 0.96 | 1.03 |
| Ni7–O12 | 1.990 | 1 | 0.545 | 0.96 | 1.03 |
| Ni4–O2 | 2.015 | 1 | 0.510 | 0.97 | 1.05 |
| Ni4–O11 | 2.017 | 1 | 0.507 | 0.97 | 1.05 |
| Ni6–O15 | 2.018 | 1 | 0.505 | 0.97 | 1.05 |
| Ni4–O20 | 2.019 | 1 | 0.503 | 0.97 | 1.05 |
| Ni6–O6 | 2.019 | 1 | 0.505 | 0.97 | 1.05 |
| Ni9–O27 | 2.020 | 1 | 0.503 | 0.97 | 1.05 |
| Ni9–O9 | 2.020 | 1 | 0.504 | 0.97 | 1.05 |
| Ni9–O18 | 2.021 | 1 | 0.502 | 0.97 | 1.05 |
| Ni6–O24 | 2.022 | 1 | 0.502 | 0.97 | 1.05 |
| Ni6–O4 | 2.105 | 1 | 0.406 | 1.01 | 1.09 |
| Ni6–O22 | 2.107 | 1 | 0.405 | 1.01 | 1.10 |
| Ni9–O7 | 2.109 | 1 | 0.403 | 1.01 | 1.10 |
| Ni9–O16 | 2.110 | 1 | 0.402 | 1.01 | 1.10 |
| Ni1–O4 | 2.136 | 1 | 0.374 | 1.03 | 1.11 |
| Ni2–O7 | 2.138 | 1 | 0.373 | 1.03 | 1.11 |
| Ni5–O22 | 2.138 | 1 | 0.373 | 1.03 | 1.11 |
| Ni8–O16 | 2.139 | 1 | 0.372 | 1.03 | 1.11 |
| Ni4–O10 | 2.141 | 1 | 0.383 | 1.01 | 1.13 |
| Ni4–O1 | 2.144 | 1 | 0.381 | 1.01 | 1.14 |
| Ni9–O25 | 2.145 | 1 | 0.370 | 1.03 | 1.12 |
| Ni6–O13 | 2.146 | 1 | 0.369 | 1.03 | 1.12 |
| Ni4–O19 | 2.149 | 1 | 0.376 | 1.01 | 1.14 |
| Ni7–O1 | 2.154 | 1 | 0.369 | 1.01 | 1.14 |
| Ni7–O19 | 2.158 | 1 | 0.365 | 1.01 | 1.14 |
| Ni7–O10 | 2.158 | 1 | 0.365 | 1.01 | 1.14 |
| Ni5–O4 | 2.166 | 1 | 0.347 | 1.04 | 1.13 |
| Ni8–O7 | 2.166 | 1 | 0.348 | 1.04 | 1.13 |
| Ni1–O22 | 2.168 | 1 | 0.346 | 1.04 | 1.13 |
| Ni2–O16 | 2.169 | 1 | 0.345 | 1.02 | 1.15 |
| Ni1–O13 | 2.178 | 1 | 0.338 | 1.02 | 1.15 |
| Ni5–O13 | 2.178 | 1 | 0.338 | 1.02 | 1.15 |
| Ni2–O25 | 2.180 | 1 | 0.336 | 1.02 | 1.16 |
| Ni8–O25 | 2.182 | 1 | 0.335 | 1.03 | 1.16 |
| Ni3–O19 | 2.201 | 1 | 0.327 | 1.03 | 1.17 |
| Ni3–O1 | 2.202 | 1 | 0.327 | 1.03 | 1.17 |
| Ni3–O10 | 2.202 | 1 | 0.326 | 1.03 | 1.17 |
| Fe7–Ni7 | 2.566 | 1 | 0.218 | 1.23 | 1.33 |
| Fe1–Fe2 | 2.793 | 1 | 0.154 | 1.40 | 1.40 |
| Ni3–Ni4 | 2.511 | 1 | 0.242 | 1.26 | 1.26 |
| Ni5–Ni6 | 3.004 | 1 | 0.126 | 1.50 | 1.50 |
| Ni1–Ni6 | 3.005 | 1 | 0.126 | 1.50 | 1.50 |
| Ni2–Ni9 | 3.011 | 1 | 0.125 | 1.51 | 1.51 |
| Ni8–Ni9 | 3.011 | 1 | 0.126 | 1.51 | 1.51 |

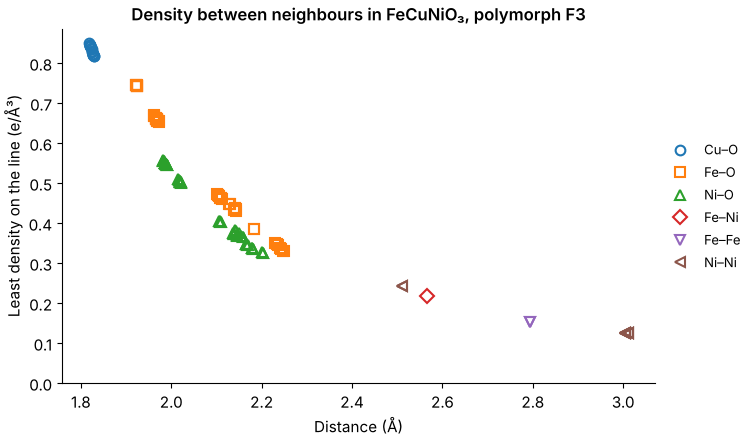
Ordering F3-126 (P1). The least electron density on the straight line between each pair of neighbours, against their distance.

This is the density in e/Å³ along the densest contact of each pair of elements, against the share of the way from the first atom to the second.

| Share | Cu–O, 1.82 Å | Fe–O, 1.92 Å | Ni–O, 1.98 Å | Fe–Ni, 2.57 Å | Fe–Fe, 2.79 Å | Ni–Ni, 2.51 Å |
| --- | --- | --- | --- | --- | --- | --- |
| 0.15 | 41.9 | 27.2 | 30.2 | 16.5 | 13.4 | 22.4 |
| 0.20 | 23.4 | 17.2 | 16 | 6.81 | 4.82 | 8.59 |
| 0.25 | 11 | 9.03 | 7.15 | 2.55 | 1.67 | 3.23 |
| 0.30 | 4.96 | 4.38 | 3.11 | 1.01 | 0.643 | 1.34 |
| 0.35 | 2.36 | 2.17 | 1.45 | 0.473 | 0.31 | 0.648 |
| 0.40 | 1.3 | 1.2 | 0.805 | 0.285 | 0.199 | 0.374 |
| 0.45 | 0.921 | 0.828 | 0.584 | 0.225 | 0.162 | 0.268 |
| 0.50 | 0.854 | 0.747 | 0.568 | 0.221 | 0.154 | 0.242 |
| 0.55 | 0.985 | 0.845 | 0.684 | 0.256 | 0.164 | 0.269 |
| 0.60 | 1.29 | 1.11 | 0.938 | 0.354 | 0.203 | 0.375 |
| 0.65 | 1.8 | 1.58 | 1.38 | 0.598 | 0.314 | 0.641 |
| 0.70 | 2.58 | 2.31 | 2.08 | 1.22 | 0.641 | 1.34 |
| 0.75 | 3.72 | 3.42 | 3.17 | 2.91 | 1.65 | 3.22 |
| 0.80 | 5.19 | 4.95 | 4.72 | 7.84 | 4.8 | 8.58 |
| 0.85 | 7.12 | 6.88 | 6.68 | 21.1 | 13.3 | 22.4 |

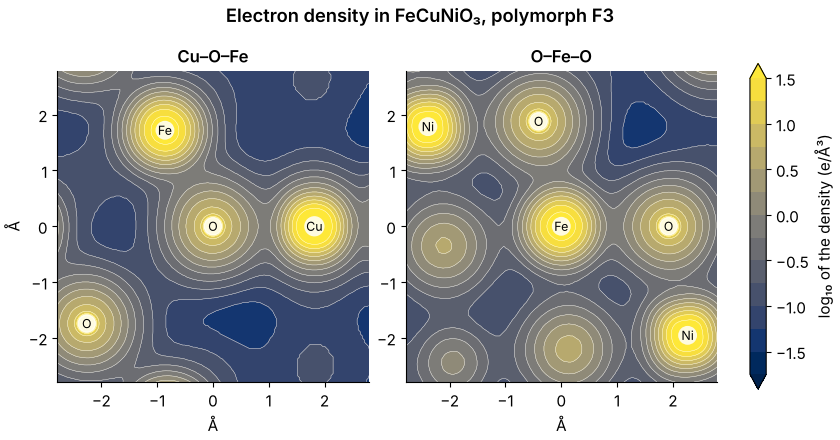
Ordering F3-126 (P1). The density of all electrons in planes through Cu–O–Fe and O–Fe–O, with contours a quarter of a decade apart. Atoms within 0.35 Å of a plane are labelled.

The electron localisation function, ELF, is near 1 where electrons pair, 0.5 in a uniform gas, and near 0 between closed shells. It was found from the smooth valence orbitals, as the mean of the two spins', on a grid of 32×32×150 points, so it is only qualitative near a nucleus, and means nothing inside the cores. These are its values along the same lines.

| Share | Cu–O | Fe–O | Ni–O | Fe–Ni | Fe–Fe | Ni–Ni |
| --- | --- | --- | --- | --- | --- | --- |
| 0.25 | 0.02 | 0.65 | 0.39 | 0.44 | 0.36 | 0.46 |
| 0.30 | 0.05 | 0.54 | 0.25 | 0.23 | 0.15 | 0.37 |
| 0.35 | 0.09 | 0.36 | 0.15 | 0.11 | 0.09 | 0.26 |
| 0.40 | 0.11 | 0.21 | 0.09 | 0.09 | 0.07 | 0.17 |
| 0.45 | 0.17 | 0.18 | 0.08 | 0.10 | 0.08 | 0.13 |
| 0.50 | 0.30 | 0.28 | 0.20 | 0.14 | 0.09 | 0.12 |
| 0.55 | 0.51 | 0.48 | 0.46 | 0.17 | 0.08 | 0.13 |
| 0.60 | 0.73 | 0.69 | 0.71 | 0.20 | 0.08 | 0.17 |
| 0.65 | 0.85 | 0.82 | 0.83 | 0.26 | 0.09 | 0.26 |
| 0.70 | 0.85 | 0.85 | 0.85 | 0.35 | 0.15 | 0.36 |
| 0.75 | 0.81 | 0.82 | 0.84 | 0.44 | 0.33 | 0.45 |

| Pair | Mean ELF where the density is least |
| --- | --- |
| Cu–O | 0.26 |
| Fe–O | 0.21 |
| Ni–O | 0.11 |
| Fe–Ni | 0.12 |
| Fe–Fe | 0.09 |
| Ni–Ni | 0.07 |

Its maxima above 0.6 that lie over 0.45 Å from every nucleus mark bonding pairs, lone pairs, or the closed outer shell of an anion or a cation. One this close to a heavy atom can lie inside its core. In a void with almost no density the function is unreliable. Those over 0.5 Å beyond the nearest atom's covalent radius aren't listed. This is the highest beside each site.

| Nearest site | ELF | Fractional position | Distance (Å) | Next nearest | Its distance (Å) |
| --- | --- | --- | --- | --- | --- |
| O12 | 0.86 | 0.875 0.438 0.393 | 0.57 | Ni7 | 1.45 |
| O3 | 0.86 | 0.094 0.656 0.393 | 0.58 | Ni7 | 1.44 |
| O17 | 0.86 | 0.875 0.438 0.053 | 0.60 | Ni2 | 1.39 |
| O23 | 0.86 | 0.656 0.781 0.727 | 0.59 | Ni5 | 1.44 |
| O26 | 0.86 | 0.750 0.000 0.053 | 0.60 | Ni8 | 1.38 |
| O5 | 0.86 | 0.438 0.219 0.720 | 0.61 | Ni5 | 1.38 |
| O21 | 0.86 | 0.625 0.875 0.393 | 0.60 | Ni7 | 1.44 |
| O8 | 0.86 | 0.188 0.781 0.060 | 0.61 | Ni8 | 1.42 |
| O2 | 0.86 | 0.250 0.781 0.220 | 0.59 | Ni4 | 1.46 |
| O27 | 0.86 | 0.688 0.781 0.887 | 0.59 | Ni9 | 1.47 |
| O9 | 0.85 | 0.469 0.219 0.887 | 0.59 | Ni9 | 1.47 |
| O14 | 0.85 | 0.969 0.094 0.727 | 0.59 | Ni1 | 1.45 |
| O11 | 0.85 | 0.031 0.219 0.220 | 0.62 | Ni4 | 1.44 |
| O15 | 0.85 | 0.375 0.000 0.553 | 0.57 | Ni6 | 1.49 |
| O24 | 0.85 | 0.125 0.781 0.553 | 0.58 | Ni6 | 1.49 |
| O20 | 0.85 | 0.469 0.031 0.220 | 0.59 | Ni4 | 1.48 |
| O6 | 0.85 | 0.906 0.219 0.560 | 0.62 | Ni6 | 1.41 |
| O18 | 0.85 | 0.938 0.000 0.893 | 0.59 | Ni9 | 1.43 |
| O1 | 0.84 | 0.562 0.562 0.320 | 0.60 | Fe1 | 1.64 |
| O19 | 0.84 | 0.969 0.000 0.320 | 0.58 | Ni3 | 1.62 |
| O10 | 0.84 | 0.312 0.344 0.320 | 0.57 | Fe1 | 1.67 |
| O22 | 0.84 | 0.875 0.906 0.653 | 0.59 | Fe8 | 1.66 |
| O7 | 0.84 | 0.750 0.250 0.987 | 0.59 | Ni8 | 1.58 |
| O25 | 0.84 | 0.000 0.750 0.987 | 0.59 | Ni8 | 1.60 |
| O4 | 0.84 | 0.344 0.688 0.653 | 0.61 | Fe8 | 1.66 |
| O16 | 0.84 | 0.344 0.094 0.987 | 0.63 | Fe5 | 1.63 |
| O13 | 0.84 | 0.094 0.406 0.660 | 0.59 | Fe8 | 1.65 |

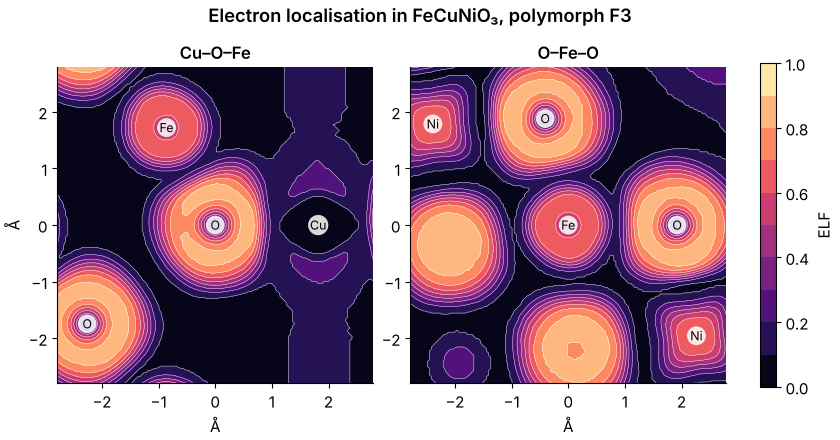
Ordering F3-126 (P1). The electron localisation function of the valence electrons in planes through Cu–O–Fe and O–Fe–O. Atoms within 0.35 Å of a plane are labelled, and values inside their cores mean nothing. Any specks or ragged edges where the density is low are numerical noise.

VASP averages an electron's electrostatic energy in the smooth density over a small sphere round each nucleus. Between atoms of one element, a lower energy tends to bind the core electrons more tightly. It isn't a core level, which also feels exchange and correlation, and the true shape of the atom's own shells inside its sphere. So calculated core levels can split by more or less. These are VASP's values in eV, with the atoms in order of atomic number.

```
 average (electrostatic) potential at core
       1-118.5324       2-118.7151       3-118.2912       4-118.7029       5-118.3026
       6-118.7276       7-118.7018       8-118.2982       9-118.6999      10-118.5423
      11-118.7140      12-118.2947      13-118.7239      14-118.3164      15-118.7265
      16-118.6924      17-118.2952      18-118.7257      19-118.5371      20-118.7113
      21-118.2905      22-118.6976      23-118.2997      24-118.7017      25-118.7307
      26-118.3142      27-118.7275      28 -92.7425      29 -93.0205      30 -93.1476
      31 -93.1442      32 -92.8225      33 -93.1455      34 -93.0702      35 -92.8193
      36 -93.1409      37 -87.7738      38 -87.7769      39 -87.7952      40 -88.0674
      41 -87.7730      42 -88.0518      43 -87.8405      44 -87.7749      45 -88.0604
      46 -58.1172      47 -58.1230      48 -58.1209      49 -58.1204      50 -58.1196
      51 -58.1130      52 -58.1132      53 -58.1174      54 -58.1207
```

| Site | Energy at the core (eV) | Below the element's mean (eV) | Madelung potential of the Bader charges (V) | Of the nominal charges (V) |
| --- | --- | --- | --- | --- |
| Fe1 | -92.743 | -0.26 | -20.61 | -28.64 |
| Fe2 | -93.020 | +0.01 | -20.23 | -30.25 |
| Fe3 | -93.148 | +0.14 | -20.52 | -30.16 |
| Fe4 | -93.144 | +0.14 | -20.45 | -30.01 |
| Fe5 | -92.823 | -0.18 | -20.72 | -28.33 |
| Fe6 | -93.145 | +0.14 | -20.45 | -30.01 |
| Fe7 | -93.070 | +0.06 | -20.03 | -29.79 |
| Fe8 | -92.819 | -0.19 | -20.78 | -28.44 |
| Fe9 | -93.141 | +0.13 | -20.51 | -30.13 |
| Cu1 | -58.117 | 0.00 | -8.78 | -13.80 |
| Cu2 | -58.123 | 0.00 | -8.86 | -14.07 |
| Cu3 | -58.121 | 0.00 | -8.85 | -13.96 |
| Cu4 | -58.120 | 0.00 | -8.77 | -13.80 |
| Cu5 | -58.120 | 0.00 | -8.85 | -14.03 |
| Cu6 | -58.113 | -0.01 | -8.81 | -13.86 |
| Cu7 | -58.113 | -0.01 | -8.75 | -13.75 |
| Cu8 | -58.117 | 0.00 | -8.85 | -14.03 |
| Cu9 | -58.121 | 0.00 | -8.82 | -13.91 |
| Ni1 | -87.774 | -0.11 | -16.17 | -28.60 |
| Ni2 | -87.777 | -0.10 | -16.11 | -28.46 |
| Ni3 | -87.795 | -0.08 | -15.92 | -28.27 |
| Ni4 | -88.067 | +0.19 | -15.14 | -29.18 |
| Ni5 | -87.773 | -0.11 | -16.17 | -28.59 |
| Ni6 | -88.052 | +0.17 | -15.55 | -29.50 |
| Ni7 | -87.841 | -0.04 | -15.86 | -28.88 |
| Ni8 | -87.775 | -0.10 | -16.11 | -28.46 |
| Ni9 | -88.060 | +0.18 | -15.49 | -29.37 |
| O1 | -118.532 | -0.02 | +16.96 | +15.78 |
| O2 | -118.715 | +0.16 | +15.31 | +23.92 |
| O3 | -118.291 | -0.26 | +13.84 | +25.01 |
| O4 | -118.703 | +0.15 | +17.52 | +16.46 |
| O5 | -118.303 | -0.25 | +13.88 | +25.18 |
| O6 | -118.728 | +0.17 | +15.26 | +23.81 |
| O7 | -118.702 | +0.15 | +17.57 | +16.57 |
| O8 | -118.298 | -0.26 | +13.92 | +25.30 |
| O9 | -118.700 | +0.14 | +15.20 | +23.79 |
| O10 | -118.542 | -0.01 | +16.98 | +15.80 |
| O11 | -118.714 | +0.16 | +15.30 | +23.91 |
| O12 | -118.295 | -0.26 | +13.85 | +25.06 |
| O13 | -118.724 | +0.17 | +17.56 | +16.39 |
| O14 | -118.316 | -0.24 | +13.94 | +25.31 |
| O15 | -118.727 | +0.17 | +15.26 | +23.82 |
| O16 | -118.692 | +0.14 | +17.54 | +16.54 |
| O17 | -118.295 | -0.26 | +13.92 | +25.29 |
| O18 | -118.726 | +0.17 | +15.28 | +23.94 |
| O19 | -118.537 | -0.02 | +16.96 | +15.78 |
| O20 | -118.711 | +0.16 | +15.30 | +23.94 |
| O21 | -118.290 | -0.27 | +13.84 | +25.04 |
| O22 | -118.698 | +0.14 | +17.50 | +16.44 |
| O23 | -118.300 | -0.26 | +13.88 | +25.18 |
| O24 | -118.702 | +0.15 | +15.16 | +23.68 |
| O25 | -118.731 | +0.17 | +17.63 | +16.51 |
| O26 | -118.314 | -0.24 | +13.97 | +25.41 |
| O27 | -118.728 | +0.17 | +15.29 | +23.93 |

The Madelung potentials are Ewald sums over point charges at the other nuclei. A higher one binds electrons more tightly, but it leaves out the atom's own charge and the shapes of its neighbours, so it need not follow small shifts. Their energy, E = ½ Σ qV, is -10.29 eV per atom with the Bader charges and -22.93 with the nominal ones.

### Means over the orderings

The weights are scaled to add to one: 0.558 and 0.442. The spread is the weighted standard deviation.

| Element | Bader charge (e) | Spread between orderings (e) | Volume (Å³) |
| --- | --- | --- | --- |
| Fe | +1.879 | 0.006 | 7.58 |
| Cu | +0.594 | 0.000 | 14.14 |
| Ni | +1.304 | 0.003 | 8.34 |
| O | -1.259 | 0.003 | 10.96 |

| Pair | Distance (Å) | Least density (e/Å³) | Orderings that have it |
| --- | --- | --- | --- |
| Cu–O | 1.824 | 0.833 | F3-1 (P1) and F3-126 (P1) |
| Fe–O | 2.057 | 0.553 | F3-1 (P1) and F3-126 (P1) |
| Ni–O | 2.073 | 0.452 | F3-1 (P1) and F3-126 (P1) |
| Fe–Ni | 2.582 | 0.211 | F3-1 (P1) and F3-126 (P1) |
| Ni–Ni | 2.963 | 0.136 | F3-1 (P1) and F3-126 (P1) |
| Fe–Fe | 2.793 | 0.154 | F3-126 (P1) |

## Thermal expansion and heat capacity of polymorph F3

The phonons here are calculated in the learned interatomic potential that was used for the structure search.

A harmonic crystal doesn't expand. A real one does because its frequencies change with strain, so that straining it can lower the phonons' free energy at the cost of some elastic energy. Two routes are taken. The first expands to first order about the static structure, which gives every direction. The second finds the least of the free energy over several volumes, which also gives the bulk modulus against temperature, but it keeps the static shape of the cell at each volume. Neither includes the change of frequency that the phonons' own amplitudes bring.

Polymorph F3 is an ensemble of orderings. The values are for ordering F3-1 (P1, 54 atoms), ordering F3-126 (P1, 54 atoms) and ordering F3-514 (P1, 54 atoms), which stand for 50%, 39% and 10% of its weight at 300 K, each for itself and for any uncalculated orderings that are assigned to it. Its values are their averages with those weights, scaled to add up to one, at every temperature, and a spread is their weighted standard deviation. Each is a periodic ordering, so disorder within a crystal isn't included.

### Ordering F3-1

The ordering (P1, 54 atoms) was taken from DFT and relaxed again in the learned potential, since phonons need a structure at rest in the forces that are used. Its volume went from 10.488 to 10.507 Å³ per atom, a change of 0.2%, and the furthest that an atom moved within the cell was 0.059 Å. The conventional cell is then a = 5.185, b = 5.185 and c = 24.428 Å, with α = 88.0°, β = 85.9° and γ = 60.0°.

The force constants come from moving each of the 54 atoms of the primitive cell by ±0.02 Å along three axes, in a supercell of 3348 atoms. On a mesh of 12×12×2 wave vectors, which avoids Γ, the frequencies reach 21.42 THz and average 10.01 THz. The lowest is 0.37 THz, so none is imaginary.

The mesh's modes are spread as follows, per atom of the crystal. Each mode is divided among the elements by their shares of its kinetic energy.

| Frequency (THz) | All | O | Fe | Ni | Cu |
| --- | --- | --- | --- | --- | --- |
| 0.00 to 0.71 | 0.0010 | 0.0002 | 0.0003 | 0.0003 | 0.0003 |
| 0.71 to 1.43 | 0.0102 | 0.0022 | 0.0026 | 0.0027 | 0.0026 |
| 1.43 to 2.14 | 0.0271 | 0.0048 | 0.0067 | 0.0064 | 0.0092 |
| 2.14 to 2.86 | 0.1858 | 0.0118 | 0.0216 | 0.0167 | 0.1358 |
| 2.86 to 3.57 | 0.1960 | 0.0112 | 0.0198 | 0.0152 | 0.1498 |
| 3.57 to 4.29 | 0.1583 | 0.0204 | 0.0591 | 0.0335 | 0.0453 |
| 4.29 to 5.00 | 0.2067 | 0.0272 | 0.0716 | 0.0708 | 0.0371 |
| 5.00 to 5.71 | 0.1788 | 0.0216 | 0.0513 | 0.0862 | 0.0198 |
| 5.71 to 6.43 | 0.1011 | 0.0132 | 0.0300 | 0.0486 | 0.0093 |
| 6.43 to 7.14 | 0.1062 | 0.0128 | 0.0398 | 0.0474 | 0.0061 |
| 7.14 to 7.86 | 0.0703 | 0.0138 | 0.0266 | 0.0270 | 0.0030 |
| 7.86 to 8.57 | 0.0805 | 0.0272 | 0.0232 | 0.0250 | 0.0051 |
| 8.57 to 9.28 | 0.1358 | 0.0377 | 0.0351 | 0.0375 | 0.0255 |
| 9.28 to 10.00 | 0.1370 | 0.0616 | 0.0347 | 0.0270 | 0.0137 |
| 10.00 to 10.71 | 0.0626 | 0.0361 | 0.0135 | 0.0101 | 0.0029 |
| 10.71 to 11.43 | 0.0941 | 0.0857 | 0.0047 | 0.0026 | 0.0012 |
| 11.43 to 12.14 | 0.1316 | 0.1193 | 0.0065 | 0.0038 | 0.0019 |
| 12.14 to 12.86 | 0.1289 | 0.1145 | 0.0069 | 0.0060 | 0.0015 |
| 12.86 to 13.57 | 0.1141 | 0.0987 | 0.0057 | 0.0089 | 0.0008 |
| 13.57 to 14.28 | 0.1114 | 0.0962 | 0.0059 | 0.0085 | 0.0007 |
| 14.28 to 15.00 | 0.0998 | 0.0879 | 0.0045 | 0.0067 | 0.0007 |
| 15.00 to 15.71 | 0.0576 | 0.0513 | 0.0049 | 0.0012 | 0.0002 |
| 15.71 to 16.43 | 0.1070 | 0.0969 | 0.0074 | 0.0022 | 0.0005 |
| 16.43 to 17.14 | 0.1220 | 0.1101 | 0.0086 | 0.0026 | 0.0007 |
| 17.14 to 17.85 | 0.0428 | 0.0391 | 0.0021 | 0.0012 | 0.0005 |
| 17.85 to 18.57 | 0.0548 | 0.0525 | 0.0018 | 0.0004 | 0.0001 |
| 18.57 to 19.28 | 0.0719 | 0.0691 | 0.0020 | 0.0005 | 0.0003 |
| 19.28 to 20.00 | 0.0913 | 0.0789 | 0.0015 | 0.0005 | 0.0104 |
| 20.00 to 20.71 | 0.0877 | 0.0747 | 0.0012 | 0.0004 | 0.0114 |
| 20.71 to 21.43 | 0.0276 | 0.0233 | 0.0004 | 0.0002 | 0.0037 |

#### Heat capacity and entropy

With x = hν/kT, a mode adds k·x²eˣ/(eˣ − 1)² to the heat capacity, k[x/(eˣ − 1) − ln(1 − e⁻ˣ)] to the entropy, and hν/2 + kT ln(1 − e⁻ˣ) to the free energy. These are averaged over the mesh, and given per atom. The mean square frequency is 130.95 THz², which corresponds to a Debye temperature of (h/k)·√(5⟨ν²⟩/3) = 709 K.

| T (K) | Free energy (meV) | Energy (meV) | Entropy (k) | Cv (k) | Cv (J/(g K)) |
| --- | --- | --- | --- | --- | --- |
| 0 | 62.11 | 62.11 | 0.0000 | 0.0000 | 0.0000 |
| 30 | 62.09 | 62.19 | 0.0400 | 0.1308 | 0.0289 |
| 40 | 62.03 | 62.36 | 0.0950 | 0.2608 | 0.0576 |
| 50 | 61.92 | 62.64 | 0.1681 | 0.3994 | 0.0881 |
| 75 | 61.32 | 63.86 | 0.3935 | 0.7283 | 0.1607 |
| 100 | 60.20 | 65.75 | 0.6440 | 1.0223 | 0.2256 |
| 125 | 58.54 | 68.25 | 0.9011 | 1.2865 | 0.2839 |
| 150 | 56.32 | 71.28 | 1.1568 | 1.5212 | 0.3357 |
| 200 | 50.27 | 78.69 | 1.6491 | 1.8998 | 0.4192 |
| 250 | 42.17 | 87.49 | 2.1040 | 2.1716 | 0.4792 |
| 300 | 32.19 | 97.29 | 2.5179 | 2.3637 | 0.5216 |
| 350 | 20.52 | 107.78 | 2.8931 | 2.5006 | 0.5518 |
| 400 | 7.31 | 118.78 | 3.2338 | 2.5999 | 0.5737 |
| 450 | −7.30 | 130.15 | 3.5445 | 2.6735 | 0.5899 |
| 500 | −23.19 | 141.79 | 3.8292 | 2.7292 | 0.6022 |
| 600 | −58.42 | 165.67 | 4.3342 | 2.8059 | 0.6191 |
| 700 | −97.70 | 190.07 | 4.7706 | 2.8546 | 0.6299 |
| 800 | −140.49 | 214.82 | 5.1540 | 2.8872 | 0.6371 |
| 900 | −186.40 | 239.80 | 5.4955 | 2.9101 | 0.6421 |
| 1000 | −235.11 | 264.96 | 5.8030 | 2.9267 | 0.6458 |

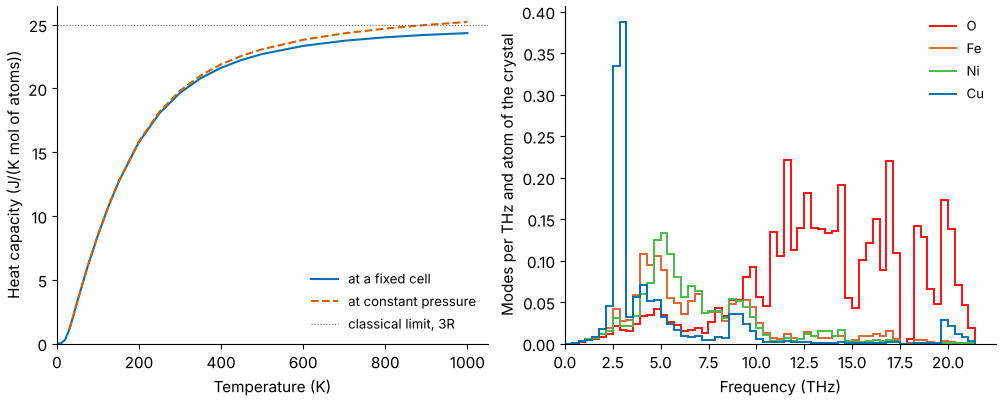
The lattice's heat capacity in ordering F3-1 (left), and the density of the phonons from which it comes, divided among the elements by their shares of each mode's kinetic energy (right).

#### Stiffness

The cell was strained by ±0.6% in each of the six Voigt directions, with shears as engineering strains, and its atoms were relaxed each time. x, y and z are the Cartesian axes in which the conventional cell's unit vectors are a = (1.000, 0.000, 0.000), b = (0.500, 0.866, 0.000), c = (0.071, 0.000, 0.997). Stresses are in GPa, and positive in tension.

| Strain | xx | yy | zz | yz | xz | xy | Energy (meV/atom) | Largest shift (Å) |
| --- | --- | --- | --- | --- | --- | --- | --- | --- |
| +xx | 1.404 | 0.653 | 0.714 | 0.000 | 0.008 | 0.002 | 0.279 | 0.009 |
| −xx | −1.452 | −0.670 | −0.747 | −0.001 | −0.002 | −0.002 | 0.286 | 0.008 |
| +yy | 0.652 | 1.403 | 0.712 | 0.000 | −0.005 | 0.000 | 0.279 | 0.008 |
| −yy | −0.670 | −1.452 | −0.746 | −0.001 | 0.002 | 0.000 | 0.284 | 0.008 |
| +zz | 0.709 | 0.708 | 2.437 | 0.001 | 0.000 | 0.001 | 0.482 | 0.005 |
| −zz | −0.752 | −0.750 | −2.501 | −0.002 | 0.000 | −0.001 | 0.491 | 0.005 |
| +yz | 0.001 | 0.001 | 0.004 | 0.161 | 0.000 | −0.004 | 0.033 | 0.011 |
| −yz | 0.000 | 0.000 | 0.001 | −0.162 | 0.000 | 0.003 | 0.034 | 0.011 |
| +xz | 0.005 | −0.003 | 0.003 | 0.000 | 0.162 | 0.000 | 0.033 | 0.011 |
| −xz | −0.004 | 0.005 | 0.002 | −0.001 | −0.161 | 0.000 | 0.033 | 0.011 |
| +xy | −0.001 | −0.003 | −0.001 | −0.004 | −0.001 | 0.385 | 0.077 | 0.007 |
| −xy | −0.006 | −0.004 | −0.004 | 0.003 | 0.000 | −0.386 | 0.077 | 0.007 |

Each column of the stiffness is the difference between two such stresses over 0.012. So C₁₁ = (1.404 − (−1.452))/0.012 = 238.1 GPa. Making the matrix symmetric and giving it the relaxed structure's symmetry changes no entry by more than 0.1 GPa.

| C (GPa) | xx | yy | zz | yz | xz | xy |
| --- | --- | --- | --- | --- | --- | --- |
| xx | 238.1 | 110.2 | 121.8 | 0.1 | 0.8 | 0.4 |
| yy | 110.2 | 237.9 | 121.5 | 0.0 | −0.6 | 0.1 |
| zz | 121.8 | 121.5 | 411.5 | 0.2 | 0.1 | 0.2 |
| yz | 0.1 | 0.0 | 0.2 | 27.0 | 0.0 | −0.6 |
| xz | 0.8 | −0.6 | 0.1 | 0.0 | 26.9 | 0.0 |
| xy | 0.4 | 0.1 | 0.2 | −0.6 | 0.0 | 64.3 |

Its least eigenvalue is 26.9 GPa, so it resists every strain. Its inverse is the compliance S, and one over the sum of S's upper left nine entries is the static bulk modulus under even pressure, 166.1 GPa.

#### Grüneisen parameters

The force constants were calculated again in each of the twelve strained cells. A mode with eigenvector e and angular frequency ω then has γᵢ = −⟨e|∂D/∂εᵢ|e⟩/(2ω²) = −∂ln ω/∂εᵢ, where D is the dynamical matrix, and its volume parameter is the mean of γ along x, y and z. The optical modes at Γ are these. Modes within 0.005 THz share their mean. No separate long-range electric term is added to the phonons, so the splitting of longitudinal from transverse optical modes is missing at Γ and rough near it.

| Mode | THz | Mostly | γ xx | γ yy | γ zz | γ volume |
| --- | --- | --- | --- | --- | --- | --- |
| 4 | 0.82 | Ni 31% | −1.42 | −1.69 | −7.24 | −3.45 |
| 5 | 0.82 | Ni 31% | −1.42 | −1.69 | −7.24 | −3.45 |
| 6 | 0.85 | Ni 32% | −2.11 | −2.04 | −8.51 | −4.22 |
| 7 | 0.86 | Ni 32% | −2.50 | −2.23 | −8.48 | −4.40 |
| 8 | 1.74 | Fe 36% | 9.05 | 0.77 | 2.62 | 4.15 |
| 9 | 1.76 | Fe 36% | 0.52 | 8.38 | 2.83 | 3.91 |
| 10 | 2.38 | Cu 42% | 1.16 | 1.45 | 2.36 | 1.66 |
| 11 | 2.39 | Cu 43% | 1.43 | 1.37 | 2.49 | 1.76 |
| 12 | 2.74 | Cu 44% | 2.44 | 0.61 | 1.36 | 1.47 |
| 13 | 2.77 | Cu 53% | 0.81 | 2.10 | 0.74 | 1.22 |
| 14 | 2.79 | Cu 69% | 1.15 | 1.19 | 0.11 | 0.82 |
| 15 | 2.81 | Cu 73% | 0.98 | 1.42 | 0.01 | 0.81 |
| 16 | 2.89 | Cu 93% | 0.99 | 0.91 | −0.59 | 0.43 |
| 17 | 2.89 | Cu 93% | 0.77 | 1.01 | −0.72 | 0.35 |
| 18 | 2.90 | Cu 93% | 0.78 | 0.63 | −0.75 | 0.22 |
| 19 | 2.91 | Cu 92% | 0.92 | 0.92 | −0.56 | 0.43 |
| 20 | 2.91 | Cu 94% | 0.92 | 0.92 | −0.56 | 0.43 |
| 21 | 2.93 | Cu 86% | 1.13 | 0.94 | −0.28 | 0.60 |
| 22 | 2.94 | Cu 95% | 0.64 | 0.88 | −0.65 | 0.29 |
| 23 | 2.94 | Cu 86% | 1.01 | 0.74 | −0.33 | 0.47 |
| 24 | 3.00 | Cu 95% | 0.88 | 1.03 | −0.44 | 0.49 |
| 25 | 3.00 | Cu 94% | 0.88 | 1.03 | −0.44 | 0.49 |
| 26 | 3.33 | Cu 30% | 1.14 | 1.05 | 1.91 | 1.37 |
| 27 | 3.37 | Cu 30% | 1.16 | 1.18 | 2.15 | 1.50 |
| 28 | 3.68 | Cu 71% | −0.47 | −0.42 | −0.42 | −0.44 |
| 29 | 3.68 | Cu 71% | −0.47 | −0.42 | −0.42 | −0.44 |
| 30 | 3.80 | Cu 56% | −0.04 | 0.62 | 0.37 | 0.32 |
| 31 | 3.83 | Cu 55% | 0.66 | −0.02 | 0.37 | 0.34 |
| 32 | 3.97 | Cu 46% | 0.62 | 0.00 | 0.55 | 0.39 |
| 33 | 4.00 | Cu 45% | 0.11 | 0.60 | 0.68 | 0.46 |
| 34 | 4.14 | Fe 55% | 1.20 | 1.39 | 0.86 | 1.15 |
| 35 | 4.41 | Ni 48% | 1.48 | 1.48 | 1.04 | 1.33 |
| 36 | 4.42 | Fe 58% | 0.41 | 0.40 | 0.14 | 0.31 |
| 37 | 4.45 | Fe 63% | 0.41 | 0.33 | 0.18 | 0.31 |
| 38 | 4.62 | Cu 44% | 1.08 | 1.13 | 0.72 | 0.98 |
| 39 | 4.70 | Cu 41% | 0.81 | 1.20 | 0.82 | 0.94 |
| 40 | 4.75 | Cu 40% | 0.66 | 0.64 | 0.56 | 0.62 |
| 41 | 4.83 | Cu 43% | 0.56 | 0.49 | 0.63 | 0.56 |
| 42 | 4.93 | Fe 36% | 1.40 | 0.79 | 1.37 | 1.18 |
| 43 | 4.95 | Cu 38% | 0.50 | 1.57 | 1.31 | 1.13 |
| 44 | 5.05 | Fe 45% | 0.98 | 1.52 | 1.61 | 1.37 |
| 45 | 5.08 | Fe 48% | 1.40 | 1.26 | 1.99 | 1.55 |
| 46 | 5.44 | Ni 67% | 1.06 | 1.04 | 0.89 | 1.00 |
| 47 | 5.45 | Ni 80% | 1.32 | 1.20 | 1.34 | 1.29 |
| 48 | 5.48 | Ni 78% | 1.47 | 1.09 | 1.42 | 1.33 |
| 49 | 5.50 | Ni 63% | 1.11 | 1.07 | 1.09 | 1.09 |
| 50 | 6.02 | Fe 39% | 2.00 | 2.35 | 1.41 | 1.92 |
| 51 | 6.05 | Ni 41% | 2.08 | 1.94 | 1.28 | 1.77 |
| 52 | 6.09 | Fe 36% | 2.60 | 1.68 | 1.73 | 2.01 |
| 53 | 6.09 | Fe 38% | 1.20 | 3.02 | 1.68 | 1.96 |
| 54 | 6.30 | Ni 47% | 1.08 | 1.11 | 1.81 | 1.33 |
| 55 | 6.42 | Fe 40% | 1.05 | 1.12 | 1.84 | 1.33 |
| 56 | 6.44 | Ni 56% | 0.64 | 0.59 | 1.49 | 0.91 |
| 57 | 6.54 | Ni 49% | 1.49 | 1.43 | 0.84 | 1.25 |
| 58 | 6.56 | Ni 51% | 1.40 | 1.32 | 0.86 | 1.19 |
| 59 | 6.58 | Fe 55% | 0.54 | 0.56 | 1.34 | 0.82 |
| 60 | 7.56 | O 53% | 3.05 | 2.28 | 3.38 | 2.90 |
| 61 | 7.65 | O 46% | 2.93 | 2.12 | 3.03 | 2.69 |
| 62 | 7.67 | Ni 65% | 1.30 | 1.68 | 1.90 | 1.63 |
| 63 | 7.77 | Ni 69% | 1.37 | 1.38 | 1.76 | 1.50 |
| 64 | 7.78 | Ni 63% | 1.33 | 1.78 | 2.04 | 1.72 |
| 65 | 7.89 | Ni 62% | 1.25 | 1.33 | 1.76 | 1.45 |
| 66 | 7.97 | Ni 42% | 2.16 | 0.81 | 1.88 | 1.62 |
| 67 | 8.03 | Ni 46% | 1.49 | 1.50 | 1.88 | 1.62 |
| 68 | 8.09 | Ni 43% | 1.16 | 1.72 | 1.91 | 1.60 |
| 69 | 8.20 | Ni 39% | 1.66 | 1.51 | 2.16 | 1.77 |
| 70 | 8.30 | Fe 41% | 1.21 | 1.19 | 1.46 | 1.28 |
| 71 | 8.33 | O 41% | 1.09 | 2.58 | 2.29 | 1.99 |
| 72 | 8.35 | Fe 52% | 1.21 | 0.87 | 1.32 | 1.13 |
| 73 | 8.45 | Fe 49% | 0.85 | 1.09 | 1.49 | 1.15 |
| 74 | 8.51 | Fe 48% | 1.18 | 1.33 | 1.72 | 1.41 |
| 75 | 8.57 | Fe 50% | 1.38 | 0.98 | 1.65 | 1.33 |
| 76 | 8.62 | Fe 51% | 1.12 | 0.77 | 1.49 | 1.13 |
| 77 | 8.74 | Cu 53% | 1.17 | 1.21 | 1.16 | 1.18 |
| 78 | 9.07 | O 42% | 1.25 | 2.21 | 2.31 | 1.92 |
| 79 | 9.10 | O 42% | 2.15 | 1.27 | 2.31 | 1.91 |
| 80 | 9.24 | Fe 39% | 1.48 | 1.44 | 1.87 | 1.60 |
| 81 | 9.27 | Fe 39% | 1.38 | 1.43 | 1.81 | 1.54 |
| 82 | 9.38 | Fe 50% | 1.25 | 1.20 | 1.57 | 1.34 |
| 83 | 9.39 | Fe 49% | 1.24 | 1.23 | 1.59 | 1.36 |
| 84 | 9.47 | O 35% | 1.36 | 2.04 | 2.13 | 1.84 |
| 85 | 9.50 | O 34% | 1.92 | 1.33 | 2.07 | 1.78 |
| 86 | 9.89 | Fe 35% | 1.12 | 1.16 | 1.18 | 1.15 |
| 87 | 10.03 | Fe 34% | 1.21 | 1.20 | 1.43 | 1.28 |
| 88 | 10.93 | O 92% | 1.64 | 1.64 | 2.47 | 1.92 |
| 89 | 10.94 | O 92% | 1.64 | 1.64 | 2.47 | 1.92 |
| 90 | 11.34 | O 93% | 2.42 | 1.64 | 2.00 | 2.02 |
| 91 | 11.35 | O 91% | 1.75 | 2.13 | 2.00 | 1.96 |
| 92 | 11.41 | O 94% | 1.39 | 1.94 | 2.41 | 1.92 |
| 93 | 11.42 | O 93% | 1.59 | 1.59 | 2.37 | 1.85 |
| 94 | 11.52 | O 94% | 1.24 | 2.53 | 2.22 | 2.00 |
| 95 | 11.55 | O 94% | 2.63 | 1.35 | 2.10 | 2.03 |
| 96 | 11.58 | O 96% | 1.71 | 2.47 | 1.67 | 1.95 |
| 97 | 11.62 | O 95% | 1.99 | 1.99 | 1.82 | 1.93 |
| 98 | 11.68 | O 94% | 2.23 | 2.23 | 1.58 | 2.01 |
| 99 | 11.79 | O 96% | 1.72 | 1.82 | 1.29 | 1.61 |
| 100 | 11.80 | O 96% | 1.95 | 1.64 | 1.31 | 1.64 |
| 101 | 11.93 | O 96% | 1.93 | 2.41 | 1.23 | 1.86 |
| 102 | 11.99 | O 93% | 1.93 | 1.28 | 1.30 | 1.50 |
| 103 | 12.01 | O 92% | 1.54 | 1.58 | 1.27 | 1.46 |
| 104 | 12.10 | O 96% | 1.78 | 2.01 | 1.15 | 1.65 |
| 105 | 12.14 | O 96% | 2.35 | 1.42 | 1.21 | 1.66 |
| 106 | 12.52 | O 83% | 1.35 | 1.32 | 2.04 | 1.57 |
| 107 | 12.54 | O 83% | 1.29 | 1.37 | 2.05 | 1.57 |
| 108 | 12.56 | O 82% | 1.29 | 1.33 | 2.03 | 1.55 |
| 109 | 12.58 | O 82% | 1.32 | 1.33 | 2.02 | 1.56 |
| 110 | 12.60 | O 83% | 1.34 | 1.34 | 2.01 | 1.56 |
| 111 | 12.62 | O 83% | 1.33 | 1.30 | 2.01 | 1.55 |
| 112 | 13.54 | O 82% | 1.24 | 1.27 | 1.83 | 1.45 |
| 113 | 13.55 | O 82% | 1.17 | 1.32 | 1.84 | 1.45 |
| 114 | 13.63 | O 81% | 1.27 | 1.17 | 1.88 | 1.44 |
| 115 | 13.65 | O 81% | 1.21 | 1.20 | 1.86 | 1.43 |
| 116 | 13.67 | O 81% | 1.24 | 1.16 | 1.85 | 1.42 |
| 117 | 13.67 | O 81% | 1.14 | 1.24 | 1.91 | 1.43 |
| 118 | 14.05 | O 86% | 1.63 | 1.57 | 1.95 | 1.71 |
| 119 | 14.53 | O 96% | 1.32 | 1.25 | 1.47 | 1.34 |
| 120 | 14.57 | O 95% | 1.30 | 1.30 | 1.44 | 1.35 |
| 121 | 14.64 | O 96% | 1.21 | 1.22 | 1.44 | 1.29 |
| 122 | 14.66 | O 94% | 1.20 | 1.32 | 1.47 | 1.33 |
| 123 | 14.70 | O 96% | 1.25 | 1.16 | 1.43 | 1.28 |
| 124 | 14.77 | O 94% | 1.27 | 1.22 | 1.46 | 1.32 |
| 125 | 14.83 | O 93% | 1.26 | 1.33 | 1.48 | 1.36 |
| 126 | 14.87 | O 92% | 1.29 | 1.32 | 1.53 | 1.38 |
| 127 | 14.95 | O 92% | 1.38 | 1.24 | 1.53 | 1.38 |
| 128 | 14.97 | O 93% | 1.26 | 1.32 | 1.54 | 1.38 |
| 129 | 15.06 | O 93% | 1.24 | 1.28 | 1.47 | 1.33 |
| 130 | 15.11 | O 94% | 1.24 | 1.25 | 1.49 | 1.33 |
| 131 | 15.37 | O 85% | 1.39 | 1.33 | 1.51 | 1.41 |
| 132 | 15.57 | O 90% | 1.20 | 1.16 | 1.46 | 1.27 |
| 133 | 15.62 | O 91% | 1.14 | 1.17 | 1.45 | 1.25 |
| 134 | 15.64 | O 91% | 1.17 | 1.26 | 1.55 | 1.32 |
| 135 | 15.70 | O 90% | 1.24 | 1.19 | 1.59 | 1.34 |
| 136 | 15.73 | O 90% | 1.24 | 1.19 | 1.57 | 1.33 |
| 137 | 15.75 | O 87% | 1.30 | 1.24 | 1.59 | 1.38 |
| 138 | 15.79 | O 89% | 1.25 | 1.20 | 1.58 | 1.35 |
| 139 | 16.76 | O 98% | 1.07 | 1.02 | 1.05 | 1.05 |
| 140 | 16.77 | O 98% | 1.04 | 1.04 | 1.06 | 1.05 |
| 141 | 16.85 | O 98% | 1.01 | 1.02 | 1.07 | 1.03 |
| 142 | 17.07 | O 95% | 1.00 | 0.91 | 1.09 | 1.00 |
| 143 | 17.08 | O 95% | 0.94 | 1.01 | 1.09 | 1.01 |
| 144 | 17.11 | O 95% | 0.93 | 0.91 | 1.07 | 0.97 |
| 145 | 18.13 | O 96% | 1.11 | 1.13 | 2.85 | 1.70 |
| 146 | 18.21 | O 96% | 1.11 | 1.11 | 2.85 | 1.69 |
| 147 | 18.27 | O 96% | 1.07 | 1.07 | 2.80 | 1.65 |
| 148 | 18.27 | O 96% | 1.08 | 1.07 | 2.82 | 1.66 |
| 149 | 18.28 | O 96% | 1.08 | 1.07 | 2.82 | 1.66 |
| 150 | 18.36 | O 96% | 1.07 | 1.04 | 2.82 | 1.64 |
| 151 | 19.64 | O 81% | 1.11 | 1.16 | 3.17 | 1.81 |
| 152 | 19.70 | O 82% | 1.12 | 1.14 | 3.16 | 1.80 |
| 153 | 19.74 | O 82% | 1.15 | 1.05 | 3.16 | 1.79 |
| 154 | 19.77 | O 82% | 1.03 | 1.11 | 3.10 | 1.75 |
| 155 | 19.80 | O 82% | 1.09 | 1.07 | 3.14 | 1.77 |
| 156 | 19.85 | O 82% | 1.07 | 1.04 | 3.10 | 1.74 |
| 157 | 20.40 | O 95% | 0.97 | 0.99 | 2.08 | 1.35 |
| 158 | 20.45 | O 95% | 0.98 | 0.98 | 2.09 | 1.35 |
| 159 | 20.49 | O 93% | 0.98 | 0.98 | 2.05 | 1.34 |
| 160 | 21.05 | O 87% | 1.06 | 1.06 | 2.45 | 1.52 |
| 161 | 21.35 | O 84% | 1.02 | 1.05 | 2.47 | 1.51 |
| 162 | 21.36 | O 84% | 0.99 | 1.00 | 2.45 | 1.48 |

Over the whole mesh, with the branches numbered by frequency at each wave vector:

| Branch | Range (THz) | Mean γ | Its standard deviation | Heat capacity at 300 K (k) | Mostly |
| --- | --- | --- | --- | --- | --- |
| 1 | 0.37 to 2.64 | 0.83 | 0.36 | 0.991 | Cu 45% |
| 2 | 0.52 to 2.67 | 0.66 | 0.32 | 0.990 | Cu 54% |
| 3 | 0.71 to 2.69 | 0.59 | 0.57 | 0.989 | Cu 55% |
| 4 | 0.82 to 2.71 | 0.22 | 0.58 | 0.988 | Cu 55% |
| 5 | 0.90 to 2.72 | 0.45 | 0.49 | 0.988 | Cu 61% |
| 6 | 1.04 to 2.74 | 0.44 | 0.88 | 0.987 | Cu 64% |
| 7 | 1.15 to 2.76 | 0.58 | 0.58 | 0.986 | Cu 66% |
| 8 | 1.75 to 2.79 | 0.91 | 0.72 | 0.985 | Cu 77% |
| 9 | 1.77 to 2.82 | 0.79 | 0.55 | 0.984 | Cu 73% |
| 10 | 2.42 to 2.84 | 0.72 | 0.30 | 0.984 | Cu 81% |
| 11 | 2.43 to 2.87 | 0.61 | 0.26 | 0.983 | Cu 81% |
| 12 | 2.52 to 2.90 | 0.56 | 0.30 | 0.983 | Cu 84% |
| 13 | 2.74 to 2.92 | 0.50 | 0.22 | 0.983 | Cu 86% |
| 14 | 2.77 to 2.93 | 0.44 | 0.18 | 0.982 | Cu 88% |
| 15 | 2.79 to 2.95 | 0.41 | 0.20 | 0.982 | Cu 88% |
| 16 | 2.82 to 2.95 | 0.33 | 0.17 | 0.982 | Cu 89% |
| 17 | 2.88 to 2.97 | 0.27 | 0.15 | 0.982 | Cu 90% |
| 18 | 2.89 to 2.98 | 0.24 | 0.15 | 0.982 | Cu 91% |
| 19 | 2.90 to 3.33 | 0.36 | 0.35 | 0.981 | Cu 83% |
| 20 | 2.91 to 3.50 | 0.60 | 0.45 | 0.979 | Cu 58% |
| 21 | 2.92 to 3.65 | 0.64 | 0.35 | 0.977 | Cu 54% |
| 22 | 2.93 to 3.76 | 0.73 | 0.28 | 0.976 | Cu 47% |
| 23 | 2.94 to 3.81 | 0.88 | 0.24 | 0.975 | Fe 34% |
| 24 | 2.95 to 3.86 | 0.78 | 0.30 | 0.973 | Cu 36% |
| 25 | 3.00 to 4.03 | 0.81 | 0.23 | 0.971 | Fe 33% |
| 26 | 3.01 to 4.09 | 0.74 | 0.29 | 0.969 | Fe 35% |
| 27 | 3.69 to 4.15 | 0.61 | 0.42 | 0.967 | Cu 36% |
| 28 | 3.70 to 4.22 | 0.74 | 0.32 | 0.966 | Fe 37% |
| 29 | 3.81 to 4.27 | 0.82 | 0.27 | 0.965 | Fe 40% |
| 30 | 3.84 to 4.32 | 0.84 | 0.20 | 0.964 | Fe 41% |
| 31 | 3.97 to 4.38 | 0.87 | 0.19 | 0.963 | Fe 41% |
| 32 | 4.00 to 4.47 | 0.83 | 0.17 | 0.961 | Fe 40% |
| 33 | 4.11 to 4.54 | 0.85 | 0.15 | 0.960 | Fe 39% |
| 34 | 4.14 to 4.58 | 0.83 | 0.18 | 0.959 | Fe 37% |
| 35 | 4.32 to 4.68 | 0.79 | 0.15 | 0.958 | Fe 35% |
| 36 | 4.40 to 4.78 | 0.72 | 0.13 | 0.956 | Fe 35% |
| 37 | 4.45 to 4.83 | 0.75 | 0.14 | 0.955 | Ni 36% |
| 38 | 4.57 to 4.88 | 0.79 | 0.15 | 0.954 | Ni 37% |
| 39 | 4.63 to 4.93 | 0.80 | 0.13 | 0.952 | Ni 39% |
| 40 | 4.69 to 5.02 | 0.81 | 0.13 | 0.951 | Ni 38% |
| 41 | 4.72 to 5.11 | 0.80 | 0.13 | 0.950 | Ni 39% |
| 42 | 4.79 to 5.16 | 0.82 | 0.11 | 0.949 | Ni 40% |
| 43 | 4.81 to 5.19 | 0.84 | 0.12 | 0.948 | Ni 39% |
| 44 | 4.85 to 5.25 | 0.90 | 0.15 | 0.947 | Ni 45% |
| 45 | 4.87 to 5.30 | 0.91 | 0.17 | 0.946 | Ni 47% |
| 46 | 4.94 to 5.41 | 0.96 | 0.19 | 0.944 | Ni 49% |
| 47 | 4.99 to 5.54 | 0.95 | 0.20 | 0.943 | Ni 50% |
| 48 | 5.03 to 5.62 | 0.97 | 0.23 | 0.941 | Ni 51% |
| 49 | 5.18 to 5.71 | 0.96 | 0.26 | 0.939 | Ni 51% |
| 50 | 5.23 to 5.88 | 0.97 | 0.30 | 0.938 | Ni 48% |
| 51 | 5.32 to 6.00 | 1.01 | 0.32 | 0.936 | Ni 50% |
| 52 | 5.43 to 6.05 | 1.02 | 0.28 | 0.934 | Ni 51% |
| 53 | 5.46 to 6.13 | 1.04 | 0.27 | 0.933 | Ni 47% |
| 54 | 5.61 to 6.18 | 1.06 | 0.22 | 0.931 | Ni 45% |
| 55 | 5.74 to 6.44 | 1.13 | 0.11 | 0.926 | Ni 51% |
| 56 | 5.85 to 6.51 | 1.20 | 0.15 | 0.924 | Ni 50% |
| 57 | 5.91 to 6.65 | 1.22 | 0.20 | 0.919 | Ni 50% |
| 58 | 6.00 to 6.76 | 1.20 | 0.21 | 0.917 | Ni 48% |
| 59 | 6.05 to 7.12 | 1.25 | 0.19 | 0.913 | Ni 44% |
| 60 | 6.26 to 7.58 | 1.29 | 0.24 | 0.910 | Ni 46% |
| 61 | 6.38 to 7.63 | 1.27 | 0.19 | 0.907 | Ni 45% |
| 62 | 6.58 to 7.65 | 1.26 | 0.20 | 0.904 | Ni 45% |
| 63 | 6.77 to 7.71 | 1.21 | 0.16 | 0.901 | Ni 43% |
| 64 | 6.89 to 7.77 | 1.24 | 0.19 | 0.898 | Ni 41% |
| 65 | 6.97 to 7.90 | 1.23 | 0.22 | 0.894 | Fe 41% |
| 66 | 7.29 to 7.95 | 1.73 | 0.40 | 0.884 | Ni 36% |
| 67 | 7.39 to 8.01 | 1.80 | 0.33 | 0.881 | Ni 35% |
| 68 | 7.53 to 8.09 | 1.81 | 0.33 | 0.877 | Fe 34% |
| 69 | 7.64 to 8.21 | 1.86 | 0.30 | 0.873 | Fe 32% |
| 70 | 7.88 to 8.40 | 1.88 | 0.30 | 0.868 | O 35% |
| 71 | 8.12 to 8.57 | 1.91 | 0.23 | 0.862 | O 36% |
| 72 | 8.34 to 8.70 | 1.85 | 0.21 | 0.857 | O 36% |
| 73 | 8.38 to 8.77 | 1.69 | 0.19 | 0.854 | Ni 28% |
| 74 | 8.47 to 8.85 | 1.70 | 0.16 | 0.851 | Ni 28% |
| 75 | 8.58 to 9.02 | 1.68 | 0.15 | 0.847 | Ni 29% |
| 76 | 8.66 to 9.20 | 1.70 | 0.15 | 0.844 | Ni 28% |
| 77 | 8.94 to 9.34 | 1.65 | 0.15 | 0.840 | Fe 27% |
| 78 | 8.99 to 9.41 | 1.67 | 0.14 | 0.838 | Fe 28% |
| 79 | 9.05 to 9.50 | 1.62 | 0.13 | 0.835 | Fe 30% |
| 80 | 9.14 to 9.55 | 1.64 | 0.14 | 0.833 | O 30% |
| 81 | 9.20 to 9.66 | 1.72 | 0.18 | 0.830 | O 43% |
| 82 | 9.28 to 9.73 | 1.76 | 0.30 | 0.827 | O 45% |
| 83 | 9.39 to 9.81 | 1.74 | 0.29 | 0.823 | O 50% |
| 84 | 9.49 to 9.91 | 1.67 | 0.29 | 0.820 | O 47% |
| 85 | 9.53 to 10.16 | 1.63 | 0.28 | 0.816 | O 47% |
| 86 | 9.64 to 10.28 | 1.66 | 0.30 | 0.813 | O 52% |
| 87 | 9.68 to 10.52 | 1.78 | 0.24 | 0.808 | O 66% |
| 88 | 9.73 to 10.94 | 1.80 | 0.23 | 0.801 | O 74% |
| 89 | 9.76 to 10.94 | 1.64 | 0.33 | 0.798 | O 60% |
| 90 | 9.81 to 11.28 | 1.59 | 0.30 | 0.794 | O 58% |
| 91 | 10.76 to 11.31 | 2.02 | 0.12 | 0.780 | O 91% |
| 92 | 10.87 to 11.40 | 2.03 | 0.14 | 0.776 | O 91% |
| 93 | 10.90 to 11.42 | 1.99 | 0.14 | 0.773 | O 91% |
| 94 | 10.97 to 11.51 | 1.98 | 0.12 | 0.769 | O 91% |
| 95 | 11.07 to 11.55 | 2.02 | 0.15 | 0.765 | O 90% |
| 96 | 11.43 to 11.61 | 2.00 | 0.07 | 0.760 | O 91% |
| 97 | 11.48 to 11.62 | 2.02 | 0.08 | 0.758 | O 91% |
| 98 | 11.53 to 11.74 | 1.98 | 0.10 | 0.755 | O 91% |
| 99 | 11.56 to 11.80 | 2.00 | 0.11 | 0.754 | O 91% |
| 100 | 11.67 to 12.27 | 1.88 | 0.10 | 0.746 | O 91% |
| 101 | 11.81 to 12.33 | 1.87 | 0.08 | 0.742 | O 90% |
| 102 | 11.84 to 12.47 | 1.83 | 0.13 | 0.739 | O 90% |
| 103 | 12.02 to 12.55 | 1.79 | 0.08 | 0.731 | O 92% |
| 104 | 12.04 to 12.59 | 1.80 | 0.07 | 0.730 | O 92% |
| 105 | 12.13 to 12.69 | 1.72 | 0.06 | 0.727 | O 91% |
| 106 | 12.48 to 12.83 | 1.71 | 0.05 | 0.718 | O 88% |
| 107 | 12.56 to 12.90 | 1.71 | 0.06 | 0.716 | O 87% |
| 108 | 12.58 to 13.00 | 1.69 | 0.07 | 0.714 | O 86% |
| 109 | 12.60 to 13.07 | 1.64 | 0.07 | 0.711 | O 87% |
| 110 | 12.62 to 13.14 | 1.65 | 0.05 | 0.709 | O 87% |
| 111 | 12.63 to 13.24 | 1.61 | 0.09 | 0.706 | O 86% |
| 112 | 12.97 to 13.61 | 1.60 | 0.08 | 0.695 | O 86% |
| 113 | 13.00 to 13.66 | 1.59 | 0.07 | 0.693 | O 86% |
| 114 | 13.04 to 13.69 | 1.58 | 0.07 | 0.691 | O 86% |
| 115 | 13.23 to 13.78 | 1.57 | 0.05 | 0.687 | O 85% |
| 116 | 13.33 to 13.86 | 1.57 | 0.05 | 0.684 | O 85% |
| 117 | 13.37 to 14.00 | 1.57 | 0.04 | 0.681 | O 85% |
| 118 | 13.64 to 14.24 | 1.46 | 0.04 | 0.671 | O 88% |
| 119 | 13.68 to 14.49 | 1.45 | 0.04 | 0.668 | O 88% |
| 120 | 13.86 to 14.54 | 1.42 | 0.02 | 0.664 | O 89% |
| 121 | 14.19 to 14.57 | 1.40 | 0.02 | 0.658 | O 87% |
| 122 | 14.21 to 14.64 | 1.40 | 0.02 | 0.656 | O 87% |
| 123 | 14.24 to 14.73 | 1.40 | 0.02 | 0.653 | O 87% |
| 124 | 14.26 to 14.77 | 1.38 | 0.02 | 0.650 | O 88% |
| 125 | 14.29 to 14.85 | 1.39 | 0.01 | 0.649 | O 88% |
| 126 | 14.31 to 14.94 | 1.40 | 0.02 | 0.647 | O 88% |
| 127 | 14.87 to 15.71 | 1.20 | 0.07 | 0.618 | O 88% |
| 128 | 14.98 to 15.75 | 1.19 | 0.07 | 0.615 | O 88% |
| 129 | 15.07 to 15.82 | 1.19 | 0.07 | 0.612 | O 88% |
| 130 | 15.13 to 16.17 | 1.16 | 0.06 | 0.602 | O 92% |
| 131 | 15.17 to 16.26 | 1.17 | 0.07 | 0.599 | O 91% |
| 132 | 15.48 to 16.34 | 1.17 | 0.07 | 0.595 | O 91% |
| 133 | 15.61 to 16.39 | 1.13 | 0.05 | 0.590 | O 92% |
| 134 | 15.64 to 16.54 | 1.14 | 0.04 | 0.587 | O 91% |
| 135 | 15.69 to 16.64 | 1.14 | 0.05 | 0.583 | O 91% |
| 136 | 15.73 to 16.79 | 1.10 | 0.07 | 0.578 | O 87% |
| 137 | 15.79 to 16.88 | 1.13 | 0.06 | 0.573 | O 88% |
| 138 | 15.94 to 16.97 | 1.13 | 0.05 | 0.570 | O 88% |
| 139 | 16.76 to 17.04 | 1.08 | 0.02 | 0.563 | O 91% |
| 140 | 16.78 to 17.11 | 1.09 | 0.02 | 0.561 | O 91% |
| 141 | 16.85 to 17.15 | 1.08 | 0.03 | 0.559 | O 91% |
| 142 | 17.07 to 17.24 | 1.11 | 0.06 | 0.554 | O 92% |
| 143 | 17.08 to 17.27 | 1.11 | 0.05 | 0.552 | O 92% |
| 144 | 17.11 to 17.33 | 1.11 | 0.05 | 0.549 | O 92% |
| 145 | 18.14 to 18.71 | 1.62 | 0.03 | 0.508 | O 95% |
| 146 | 18.21 to 18.76 | 1.60 | 0.03 | 0.506 | O 96% |
| 147 | 18.27 to 18.85 | 1.58 | 0.03 | 0.503 | O 96% |
| 148 | 18.28 to 18.98 | 1.57 | 0.04 | 0.500 | O 96% |
| 149 | 18.29 to 19.02 | 1.55 | 0.04 | 0.498 | O 96% |
| 150 | 18.37 to 19.08 | 1.53 | 0.04 | 0.497 | O 96% |
| 151 | 18.99 to 19.75 | 1.56 | 0.14 | 0.473 | O 92% |
| 152 | 19.06 to 19.80 | 1.55 | 0.13 | 0.471 | O 92% |
| 153 | 19.13 to 19.83 | 1.53 | 0.13 | 0.469 | O 92% |
| 154 | 19.78 to 20.02 | 1.73 | 0.05 | 0.458 | O 83% |
| 155 | 19.80 to 20.07 | 1.72 | 0.04 | 0.457 | O 83% |
| 156 | 19.85 to 20.14 | 1.70 | 0.04 | 0.455 | O 83% |
| 157 | 19.95 to 20.39 | 1.63 | 0.13 | 0.450 | O 86% |
| 158 | 19.99 to 20.44 | 1.60 | 0.11 | 0.449 | O 86% |
| 159 | 20.02 to 20.47 | 1.59 | 0.11 | 0.447 | O 86% |
| 160 | 20.35 to 21.08 | 1.58 | 0.02 | 0.432 | O 85% |
| 161 | 20.39 to 21.26 | 1.56 | 0.02 | 0.429 | O 84% |
| 162 | 20.44 to 21.42 | 1.54 | 0.03 | 0.426 | O 84% |

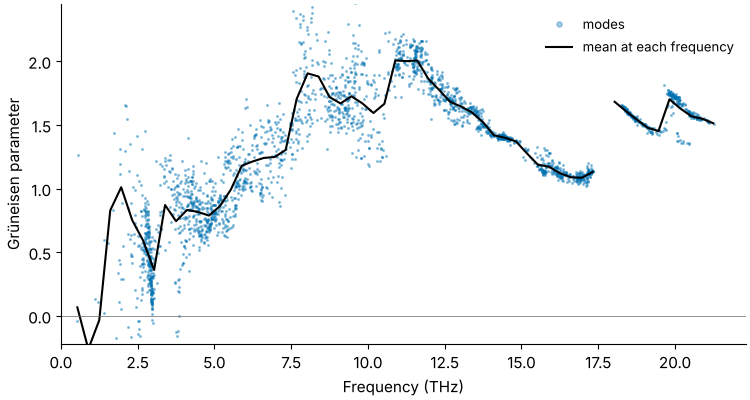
The volume Grüneisen parameters of 2,500 modes of ordering F3-1 picked at random from the mesh, of which 14 lie outside the plot. A positive one softens as the crystal swells. Modes with a negative one hold 0.8% of the heat capacity at 300 K.

#### Expansion to first order

Warming at a fixed cell builds up a thermal pressure, positive in compression, whose slope with temperature is Σ c·γᵢ/V over the modes, where c is a mode's heat capacity. Letting the cell yield turns that into α = S·Σ c·γ/V. At 300 K, Cv = 2.3637 k per atom and V = 10.507 Å³ per atom, so Cv/V = 3.1060 MPa/K.

| Direction | γ, weighted by heat capacity | Thermal pressure's slope (MPa/K) | α (10⁻⁶/K) |
| --- | --- | --- | --- |
| xx | 1.208 | 3.752 | 9.42 |
| yy | 1.217 | 3.780 | 9.66 |
| zz | 1.231 | 3.824 | 3.65 |
| yz | −0.002 | −0.005 | −0.26 |
| xz | 0.001 | 0.003 | 0.04 |
| xy | −0.007 | −0.022 | −0.42 |

The first three add up to a volume coefficient of 22.7×10⁻⁶/K, and the shears are engineering strains. The tensor's principal values are 3.7, 9.3, 9.8×10⁻⁶/K. Zero-point motion alone swells the static cell by 0.77% in volume. The heat capacity at constant pressure adds T·V·α·C·α, which is 0.0196 k per atom at 300 K.

| T (K) | γ = αBV/Cv | α along a (10⁻⁶/K) | along b | along c | α volume | Volume over the static one (%) | Cp (J/(K mol of atoms)) |
| --- | --- | --- | --- | --- | --- | --- | --- |
| 30 | 0.752 | 0.56 | 0.55 | −0.35 | 0.78 | 0.767 | 1.088 |
| 40 | 0.782 | 1.07 | 1.06 | −0.57 | 1.61 | 0.768 | 2.169 |
| 50 | 0.816 | 1.61 | 1.59 | −0.70 | 2.58 | 0.770 | 3.321 |
| 75 | 0.913 | 2.90 | 2.88 | −0.65 | 5.26 | 0.780 | 6.058 |
| 100 | 1.003 | 4.11 | 4.10 | −0.26 | 8.11 | 0.796 | 8.507 |
| 125 | 1.072 | 5.22 | 5.21 | 0.29 | 10.91 | 0.820 | 10.713 |
| 150 | 1.119 | 6.19 | 6.19 | 0.89 | 13.47 | 0.851 | 12.677 |
| 200 | 1.174 | 7.70 | 7.70 | 2.04 | 17.65 | 0.929 | 15.861 |
| 250 | 1.201 | 8.73 | 8.72 | 2.98 | 20.63 | 1.025 | 18.167 |
| 300 | 1.215 | 9.42 | 9.42 | 3.69 | 22.73 | 1.134 | 19.816 |
| 350 | 1.224 | 9.90 | 9.90 | 4.21 | 24.22 | 1.251 | 21.007 |
| 400 | 1.230 | 10.24 | 10.24 | 4.61 | 25.30 | 1.375 | 21.886 |
| 450 | 1.233 | 10.49 | 10.49 | 4.91 | 26.09 | 1.504 | 22.552 |
| 500 | 1.236 | 10.68 | 10.68 | 5.13 | 26.69 | 1.636 | 23.067 |
| 600 | 1.240 | 10.93 | 10.93 | 5.45 | 27.52 | 1.907 | 23.809 |
| 700 | 1.242 | 11.09 | 11.09 | 5.66 | 28.04 | 2.185 | 24.315 |
| 800 | 1.243 | 11.20 | 11.20 | 5.79 | 28.39 | 2.468 | 24.687 |
| 900 | 1.244 | 11.27 | 11.27 | 5.89 | 28.64 | 2.753 | 24.976 |
| 1000 | 1.244 | 11.32 | 11.33 | 5.96 | 28.82 | 3.040 | 25.211 |

Under 30 K the mesh is too coarse for the few modes that count.

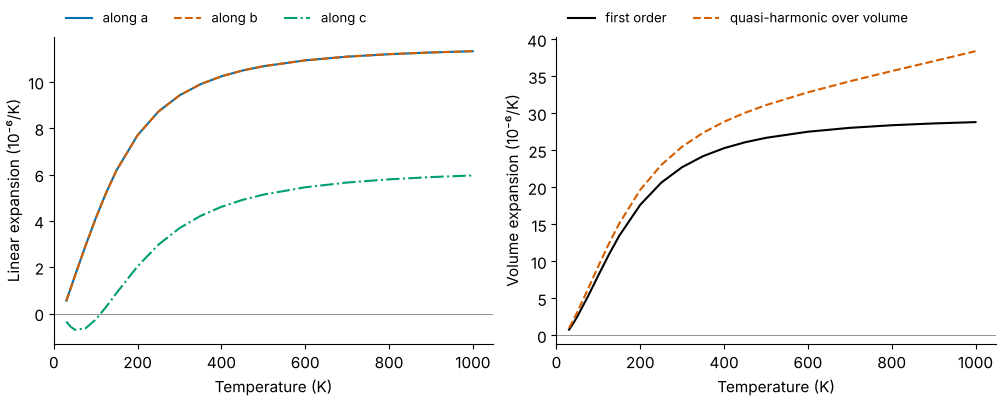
The coefficients of thermal expansion of ordering F3-1, along the conventional cell's axes to first order (left) and of its volume (right). The quasi-harmonic curve ends where its least free energy leaves the volumes in the fit, or at 1,000 K.

#### The quasi-harmonic approximation over volume

At each of these volumes the cell's shape and the atoms were relaxed in the static potential, and the phonons were calculated again. Energies are in meV per atom, the static one being measured from the static minimum.

| Change (%) | Volume (Å³/atom) | Static energy | Static pressure (GPa) | Lowest mode (THz) | Mean (THz) | Phonons' free energy at 0 K | 300 K | 600 K | 900 K | In the fit |
| --- | --- | --- | --- | --- | --- | --- | --- | --- | --- | --- |
| −3.5 | 10.139 | 7.10 | 6.390 | 0.36 | 10.497 | 65.12 | 36.57 | −51.12 | −175.89 | yes |
| −2.0 | 10.297 | 2.26 | 3.505 | 0.37 | 10.286 | 63.81 | 34.69 | −54.24 | −180.37 | yes |
| −1.0 | 10.402 | 0.55 | 1.705 | 0.37 | 10.148 | 62.95 | 33.44 | −56.34 | −183.39 | yes |
| 0.0 | 10.507 | 0.00 | 0.000 | 0.37 | 10.012 | 62.11 | 32.19 | −58.42 | −186.40 | yes |
| 1.0 | 10.612 | 0.54 | −1.618 | 0.37 | 9.879 | 61.28 | 30.97 | −60.49 | −189.39 | yes |
| 2.0 | 10.717 | 2.10 | −3.156 | 0.36 | 9.746 | 60.46 | 29.70 | −62.64 | −192.50 | yes |
| 3.5 | 10.874 | 6.29 | −5.322 | 0.36 | 9.548 | 59.23 | 27.76 | −65.97 | −197.33 | yes |
| 5.0 | 11.032 | 12.52 | −7.332 | 0.35 | 9.352 | 58.01 | 25.78 | −69.43 | −202.36 | yes |
| 7.0 | 11.242 | 23.75 | −9.697 | 0.31 | 9.107 | 56.50 | 23.18 | −73.99 | −209.02 | yes |
| 9.5 | 11.505 | 41.69 | −12.130 | 0.29 | 8.834 | 54.80 | 20.07 | −79.53 | −217.13 | yes |

The static energy is fitted by a third-order Birch–Murnaghan curve, which gives the calculated pressures within 0.14 GPa, and the phonons' free energy by a parabola, which misses it at 300 K by at most 0.076 meV per atom. Their sum F is least at the equilibrium volume. There B = V·∂²F/∂V², α = (∂s/∂V)/B with s the entropy, and Cp = Cv + T·V·B·α².

| T (K) | Volume (Å³/atom) | B (GPa) | α volume (10⁻⁶/K) | The same to first order | Cp (J/(K mol of atoms)) |
| --- | --- | --- | --- | --- | --- |
| 0 | 10.5869 | 163.6 | 0.0 | 0.0 | 0.000 |
| 50 | 10.5876 | 163.4 | 3.2 | 2.6 | 3.362 |
| 75 | 10.5886 | 163.1 | 6.2 | 5.3 | 6.132 |
| 100 | 10.5907 | 162.7 | 9.4 | 8.1 | 8.612 |
| 125 | 10.5937 | 162.2 | 12.4 | 10.9 | 10.842 |
| 150 | 10.5972 | 161.6 | 15.1 | 13.5 | 12.822 |
| 200 | 10.6067 | 160.3 | 19.7 | 17.6 | 16.023 |
| 250 | 10.6180 | 158.9 | 23.0 | 20.6 | 18.333 |
| 300 | 10.6310 | 157.4 | 25.5 | 22.7 | 19.983 |
| 350 | 10.6450 | 155.9 | 27.4 | 24.2 | 21.176 |
| 400 | 10.6600 | 154.4 | 28.9 | 25.3 | 22.060 |
| 450 | 10.6757 | 152.8 | 30.1 | 26.1 | 22.733 |
| 500 | 10.6921 | 151.2 | 31.1 | 26.7 | 23.260 |
| 600 | 10.7262 | 148.0 | 32.8 | 27.5 | 24.032 |
| 700 | 10.7624 | 144.8 | 34.3 | 28.0 | 24.582 |
| 800 | 10.8003 | 141.4 | 35.7 | 28.4 | 25.010 |
| 900 | 10.8396 | 138.1 | 37.0 | 28.6 | 25.369 |
| 1000 | 10.8806 | 134.7 | 38.4 | 28.8 | 25.689 |

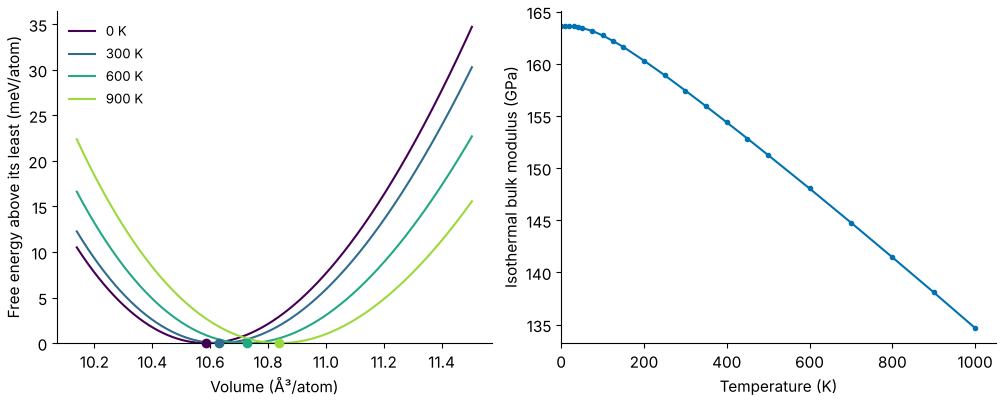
The fitted quasi-harmonic free energy of ordering F3-1 against volume, each curve measured from its own lowest value, with a dot on each minimum that lies inside the range (left). The bulk modulus is the curvature at the minimum (right).

#### Error bars

The first-order calculation was repeated with a supercell of 1620 atoms, a mesh of 8×8×2 and strains of ±1.0%. Its lowest mode is 0.51 THz. At 300 K the two runs give the following.

| Run | α along a (10⁻⁶/K) | along b | along c | α volume | γ = αBV/Cv | Static B (GPa) | Cp (J/(K mol of atoms)) | Entropy (J/(K mol of atoms)) |
| --- | --- | --- | --- | --- | --- | --- | --- | --- |
| Main | 9.42 | 9.42 | 3.69 | 22.73 | 1.22 | 166.07 | 19.82 | 20.93 |
| Repeated | 9.60 | 9.53 | 3.60 | 22.90 | 1.23 | 166.14 | 19.82 | 20.93 |

The fit over volume was repeated without an outer volume.

| Fit | B (GPa) | α volume (10⁻⁶/K) |
| --- | --- | --- |
| All volumes | 157.43 | 25.50 |
| Without the smallest | 158.57 | 25.31 |
| Without the largest | 156.61 | 25.68 |

| Value | Source | Arithmetic | Change |
| --- | --- | --- | --- |
| Volume expansion, first order (10⁻⁶/K) | supercell, mesh and strain | 22.90 − 22.73 | 0.17 |
| Volume expansion, first order (10⁻⁶/K) | the two theories | 25.50 − 22.73 | 2.77 |
| Volume expansion, quasi-harmonic over volume (10⁻⁶/K) | the two theories | 22.73 − 25.50 | −2.77 |
| Volume expansion, quasi-harmonic over volume (10⁻⁶/K) | the fit's range | 25.31 − 25.50 | −0.19 |
| Grüneisen parameter, αBV/Cv | supercell, mesh and strain | 1.23 − 1.22 | 0.01 |
| Grüneisen parameter, αBV/Cv | the two theories | 2.77 × 0.0535, which is BV/Cv in 10⁶ K | 0.15 |
| Cp (J/(K mol of atoms)) | supercell, mesh and strain | 19.82 − 19.82 | 0.00 |
| Cp (J/(K mol of atoms)) | the expansion's bar | 2 × 2.78/22.73 × 0.16, which is Cp − Cv | 0.04 |
| Vibrational entropy (J/(K mol of atoms)) | supercell, mesh and strain | 20.93 − 20.93 | 0.00 |
| Static bulk modulus (GPa) | supercell, mesh and strain | 166.14 − 166.07 | 0.07 |
| Bulk modulus, quasi-harmonic over volume (GPa) | the fit's range | 158.57 − 157.43 | 1.14 |

A value's bar is the root of the sum of the squares of its changes, and at least one in the last place that is printed.

### Ordering F3-126

The ordering (P1, 54 atoms) was taken from DFT and relaxed again in the learned potential, since phonons need a structure at rest in the forces that are used. Its volume went from 10.494 to 10.507 Å³ per atom, a change of 0.1%, and the furthest that an atom moved within the cell was 0.042 Å. The conventional cell is then a = 5.184, b = 5.184 and c = 24.439 Å, with α = 92.0°, β = 92.0° and γ = 120.0°.

The force constants come from moving each of the 54 atoms of the primitive cell by ±0.02 Å along three axes, in a supercell of 3132 atoms. On a mesh of 12×12×2 wave vectors, which avoids Γ, the frequencies reach 21.43 THz and average 10.01 THz. The lowest is 0.37 THz, so none is imaginary.

The mesh's modes are spread as follows, per atom of the crystal. Each mode is divided among the elements by their shares of its kinetic energy.

| Frequency (THz) | All | Fe | Cu | O | Ni |
| --- | --- | --- | --- | --- | --- |
| 0.00 to 0.71 | 0.0010 | 0.0003 | 0.0003 | 0.0002 | 0.0003 |
| 0.71 to 1.43 | 0.0100 | 0.0026 | 0.0025 | 0.0022 | 0.0027 |
| 1.43 to 2.14 | 0.0279 | 0.0069 | 0.0094 | 0.0049 | 0.0066 |
| 2.14 to 2.86 | 0.1825 | 0.0216 | 0.1328 | 0.0115 | 0.0164 |
| 2.86 to 3.57 | 0.1996 | 0.0204 | 0.1526 | 0.0113 | 0.0153 |
| 3.57 to 4.29 | 0.1526 | 0.0554 | 0.0439 | 0.0199 | 0.0336 |
| 4.29 to 5.00 | 0.2113 | 0.0728 | 0.0390 | 0.0275 | 0.0720 |
| 5.00 to 5.72 | 0.1790 | 0.0506 | 0.0196 | 0.0213 | 0.0875 |
| 5.72 to 6.43 | 0.1019 | 0.0309 | 0.0096 | 0.0133 | 0.0481 |
| 6.43 to 7.14 | 0.0965 | 0.0363 | 0.0055 | 0.0116 | 0.0430 |
| 7.14 to 7.86 | 0.0772 | 0.0301 | 0.0033 | 0.0141 | 0.0297 |
| 7.86 to 8.57 | 0.0835 | 0.0244 | 0.0053 | 0.0280 | 0.0258 |
| 8.57 to 9.29 | 0.1436 | 0.0344 | 0.0245 | 0.0467 | 0.0381 |
| 9.29 to 10.00 | 0.1318 | 0.0348 | 0.0140 | 0.0573 | 0.0257 |
| 10.00 to 10.72 | 0.0603 | 0.0140 | 0.0033 | 0.0328 | 0.0102 |
| 10.72 to 11.43 | 0.0898 | 0.0042 | 0.0011 | 0.0821 | 0.0024 |
| 11.43 to 12.15 | 0.1341 | 0.0068 | 0.0019 | 0.1216 | 0.0038 |
| 12.15 to 12.86 | 0.1244 | 0.0069 | 0.0014 | 0.1106 | 0.0054 |
| 12.86 to 13.57 | 0.1080 | 0.0056 | 0.0009 | 0.0940 | 0.0076 |
| 13.57 to 14.29 | 0.1179 | 0.0061 | 0.0007 | 0.1016 | 0.0095 |
| 14.29 to 15.00 | 0.1033 | 0.0048 | 0.0006 | 0.0908 | 0.0069 |
| 15.00 to 15.72 | 0.0589 | 0.0050 | 0.0003 | 0.0525 | 0.0011 |
| 15.72 to 16.43 | 0.1021 | 0.0072 | 0.0005 | 0.0922 | 0.0022 |
| 16.43 to 17.15 | 0.1238 | 0.0086 | 0.0007 | 0.1117 | 0.0028 |
| 17.15 to 17.86 | 0.0457 | 0.0023 | 0.0004 | 0.0418 | 0.0011 |
| 17.86 to 18.57 | 0.0545 | 0.0019 | 0.0001 | 0.0522 | 0.0004 |
| 18.57 to 19.29 | 0.0693 | 0.0020 | 0.0002 | 0.0667 | 0.0005 |
| 19.29 to 20.00 | 0.1004 | 0.0017 | 0.0112 | 0.0870 | 0.0005 |
| 20.00 to 20.72 | 0.0813 | 0.0011 | 0.0106 | 0.0692 | 0.0004 |
| 20.72 to 21.43 | 0.0278 | 0.0004 | 0.0038 | 0.0234 | 0.0002 |

#### Heat capacity and entropy

With x = hν/kT, a mode adds k·x²eˣ/(eˣ − 1)² to the heat capacity, k[x/(eˣ − 1) − ln(1 − e⁻ˣ)] to the entropy, and hν/2 + kT ln(1 − e⁻ˣ) to the free energy. These are averaged over the mesh, and given per atom. The mean square frequency is 131.01 THz², which corresponds to a Debye temperature of (h/k)·√(5⟨ν²⟩/3) = 709 K.

| T (K) | Free energy (meV) | Energy (meV) | Entropy (k) | Cv (k) | Cv (J/(g K)) |
| --- | --- | --- | --- | --- | --- |
| 0 | 62.12 | 62.12 | 0.0000 | 0.0000 | 0.0000 |
| 30 | 62.10 | 62.20 | 0.0400 | 0.1306 | 0.0288 |
| 40 | 62.04 | 62.37 | 0.0949 | 0.2605 | 0.0575 |
| 50 | 61.93 | 62.65 | 0.1679 | 0.3991 | 0.0881 |
| 75 | 61.33 | 63.87 | 0.3931 | 0.7280 | 0.1606 |
| 100 | 60.22 | 65.77 | 0.6436 | 1.0221 | 0.2255 |
| 125 | 58.56 | 68.26 | 0.9006 | 1.2863 | 0.2838 |
| 150 | 56.34 | 71.29 | 1.1563 | 1.5209 | 0.3356 |
| 200 | 50.29 | 78.70 | 1.6486 | 1.8995 | 0.4192 |
| 250 | 42.19 | 87.50 | 2.1034 | 2.1713 | 0.4791 |
| 300 | 32.22 | 97.29 | 2.5172 | 2.3635 | 0.5215 |
| 350 | 20.55 | 107.79 | 2.8924 | 2.5004 | 0.5517 |
| 400 | 7.34 | 118.79 | 3.2331 | 2.5998 | 0.5737 |
| 450 | −7.27 | 130.16 | 3.5438 | 2.6734 | 0.5899 |
| 500 | −23.16 | 141.80 | 3.8285 | 2.7291 | 0.6022 |
| 600 | −58.38 | 165.67 | 4.3334 | 2.8058 | 0.6191 |
| 700 | −97.65 | 190.08 | 4.7698 | 2.8545 | 0.6299 |
| 800 | −140.43 | 214.82 | 5.1533 | 2.8871 | 0.6371 |
| 900 | −186.34 | 239.81 | 5.4947 | 2.9100 | 0.6421 |
| 1000 | −235.04 | 264.96 | 5.8022 | 2.9266 | 0.6458 |

#### Stiffness

The cell was strained by ±0.6% in each of the six Voigt directions, with shears as engineering strains, and its atoms were relaxed each time. x, y and z are the Cartesian axes in which the conventional cell's unit vectors are a = (0.500, 0.866, 0.000), b = (0.500, −0.866, 0.000), c = (−0.070, 0.000, −0.998). Stresses are in GPa, and positive in tension.

| Strain | xx | yy | zz | yz | xz | xy | Energy (meV/atom) | Largest shift (Å) |
| --- | --- | --- | --- | --- | --- | --- | --- | --- |
| +xx | 1.406 | 0.650 | 0.709 | 0.000 | −0.001 | 0.000 | 0.280 | 0.008 |
| −xx | −1.454 | −0.666 | −0.740 | 0.000 | 0.003 | 0.001 | 0.286 | 0.007 |
| +yy | 0.649 | 1.415 | 0.713 | 0.001 | 0.002 | −0.001 | 0.280 | 0.007 |
| −yy | −0.665 | −1.464 | −0.744 | 0.000 | −0.003 | 0.001 | 0.288 | 0.006 |
| +zz | 0.704 | 0.708 | 2.450 | 0.001 | 0.001 | 0.000 | 0.486 | 0.005 |
| −zz | −0.746 | −0.749 | −2.513 | 0.000 | 0.000 | 0.000 | 0.494 | 0.005 |
| +yz | 0.001 | 0.001 | 0.003 | 0.160 | 0.000 | 0.002 | 0.033 | 0.012 |
| −yz | 0.001 | 0.000 | 0.002 | −0.161 | 0.000 | −0.002 | 0.033 | 0.011 |
| +xz | −0.002 | 0.003 | 0.003 | 0.000 | 0.161 | 0.000 | 0.033 | 0.012 |
| −xz | 0.003 | −0.002 | 0.002 | 0.000 | −0.161 | 0.000 | 0.033 | 0.011 |
| +xy | −0.004 | −0.004 | −0.002 | 0.002 | −0.001 | 0.385 | 0.077 | 0.006 |
| −xy | −0.003 | −0.003 | −0.002 | −0.002 | 0.000 | −0.385 | 0.077 | 0.007 |

Each column of the stiffness is the difference between two such stresses over 0.012. So C₁₁ = (1.406 − (−1.454))/0.012 = 238.4 GPa. Making the matrix symmetric and giving it the relaxed structure's symmetry changes no entry by more than 0.1 GPa.

| C (GPa) | xx | yy | zz | yz | xz | xy |
| --- | --- | --- | --- | --- | --- | --- |
| xx | 238.4 | 109.6 | 120.8 | 0.0 | −0.3 | −0.1 |
| yy | 109.6 | 239.9 | 121.4 | 0.1 | 0.4 | −0.1 |
| zz | 120.8 | 121.4 | 413.6 | 0.1 | 0.1 | 0.0 |
| yz | 0.0 | 0.1 | 0.1 | 26.8 | 0.0 | 0.4 |
| xz | −0.3 | 0.4 | 0.1 | 0.0 | 26.8 | 0.0 |
| xy | −0.1 | −0.1 | 0.0 | 0.4 | 0.0 | 64.2 |

Its least eigenvalue is 26.7 GPa, so it resists every strain. Its inverse is the compliance S, and one over the sum of S's upper left nine entries is the static bulk modulus under even pressure, 166.2 GPa.

#### Grüneisen parameters

The force constants were calculated again in each of the twelve strained cells. A mode with eigenvector e and angular frequency ω then has γᵢ = −⟨e|∂D/∂εᵢ|e⟩/(2ω²) = −∂ln ω/∂εᵢ, where D is the dynamical matrix, and its volume parameter is the mean of γ along x, y and z. The optical modes at Γ are these. Modes within 0.005 THz share their mean. No separate long-range electric term is added to the phonons, so the splitting of longitudinal from transverse optical modes is missing at Γ and rough near it.

| Mode | THz | Mostly | γ xx | γ yy | γ zz | γ volume |
| --- | --- | --- | --- | --- | --- | --- |
| 4 | 0.82 | Ni 31% | −1.39 | −1.42 | −7.50 | −3.44 |
| 5 | 0.82 | Ni 31% | −1.39 | −1.42 | −7.50 | −3.44 |
| 6 | 0.85 | Ni 32% | −2.27 | −2.38 | −8.75 | −4.47 |
| 7 | 0.86 | Ni 32% | −2.27 | −2.38 | −8.75 | −4.47 |
| 8 | 1.67 | Fe 36% | 7.70 | 2.41 | 1.69 | 3.94 |
| 9 | 1.68 | Fe 36% | 1.97 | 7.36 | 1.57 | 3.63 |
| 10 | 2.38 | Cu 42% | 0.43 | 2.34 | 2.42 | 1.73 |
| 11 | 2.39 | Cu 42% | 2.42 | 0.34 | 2.48 | 1.75 |
| 12 | 2.73 | Cu 44% | 0.74 | 2.14 | 1.11 | 1.33 |
| 13 | 2.75 | Cu 50% | 2.06 | 0.63 | 0.84 | 1.18 |
| 14 | 2.78 | Cu 57% | 1.50 | 1.11 | 0.74 | 1.12 |
| 15 | 2.84 | Cu 85% | 1.35 | 1.32 | −0.22 | 0.82 |
| 16 | 2.88 | Cu 95% | 0.99 | 1.24 | −0.60 | 0.54 |
| 17 | 2.90 | Cu 95% | 1.08 | 0.91 | −0.66 | 0.44 |
| 18 | 2.91 | Cu 95% | 1.08 | 0.91 | −0.66 | 0.44 |
| 19 | 2.91 | Cu 94% | 1.08 | 0.91 | −0.66 | 0.44 |
| 20 | 2.93 | Cu 88% | 0.65 | 1.09 | −0.49 | 0.42 |
| 21 | 2.93 | Cu 95% | 0.75 | 1.16 | −0.54 | 0.46 |
| 22 | 2.95 | Cu 82% | 1.16 | 0.77 | −0.16 | 0.59 |
| 23 | 2.96 | Cu 90% | 0.58 | 0.86 | −0.50 | 0.31 |
| 24 | 3.00 | Cu 96% | 1.01 | 1.02 | −0.51 | 0.51 |
| 25 | 3.01 | Cu 95% | 1.01 | 0.92 | −0.49 | 0.48 |
| 26 | 3.33 | Cu 30% | 1.08 | 1.09 | 1.93 | 1.37 |
| 27 | 3.39 | Cu 30% | 1.14 | 1.15 | 2.11 | 1.47 |
| 28 | 3.68 | Cu 71% | −0.43 | −0.46 | −0.46 | −0.45 |
| 29 | 3.69 | Cu 71% | −0.43 | −0.46 | −0.46 | −0.45 |
| 30 | 3.83 | Cu 55% | 0.00 | 0.37 | 0.28 | 0.22 |
| 31 | 3.85 | Cu 54% | 0.45 | 0.08 | 0.38 | 0.30 |
| 32 | 3.95 | Fe 45% | 0.73 | 0.42 | 0.52 | 0.56 |
| 33 | 3.98 | Fe 38% | 0.31 | 0.72 | 0.66 | 0.57 |
| 34 | 4.02 | Fe 43% | 0.82 | 0.70 | 0.73 | 0.75 |
| 35 | 4.40 | Fe 51% | 0.62 | 0.51 | 0.26 | 0.46 |
| 36 | 4.45 | Fe 59% | 0.39 | 0.41 | 0.13 | 0.31 |
| 37 | 4.54 | Ni 66% | 1.52 | 1.47 | 0.91 | 1.30 |
| 38 | 4.59 | Cu 46% | 1.25 | 1.17 | 0.83 | 1.08 |
| 39 | 4.67 | Cu 37% | 0.87 | 1.08 | 0.88 | 0.94 |
| 40 | 4.77 | Cu 41% | 0.68 | 0.70 | 0.55 | 0.64 |
| 41 | 4.85 | Cu 46% | 0.63 | 0.34 | 0.58 | 0.52 |
| 42 | 4.89 | Fe 41% | 1.21 | 0.72 | 1.06 | 1.00 |
| 43 | 4.92 | Fe 40% | 1.31 | 0.73 | 1.26 | 1.10 |
| 44 | 5.07 | Fe 48% | 0.98 | 1.87 | 2.02 | 1.62 |
| 45 | 5.11 | Fe 45% | 2.01 | 0.55 | 1.82 | 1.46 |
| 46 | 5.41 | Ni 79% | 1.10 | 1.03 | 0.94 | 1.03 |
| 47 | 5.46 | Ni 78% | 1.08 | 1.25 | 1.16 | 1.16 |
| 48 | 5.49 | Ni 70% | 0.88 | 1.25 | 1.10 | 1.08 |
| 49 | 5.55 | Ni 68% | 0.99 | 1.35 | 1.34 | 1.23 |
| 50 | 6.07 | Fe 37% | 2.81 | 1.62 | 1.62 | 2.02 |
| 51 | 6.07 | Fe 38% | 2.68 | 1.74 | 1.81 | 2.07 |
| 52 | 6.13 | Ni 48% | 1.95 | 2.38 | 1.01 | 1.78 |
| 53 | 6.15 | Ni 46% | 2.28 | 1.96 | 1.17 | 1.80 |
| 54 | 6.34 | Fe 36% | 0.99 | 1.03 | 1.78 | 1.27 |
| 55 | 6.38 | Fe 40% | 1.03 | 1.01 | 1.84 | 1.29 |
| 56 | 6.53 | Ni 44% | 1.20 | 1.40 | 1.07 | 1.22 |
| 57 | 6.55 | Fe 43% | 1.19 | 1.17 | 1.17 | 1.17 |
| 58 | 6.56 | Fe 44% | 1.14 | 1.15 | 1.20 | 1.16 |
| 59 | 6.85 | Ni 61% | 0.69 | 0.70 | 1.88 | 1.09 |
| 60 | 7.55 | Ni 41% | 2.06 | 2.40 | 2.76 | 2.41 |
| 61 | 7.58 | Ni 51% | 1.59 | 2.26 | 2.36 | 2.07 |
| 62 | 7.65 | O 43% | 1.77 | 2.77 | 2.92 | 2.49 |
| 63 | 7.70 | Ni 55% | 1.87 | 1.63 | 2.24 | 1.91 |
| 64 | 7.80 | Ni 66% | 1.30 | 1.51 | 1.74 | 1.52 |
| 65 | 7.87 | Ni 63% | 1.46 | 1.48 | 1.87 | 1.60 |
| 66 | 7.92 | Ni 38% | 1.35 | 1.73 | 1.90 | 1.66 |
| 67 | 8.01 | Ni 39% | 1.66 | 1.44 | 1.98 | 1.69 |
| 68 | 8.14 | Ni 41% | 1.38 | 1.82 | 2.17 | 1.79 |
| 69 | 8.18 | O 40% | 2.26 | 1.14 | 2.27 | 1.89 |
| 70 | 8.28 | Ni 37% | 1.19 | 1.31 | 1.57 | 1.35 |
| 71 | 8.30 | Fe 36% | 1.70 | 1.22 | 1.87 | 1.60 |
| 72 | 8.38 | Fe 48% | 1.50 | 1.23 | 1.68 | 1.47 |
| 73 | 8.43 | Fe 54% | 0.78 | 1.21 | 1.37 | 1.12 |
| 74 | 8.53 | Fe 44% | 1.17 | 1.36 | 1.78 | 1.44 |
| 75 | 8.59 | Fe 45% | 1.45 | 1.17 | 1.83 | 1.48 |
| 76 | 8.66 | Fe 49% | 0.97 | 1.42 | 1.72 | 1.37 |
| 77 | 8.74 | Cu 53% | 1.22 | 1.19 | 1.15 | 1.19 |
| 78 | 8.82 | O 56% | 1.70 | 2.20 | 2.49 | 2.13 |
| 79 | 8.83 | O 55% | 2.36 | 1.49 | 2.45 | 2.10 |
| 80 | 9.24 | Fe 40% | 1.47 | 1.44 | 1.76 | 1.56 |
| 81 | 9.26 | Fe 38% | 1.40 | 1.47 | 1.79 | 1.55 |
| 82 | 9.34 | Fe 42% | 1.36 | 1.45 | 1.76 | 1.52 |
| 83 | 9.36 | Fe 46% | 1.29 | 1.36 | 1.67 | 1.44 |
| 84 | 9.38 | Fe 47% | 1.32 | 1.26 | 1.63 | 1.40 |
| 85 | 9.40 | Fe 51% | 1.16 | 1.21 | 1.49 | 1.29 |
| 86 | 9.89 | Fe 35% | 1.20 | 1.13 | 1.20 | 1.18 |
| 87 | 10.10 | Fe 35% | 1.19 | 1.19 | 1.48 | 1.28 |
| 88 | 10.89 | O 92% | 1.57 | 1.60 | 2.53 | 1.90 |
| 89 | 10.90 | O 92% | 1.58 | 1.58 | 2.54 | 1.90 |
| 90 | 11.31 | O 92% | 1.98 | 2.27 | 1.86 | 2.04 |
| 91 | 11.34 | O 92% | 1.87 | 2.12 | 2.02 | 2.00 |
| 92 | 11.38 | O 93% | 1.96 | 2.22 | 1.80 | 1.99 |
| 93 | 11.42 | O 94% | 1.83 | 1.52 | 2.33 | 1.89 |
| 94 | 11.43 | O 94% | 1.72 | 1.54 | 2.45 | 1.90 |
| 95 | 11.54 | O 94% | 1.80 | 1.94 | 2.25 | 1.99 |
| 96 | 11.56 | O 94% | 2.83 | 0.98 | 2.22 | 2.01 |
| 97 | 11.59 | O 95% | 2.78 | 1.34 | 1.64 | 1.92 |
| 98 | 11.62 | O 95% | 1.64 | 2.70 | 1.80 | 2.05 |
| 99 | 11.78 | O 96% | 1.85 | 1.69 | 1.25 | 1.59 |
| 100 | 11.82 | O 96% | 1.63 | 1.95 | 1.25 | 1.61 |
| 101 | 12.09 | O 95% | 1.51 | 1.95 | 1.15 | 1.54 |
| 102 | 12.10 | O 96% | 1.49 | 2.18 | 1.17 | 1.62 |
| 103 | 12.11 | O 94% | 1.48 | 1.83 | 1.19 | 1.50 |
| 104 | 12.15 | O 95% | 1.37 | 2.09 | 1.19 | 1.55 |
| 105 | 12.29 | O 97% | 2.19 | 2.04 | 1.11 | 1.78 |
| 106 | 12.53 | O 82% | 1.34 | 1.31 | 2.06 | 1.57 |
| 107 | 12.54 | O 82% | 1.39 | 1.22 | 2.03 | 1.55 |
| 108 | 12.55 | O 82% | 1.28 | 1.37 | 2.07 | 1.57 |
| 109 | 12.57 | O 82% | 1.33 | 1.27 | 2.03 | 1.54 |
| 110 | 12.60 | O 83% | 1.34 | 1.35 | 2.08 | 1.59 |
| 111 | 12.63 | O 82% | 1.30 | 1.32 | 2.11 | 1.58 |
| 112 | 13.57 | O 82% | 1.28 | 1.17 | 1.83 | 1.43 |
| 113 | 13.58 | O 82% | 1.24 | 1.18 | 1.86 | 1.43 |
| 114 | 13.64 | O 82% | 1.24 | 1.16 | 1.88 | 1.43 |
| 115 | 13.65 | O 81% | 1.19 | 1.24 | 1.86 | 1.43 |
| 116 | 13.67 | O 82% | 1.21 | 1.20 | 1.86 | 1.42 |
| 117 | 13.68 | O 82% | 1.12 | 1.22 | 1.92 | 1.42 |
| 118 | 14.13 | O 85% | 1.57 | 1.63 | 1.96 | 1.72 |
| 119 | 14.38 | O 96% | 1.33 | 1.29 | 1.42 | 1.35 |
| 120 | 14.62 | O 94% | 1.31 | 1.23 | 1.50 | 1.35 |
| 121 | 14.67 | O 95% | 1.24 | 1.22 | 1.46 | 1.31 |
| 122 | 14.69 | O 96% | 1.28 | 1.15 | 1.47 | 1.30 |
| 123 | 14.71 | O 96% | 1.07 | 1.33 | 1.47 | 1.29 |
| 124 | 14.88 | O 91% | 1.31 | 1.30 | 1.51 | 1.38 |
| 125 | 14.90 | O 92% | 1.33 | 1.28 | 1.52 | 1.38 |
| 126 | 14.94 | O 92% | 1.32 | 1.26 | 1.57 | 1.38 |
| 127 | 14.96 | O 92% | 1.28 | 1.32 | 1.54 | 1.38 |
| 128 | 15.01 | O 95% | 1.24 | 1.15 | 1.42 | 1.27 |
| 129 | 15.06 | O 94% | 1.16 | 1.30 | 1.50 | 1.32 |
| 130 | 15.12 | O 94% | 1.27 | 1.20 | 1.49 | 1.32 |
| 131 | 15.40 | O 85% | 1.30 | 1.31 | 1.48 | 1.36 |
| 132 | 15.62 | O 90% | 1.18 | 1.24 | 1.52 | 1.32 |
| 133 | 15.66 | O 90% | 1.17 | 1.25 | 1.55 | 1.32 |
| 134 | 15.68 | O 90% | 1.16 | 1.22 | 1.52 | 1.30 |
| 135 | 15.71 | O 91% | 1.19 | 1.18 | 1.57 | 1.31 |
| 136 | 15.72 | O 90% | 1.21 | 1.19 | 1.57 | 1.33 |
| 137 | 15.73 | O 89% | 1.19 | 1.21 | 1.58 | 1.33 |
| 138 | 15.78 | O 87% | 1.28 | 1.23 | 1.57 | 1.36 |
| 139 | 16.53 | O 97% | 1.06 | 1.04 | 1.03 | 1.04 |
| 140 | 16.75 | O 98% | 1.03 | 1.05 | 1.05 | 1.04 |
| 141 | 16.77 | O 98% | 1.04 | 1.08 | 1.06 | 1.06 |
| 142 | 17.08 | O 95% | 0.95 | 1.00 | 1.09 | 1.01 |
| 143 | 17.09 | O 95% | 0.94 | 0.99 | 1.10 | 1.01 |
| 144 | 17.26 | O 96% | 0.94 | 0.95 | 1.11 | 1.00 |
| 145 | 18.14 | O 96% | 1.13 | 1.12 | 2.85 | 1.70 |
| 146 | 18.15 | O 96% | 1.13 | 1.12 | 2.85 | 1.70 |
| 147 | 18.21 | O 96% | 1.10 | 1.11 | 2.84 | 1.69 |
| 148 | 18.28 | O 96% | 1.05 | 1.06 | 2.82 | 1.64 |
| 149 | 18.35 | O 96% | 1.03 | 1.07 | 2.81 | 1.63 |
| 150 | 18.39 | O 96% | 1.00 | 1.05 | 2.80 | 1.62 |
| 151 | 19.61 | O 82% | 1.20 | 1.10 | 3.20 | 1.83 |
| 152 | 19.64 | O 81% | 1.18 | 1.10 | 3.19 | 1.82 |
| 153 | 19.69 | O 82% | 1.12 | 1.13 | 3.17 | 1.81 |
| 154 | 19.79 | O 82% | 1.09 | 1.07 | 3.16 | 1.77 |
| 155 | 19.84 | O 82% | 1.02 | 1.10 | 3.13 | 1.75 |
| 156 | 19.88 | O 82% | 0.99 | 1.07 | 3.11 | 1.73 |
| 157 | 20.40 | O 95% | 0.98 | 0.99 | 2.06 | 1.34 |
| 158 | 20.46 | O 96% | 0.98 | 0.96 | 2.07 | 1.34 |
| 159 | 20.51 | O 93% | 0.96 | 0.97 | 2.07 | 1.34 |
| 160 | 21.05 | O 87% | 1.07 | 1.07 | 2.49 | 1.54 |
| 161 | 21.35 | O 84% | 1.00 | 1.05 | 2.48 | 1.51 |
| 162 | 21.38 | O 84% | 0.95 | 1.01 | 2.48 | 1.48 |

Over the whole mesh, with the branches numbered by frequency at each wave vector:

| Branch | Range (THz) | Mean γ | Its standard deviation | Heat capacity at 300 K (k) | Mostly |
| --- | --- | --- | --- | --- | --- |
| 1 | 0.37 to 2.65 | 0.71 | 0.30 | 0.991 | Cu 45% |
| 2 | 0.52 to 2.67 | 0.68 | 0.27 | 0.990 | Cu 55% |
| 3 | 0.70 to 2.69 | 0.53 | 0.53 | 0.989 | Cu 54% |
| 4 | 0.83 to 2.72 | 0.24 | 0.53 | 0.988 | Cu 55% |
| 5 | 0.90 to 2.73 | 0.40 | 0.47 | 0.988 | Cu 61% |
| 6 | 1.04 to 2.74 | 0.46 | 0.75 | 0.987 | Cu 62% |
| 7 | 1.15 to 2.77 | 0.58 | 0.56 | 0.986 | Cu 67% |
| 8 | 1.67 to 2.79 | 0.93 | 0.60 | 0.985 | Cu 76% |
| 9 | 1.71 to 2.83 | 0.80 | 0.49 | 0.984 | Cu 73% |
| 10 | 2.41 to 2.85 | 0.73 | 0.31 | 0.984 | Cu 80% |
| 11 | 2.42 to 2.89 | 0.62 | 0.28 | 0.983 | Cu 81% |
| 12 | 2.53 to 2.90 | 0.62 | 0.30 | 0.983 | Cu 84% |
| 13 | 2.73 to 2.93 | 0.53 | 0.21 | 0.983 | Cu 87% |
| 14 | 2.76 to 2.94 | 0.50 | 0.24 | 0.982 | Cu 88% |
| 15 | 2.79 to 2.95 | 0.44 | 0.22 | 0.982 | Cu 87% |
| 16 | 2.83 to 2.96 | 0.36 | 0.20 | 0.982 | Cu 90% |
| 17 | 2.88 to 2.97 | 0.32 | 0.18 | 0.982 | Cu 91% |
| 18 | 2.90 to 2.98 | 0.28 | 0.17 | 0.982 | Cu 92% |
| 19 | 2.90 to 3.35 | 0.38 | 0.32 | 0.981 | Cu 83% |
| 20 | 2.91 to 3.53 | 0.59 | 0.41 | 0.979 | Cu 57% |
| 21 | 2.92 to 3.64 | 0.62 | 0.29 | 0.977 | Cu 53% |
| 22 | 2.94 to 3.75 | 0.70 | 0.22 | 0.976 | Cu 47% |
| 23 | 2.96 to 3.82 | 0.86 | 0.22 | 0.974 | Fe 34% |
| 24 | 2.97 to 3.92 | 0.76 | 0.27 | 0.973 | Cu 35% |
| 25 | 3.00 to 3.99 | 0.79 | 0.21 | 0.971 | Fe 34% |
| 26 | 3.01 to 4.11 | 0.72 | 0.34 | 0.969 | Fe 33% |
| 27 | 3.70 to 4.15 | 0.58 | 0.44 | 0.967 | Cu 36% |
| 28 | 3.71 to 4.21 | 0.73 | 0.32 | 0.966 | Fe 37% |
| 29 | 3.83 to 4.29 | 0.72 | 0.24 | 0.965 | Fe 39% |
| 30 | 3.85 to 4.36 | 0.80 | 0.17 | 0.963 | Fe 41% |
| 31 | 3.96 to 4.39 | 0.82 | 0.19 | 0.962 | Fe 39% |
| 32 | 3.99 to 4.45 | 0.81 | 0.18 | 0.961 | Fe 38% |
| 33 | 4.02 to 4.52 | 0.79 | 0.14 | 0.960 | Fe 37% |
| 34 | 4.13 to 4.58 | 0.84 | 0.17 | 0.959 | Fe 36% |
| 35 | 4.34 to 4.67 | 0.80 | 0.13 | 0.958 | Fe 34% |
| 36 | 4.39 to 4.77 | 0.80 | 0.15 | 0.956 | Fe 36% |
| 37 | 4.43 to 4.82 | 0.83 | 0.15 | 0.955 | Ni 36% |
| 38 | 4.50 to 4.90 | 0.80 | 0.14 | 0.954 | Ni 36% |
| 39 | 4.58 to 4.95 | 0.83 | 0.18 | 0.953 | Ni 38% |
| 40 | 4.63 to 5.01 | 0.81 | 0.13 | 0.951 | Ni 38% |
| 41 | 4.73 to 5.09 | 0.81 | 0.11 | 0.950 | Ni 40% |
| 42 | 4.76 to 5.13 | 0.84 | 0.12 | 0.949 | Ni 41% |
| 43 | 4.81 to 5.20 | 0.86 | 0.12 | 0.948 | Ni 42% |
| 44 | 4.85 to 5.23 | 0.91 | 0.16 | 0.947 | Ni 45% |
| 45 | 4.90 to 5.28 | 0.92 | 0.19 | 0.946 | Ni 47% |
| 46 | 4.94 to 5.39 | 0.94 | 0.17 | 0.944 | Ni 49% |
| 47 | 4.99 to 5.53 | 0.95 | 0.19 | 0.943 | Ni 52% |
| 48 | 5.04 to 5.65 | 0.98 | 0.20 | 0.941 | Ni 51% |
| 49 | 5.17 to 5.73 | 0.98 | 0.25 | 0.940 | Ni 50% |
| 50 | 5.26 to 5.88 | 1.02 | 0.26 | 0.938 | Ni 49% |
| 51 | 5.31 to 6.06 | 1.04 | 0.31 | 0.936 | Ni 50% |
| 52 | 5.40 to 6.10 | 1.05 | 0.29 | 0.934 | Ni 51% |
| 53 | 5.47 to 6.11 | 1.07 | 0.27 | 0.933 | Ni 47% |
| 54 | 5.62 to 6.20 | 1.07 | 0.20 | 0.931 | Ni 45% |
| 55 | 5.76 to 6.47 | 1.14 | 0.09 | 0.926 | Ni 50% |
| 56 | 5.85 to 6.52 | 1.22 | 0.14 | 0.924 | Ni 48% |
| 57 | 5.88 to 6.63 | 1.26 | 0.17 | 0.919 | Ni 46% |
| 58 | 5.98 to 6.80 | 1.28 | 0.18 | 0.916 | Ni 49% |
| 59 | 6.05 to 7.14 | 1.26 | 0.18 | 0.913 | Ni 43% |
| 60 | 6.26 to 7.51 | 1.29 | 0.21 | 0.910 | Ni 46% |
| 61 | 6.37 to 7.53 | 1.30 | 0.21 | 0.906 | Ni 45% |
| 62 | 6.58 to 7.66 | 1.28 | 0.18 | 0.903 | Ni 44% |
| 63 | 6.84 to 7.70 | 1.29 | 0.19 | 0.900 | Ni 44% |
| 64 | 6.96 to 7.74 | 1.33 | 0.15 | 0.896 | Ni 43% |
| 65 | 7.09 to 7.84 | 1.25 | 0.19 | 0.893 | Ni 41% |
| 66 | 7.30 to 7.94 | 1.76 | 0.39 | 0.883 | Fe 38% |
| 67 | 7.47 to 8.03 | 1.79 | 0.34 | 0.880 | Fe 36% |
| 68 | 7.56 to 8.12 | 1.82 | 0.33 | 0.876 | Fe 34% |
| 69 | 7.64 to 8.27 | 1.81 | 0.27 | 0.873 | Fe 33% |
| 70 | 7.91 to 8.38 | 1.85 | 0.28 | 0.868 | O 33% |
| 71 | 8.14 to 8.59 | 1.92 | 0.24 | 0.862 | O 36% |
| 72 | 8.31 to 8.72 | 1.89 | 0.20 | 0.857 | O 36% |
| 73 | 8.42 to 8.78 | 1.76 | 0.20 | 0.853 | O 29% |
| 74 | 8.49 to 8.85 | 1.74 | 0.18 | 0.851 | O 29% |
| 75 | 8.59 to 9.00 | 1.80 | 0.17 | 0.848 | O 32% |
| 76 | 8.65 to 9.08 | 1.78 | 0.19 | 0.845 | O 31% |
| 77 | 8.82 to 9.20 | 1.77 | 0.14 | 0.842 | O 32% |
| 78 | 8.89 to 9.37 | 1.70 | 0.17 | 0.839 | O 30% |
| 79 | 9.04 to 9.47 | 1.68 | 0.16 | 0.836 | O 28% |
| 80 | 9.13 to 9.54 | 1.66 | 0.15 | 0.834 | Fe 29% |
| 81 | 9.21 to 9.63 | 1.69 | 0.22 | 0.831 | O 36% |
| 82 | 9.26 to 9.70 | 1.72 | 0.24 | 0.828 | O 43% |
| 83 | 9.32 to 9.81 | 1.80 | 0.29 | 0.826 | O 49% |
| 84 | 9.40 to 9.92 | 1.66 | 0.26 | 0.822 | O 49% |
| 85 | 9.45 to 10.08 | 1.70 | 0.28 | 0.818 | O 56% |
| 86 | 9.56 to 10.21 | 1.63 | 0.30 | 0.815 | O 50% |
| 87 | 9.62 to 10.27 | 1.67 | 0.23 | 0.811 | O 55% |
| 88 | 9.65 to 10.89 | 1.76 | 0.26 | 0.803 | O 69% |
| 89 | 9.69 to 10.90 | 1.62 | 0.32 | 0.799 | O 59% |
| 90 | 9.81 to 11.25 | 1.59 | 0.33 | 0.795 | O 54% |
| 91 | 10.83 to 11.28 | 2.02 | 0.07 | 0.779 | O 92% |
| 92 | 10.89 to 11.33 | 2.04 | 0.10 | 0.777 | O 90% |
| 93 | 10.93 to 11.41 | 1.99 | 0.14 | 0.773 | O 91% |
| 94 | 10.98 to 11.53 | 1.95 | 0.11 | 0.769 | O 92% |
| 95 | 11.20 to 11.55 | 1.95 | 0.20 | 0.764 | O 91% |
| 96 | 11.44 to 11.60 | 1.99 | 0.07 | 0.759 | O 91% |
| 97 | 11.49 to 11.63 | 2.03 | 0.08 | 0.758 | O 91% |
| 98 | 11.53 to 11.74 | 2.00 | 0.10 | 0.755 | O 91% |
| 99 | 11.57 to 11.83 | 1.99 | 0.15 | 0.753 | O 91% |
| 100 | 11.67 to 12.29 | 1.90 | 0.12 | 0.746 | O 90% |
| 101 | 11.81 to 12.33 | 1.84 | 0.09 | 0.742 | O 90% |
| 102 | 11.85 to 12.41 | 1.83 | 0.14 | 0.739 | O 89% |
| 103 | 12.03 to 12.57 | 1.80 | 0.09 | 0.731 | O 92% |
| 104 | 12.06 to 12.61 | 1.81 | 0.09 | 0.729 | O 92% |
| 105 | 12.17 to 12.69 | 1.67 | 0.05 | 0.725 | O 92% |
| 106 | 12.55 to 12.84 | 1.70 | 0.06 | 0.717 | O 88% |
| 107 | 12.56 to 12.93 | 1.69 | 0.07 | 0.715 | O 87% |
| 108 | 12.58 to 13.00 | 1.69 | 0.04 | 0.713 | O 86% |
| 109 | 12.60 to 13.07 | 1.64 | 0.07 | 0.711 | O 87% |
| 110 | 12.62 to 13.17 | 1.65 | 0.05 | 0.709 | O 87% |
| 111 | 12.66 to 13.24 | 1.60 | 0.07 | 0.705 | O 87% |
| 112 | 12.95 to 13.63 | 1.59 | 0.07 | 0.694 | O 86% |
| 113 | 12.98 to 13.66 | 1.59 | 0.07 | 0.692 | O 86% |
| 114 | 13.06 to 13.69 | 1.56 | 0.07 | 0.690 | O 87% |
| 115 | 13.35 to 13.79 | 1.55 | 0.05 | 0.685 | O 85% |
| 116 | 13.40 to 13.88 | 1.55 | 0.04 | 0.682 | O 85% |
| 117 | 13.51 to 13.99 | 1.53 | 0.03 | 0.679 | O 85% |
| 118 | 13.57 to 14.31 | 1.47 | 0.05 | 0.671 | O 88% |
| 119 | 13.64 to 14.40 | 1.46 | 0.04 | 0.668 | O 88% |
| 120 | 13.69 to 14.54 | 1.45 | 0.03 | 0.666 | O 89% |
| 121 | 14.20 to 14.61 | 1.40 | 0.02 | 0.657 | O 87% |
| 122 | 14.22 to 14.66 | 1.40 | 0.02 | 0.655 | O 87% |
| 123 | 14.26 to 14.75 | 1.40 | 0.02 | 0.653 | O 87% |
| 124 | 14.29 to 14.87 | 1.38 | 0.01 | 0.649 | O 88% |
| 125 | 14.30 to 14.92 | 1.38 | 0.01 | 0.648 | O 88% |
| 126 | 14.33 to 14.94 | 1.38 | 0.01 | 0.646 | O 88% |
| 127 | 14.90 to 15.71 | 1.21 | 0.07 | 0.618 | O 88% |
| 128 | 15.03 to 15.78 | 1.19 | 0.07 | 0.614 | O 88% |
| 129 | 15.07 to 15.83 | 1.19 | 0.06 | 0.611 | O 88% |
| 130 | 15.12 to 16.16 | 1.18 | 0.06 | 0.602 | O 91% |
| 131 | 15.20 to 16.27 | 1.18 | 0.07 | 0.599 | O 91% |
| 132 | 15.43 to 16.35 | 1.19 | 0.07 | 0.596 | O 91% |
| 133 | 15.66 to 16.50 | 1.15 | 0.04 | 0.588 | O 91% |
| 134 | 15.68 to 16.59 | 1.14 | 0.05 | 0.585 | O 91% |
| 135 | 15.71 to 16.66 | 1.13 | 0.05 | 0.582 | O 91% |
| 136 | 15.74 to 16.71 | 1.11 | 0.06 | 0.579 | O 89% |
| 137 | 15.76 to 16.86 | 1.14 | 0.05 | 0.574 | O 88% |
| 138 | 15.94 to 16.98 | 1.13 | 0.05 | 0.570 | O 88% |
| 139 | 16.54 to 17.06 | 1.10 | 0.02 | 0.565 | O 91% |
| 140 | 16.75 to 17.10 | 1.09 | 0.02 | 0.561 | O 91% |
| 141 | 16.77 to 17.17 | 1.10 | 0.03 | 0.559 | O 91% |
| 142 | 17.09 to 17.20 | 1.10 | 0.04 | 0.553 | O 91% |
| 143 | 17.10 to 17.26 | 1.11 | 0.05 | 0.551 | O 92% |
| 144 | 17.22 to 17.34 | 1.12 | 0.05 | 0.548 | O 92% |
| 145 | 18.14 to 18.67 | 1.63 | 0.03 | 0.509 | O 95% |
| 146 | 18.16 to 18.75 | 1.61 | 0.03 | 0.506 | O 96% |
| 147 | 18.22 to 18.82 | 1.59 | 0.04 | 0.503 | O 96% |
| 148 | 18.29 to 18.98 | 1.57 | 0.04 | 0.500 | O 96% |
| 149 | 18.36 to 19.02 | 1.54 | 0.04 | 0.497 | O 96% |
| 150 | 18.40 to 19.05 | 1.53 | 0.04 | 0.496 | O 96% |
| 151 | 19.04 to 19.72 | 1.57 | 0.16 | 0.472 | O 92% |
| 152 | 19.11 to 19.77 | 1.55 | 0.16 | 0.471 | O 92% |
| 153 | 19.21 to 19.81 | 1.54 | 0.15 | 0.469 | O 92% |
| 154 | 19.76 to 19.96 | 1.73 | 0.07 | 0.459 | O 84% |
| 155 | 19.82 to 20.03 | 1.71 | 0.07 | 0.457 | O 84% |
| 156 | 19.87 to 20.08 | 1.69 | 0.07 | 0.456 | O 84% |
| 157 | 19.96 to 20.39 | 1.64 | 0.13 | 0.451 | O 86% |
| 158 | 19.99 to 20.45 | 1.61 | 0.12 | 0.449 | O 86% |
| 159 | 20.04 to 20.49 | 1.59 | 0.11 | 0.447 | O 86% |
| 160 | 20.37 to 21.08 | 1.59 | 0.02 | 0.432 | O 85% |
| 161 | 20.39 to 21.26 | 1.56 | 0.02 | 0.428 | O 84% |
| 162 | 20.51 to 21.43 | 1.53 | 0.02 | 0.425 | O 84% |

#### Expansion to first order

Warming at a fixed cell builds up a thermal pressure, positive in compression, whose slope with temperature is Σ c·γᵢ/V over the modes, where c is a mode's heat capacity. Letting the cell yield turns that into α = S·Σ c·γ/V. At 300 K, Cv = 2.3635 k per atom and V = 10.507 Å³ per atom, so Cv/V = 3.1057 MPa/K.

| Direction | γ, weighted by heat capacity | Thermal pressure's slope (MPa/K) | α (10⁻⁶/K) |
| --- | --- | --- | --- |
| xx | 1.229 | 3.815 | 9.85 |
| yy | 1.217 | 3.781 | 9.45 |
| zz | 1.229 | 3.818 | 3.58 |
| yz | 0.001 | 0.004 | 0.11 |
| xz | −0.002 | −0.005 | −0.21 |
| xy | 0.001 | 0.004 | 0.09 |

The first three add up to a volume coefficient of 22.9×10⁻⁶/K, and the shears are engineering strains. The tensor's principal values are 3.6, 9.4, 9.9×10⁻⁶/K. Zero-point motion alone swells the static cell by 0.77% in volume. The heat capacity at constant pressure adds T·V·α·C·α, which is 0.0199 k per atom at 300 K.

| T (K) | γ = αBV/Cv | α along a (10⁻⁶/K) | along b | along c | α volume | Volume over the static one (%) | Cp (J/(K mol of atoms)) |
| --- | --- | --- | --- | --- | --- | --- | --- |
| 30 | 0.758 | 0.57 | 0.56 | −0.36 | 0.78 | 0.769 | 1.086 |
| 40 | 0.791 | 1.10 | 1.08 | −0.59 | 1.63 | 0.770 | 2.166 |
| 50 | 0.825 | 1.65 | 1.62 | −0.74 | 2.60 | 0.772 | 3.319 |
| 75 | 0.924 | 2.99 | 2.93 | −0.72 | 5.32 | 0.782 | 6.056 |
| 100 | 1.015 | 4.23 | 4.16 | −0.34 | 8.20 | 0.799 | 8.506 |
| 125 | 1.083 | 5.36 | 5.29 | 0.20 | 11.01 | 0.823 | 10.712 |
| 150 | 1.130 | 6.34 | 6.27 | 0.80 | 13.59 | 0.854 | 12.676 |
| 200 | 1.184 | 7.86 | 7.78 | 1.95 | 17.78 | 0.933 | 15.860 |
| 250 | 1.210 | 8.89 | 8.81 | 2.89 | 20.77 | 1.030 | 18.167 |
| 300 | 1.224 | 9.59 | 9.51 | 3.60 | 22.88 | 1.139 | 19.816 |
| 350 | 1.232 | 10.07 | 9.99 | 4.13 | 24.37 | 1.257 | 21.008 |
| 400 | 1.238 | 10.41 | 10.33 | 4.52 | 25.45 | 1.382 | 21.888 |
| 450 | 1.241 | 10.66 | 10.58 | 4.82 | 26.24 | 1.511 | 22.554 |
| 500 | 1.244 | 10.85 | 10.77 | 5.05 | 26.84 | 1.644 | 23.071 |
| 600 | 1.247 | 11.10 | 11.02 | 5.37 | 27.67 | 1.917 | 23.813 |
| 700 | 1.249 | 11.26 | 11.18 | 5.57 | 28.20 | 2.196 | 24.321 |
| 800 | 1.250 | 11.37 | 11.29 | 5.71 | 28.55 | 2.480 | 24.693 |
| 900 | 1.251 | 11.44 | 11.37 | 5.81 | 28.79 | 2.767 | 24.983 |
| 1000 | 1.252 | 11.50 | 11.42 | 5.88 | 28.97 | 3.056 | 25.220 |

Under 30 K the mesh is too coarse for the few modes that count.

#### The quasi-harmonic approximation over volume

At each of these volumes the cell's shape and the atoms were relaxed in the static potential, and the phonons were calculated again. Energies are in meV per atom, the static one being measured from the static minimum.

| Change (%) | Volume (Å³/atom) | Static energy | Static pressure (GPa) | Lowest mode (THz) | Mean (THz) | Phonons' free energy at 0 K | 300 K | 600 K | 900 K | In the fit |
| --- | --- | --- | --- | --- | --- | --- | --- | --- | --- | --- |
| −3.5 | 10.139 | 7.10 | 6.378 | 0.37 | 10.500 | 65.13 | 36.60 | −51.07 | −175.82 | yes |
| −2.0 | 10.297 | 2.26 | 3.501 | 0.37 | 10.289 | 63.83 | 34.72 | −54.19 | −180.30 | yes |
| −1.0 | 10.402 | 0.55 | 1.705 | 0.37 | 10.150 | 62.97 | 33.47 | −56.28 | −183.32 | yes |
| 0.0 | 10.507 | 0.00 | 0.000 | 0.37 | 10.014 | 62.12 | 32.22 | −58.38 | −186.34 | yes |
| 1.0 | 10.612 | 0.54 | −1.620 | 0.36 | 9.880 | 61.29 | 30.98 | −60.46 | −189.35 | yes |
| 2.0 | 10.717 | 2.11 | −3.160 | 0.37 | 9.747 | 60.47 | 29.73 | −62.60 | −192.44 | yes |
| 3.5 | 10.874 | 6.29 | −5.324 | 0.36 | 9.550 | 59.24 | 27.80 | −65.91 | −197.24 | yes |
| 5.0 | 11.032 | 12.53 | −7.330 | 0.35 | 9.354 | 58.03 | 25.82 | −69.34 | −202.23 | yes |
| 7.0 | 11.242 | 23.77 | −9.754 | 0.28 | 9.100 | 56.45 | 23.12 | −74.08 | −209.15 | yes |
| 9.5 | 11.505 | 41.71 | −12.102 | 0.26 | 8.840 | 54.84 | 20.17 | −79.35 | −216.86 | no |

Modes that are imaginary or under 0.1 THz are left out of the sums, and take their entropy with them. So the fit uses the longest run of volumes round the static one in which a real lowest mode keeps a third of its frequency, the share that is left out changes by under 0.05%, the cell relaxed, and the results lie on smooth curves.

The static energy is fitted by a third-order Birch–Murnaghan curve, which gives the calculated pressures within 0.02 GPa, and the phonons' free energy by a parabola, which misses it at 300 K by at most 0.032 meV per atom. Their sum F is least at the equilibrium volume. There B = V·∂²F/∂V², α = (∂s/∂V)/B with s the entropy, and Cp = Cv + T·V·B·α².

| T (K) | Volume (Å³/atom) | B (GPa) | α volume (10⁻⁶/K) | The same to first order | Cp (J/(K mol of atoms)) |
| --- | --- | --- | --- | --- | --- |
| 0 | 10.5888 | 162.3 | 0.0 | 0.0 | 0.000 |
| 50 | 10.5894 | 162.1 | 3.2 | 2.6 | 3.359 |
| 75 | 10.5905 | 161.9 | 6.2 | 5.3 | 6.128 |
| 100 | 10.5927 | 161.5 | 9.4 | 8.2 | 8.607 |
| 125 | 10.5954 | 161.0 | 12.5 | 11.0 | 10.837 |
| 150 | 10.5990 | 160.4 | 15.3 | 13.6 | 12.817 |
| 200 | 10.6084 | 159.1 | 19.8 | 17.8 | 16.018 |
| 250 | 10.6200 | 157.7 | 23.3 | 20.8 | 18.331 |
| 300 | 10.6329 | 156.2 | 25.8 | 22.9 | 19.982 |
| 350 | 10.6473 | 154.6 | 27.7 | 24.4 | 21.178 |
| 400 | 10.6625 | 153.0 | 29.3 | 25.4 | 22.065 |
| 450 | 10.6785 | 151.4 | 30.5 | 26.2 | 22.741 |
| 500 | 10.6950 | 149.8 | 31.6 | 26.8 | 23.271 |
| 600 | 10.7300 | 146.5 | 33.5 | 27.7 | 24.051 |
| 700 | 10.7670 | 143.1 | 35.1 | 28.2 | 24.610 |
| 800 | 10.8056 | 139.7 | 36.7 | 28.5 | 25.050 |
| 900 | 10.8461 | 136.2 | 38.2 | 28.8 | 25.424 |
| 1000 | 10.8886 | 132.6 | 39.8 | 29.0 | 25.764 |

#### Error bars

The first-order calculation was repeated with a supercell of 1512 atoms, a mesh of 8×8×2 and strains of ±1.0%. Its lowest mode is 0.50 THz. At 300 K the two runs give the following.

| Run | α along a (10⁻⁶/K) | along b | along c | α volume | γ = αBV/Cv | Static B (GPa) | Cp (J/(K mol of atoms)) | Entropy (J/(K mol of atoms)) |
| --- | --- | --- | --- | --- | --- | --- | --- | --- |
| Main | 9.59 | 9.51 | 3.60 | 22.88 | 1.22 | 166.17 | 19.82 | 20.93 |
| Repeated | 9.66 | 9.55 | 3.54 | 22.97 | 1.23 | 166.21 | 19.82 | 20.93 |

The fit over volume was repeated without an outer volume.

| Fit | B (GPa) | α volume (10⁻⁶/K) |
| --- | --- | --- |
| All volumes | 156.17 | 25.78 |
| Without the smallest | 155.66 | 25.65 |
| Without the largest | 156.76 | 25.56 |

| Value | Source | Arithmetic | Change |
| --- | --- | --- | --- |
| Volume expansion, first order (10⁻⁶/K) | supercell, mesh and strain | 22.97 − 22.88 | 0.09 |
| Volume expansion, first order (10⁻⁶/K) | the two theories | 25.78 − 22.88 | 2.90 |
| Volume expansion, quasi-harmonic over volume (10⁻⁶/K) | the two theories | 22.88 − 25.78 | −2.90 |
| Volume expansion, quasi-harmonic over volume (10⁻⁶/K) | the fit's range | 25.56 − 25.78 | −0.22 |
| Grüneisen parameter, αBV/Cv | supercell, mesh and strain | 1.23 − 1.22 | 0.01 |
| Grüneisen parameter, αBV/Cv | the two theories | 2.90 × 0.0535, which is BV/Cv in 10⁶ K | 0.16 |
| Cp (J/(K mol of atoms)) | supercell, mesh and strain | 19.82 − 19.82 | 0.00 |
| Cp (J/(K mol of atoms)) | the expansion's bar | 2 × 2.90/22.88 × 0.17, which is Cp − Cv | 0.04 |
| Vibrational entropy (J/(K mol of atoms)) | supercell, mesh and strain | 20.93 − 20.93 | 0.00 |
| Static bulk modulus (GPa) | supercell, mesh and strain | 166.21 − 166.17 | 0.04 |
| Bulk modulus, quasi-harmonic over volume (GPa) | the fit's range | 156.76 − 156.17 | 0.59 |

A value's bar is the root of the sum of the squares of its changes, and at least one in the last place that is printed.

### Ordering F3-514

The ordering (P1, 54 atoms) was taken from DFT and relaxed again in the learned potential, since phonons need a structure at rest in the forces that are used. Its volume went from 10.492 to 10.510 Å³ per atom, a change of 0.2%, and the furthest that an atom moved within the cell was 0.048 Å. The conventional cell is then a = 5.184, b = 5.185 and c = 24.442 Å, with α = 92.1°, β = 92.0° and γ = 120.0°.

The force constants come from moving each of the 54 atoms of the primitive cell by ±0.02 Å along three axes, in a supercell of 3348 atoms. On a mesh of 12×12×2 wave vectors, which avoids Γ, the frequencies reach 21.40 THz and average 10.01 THz. The lowest is 0.37 THz, so none is imaginary.

The mesh's modes are spread as follows, per atom of the crystal. Each mode is divided among the elements by their shares of its kinetic energy.

| Frequency (THz) | All | Ni | Cu | O | Fe |
| --- | --- | --- | --- | --- | --- |
| 0.00 to 0.71 | 0.0009 | 0.0002 | 0.0003 | 0.0002 | 0.0002 |
| 0.71 to 1.43 | 0.0102 | 0.0028 | 0.0026 | 0.0022 | 0.0027 |
| 1.43 to 2.14 | 0.0283 | 0.0068 | 0.0095 | 0.0050 | 0.0070 |
| 2.14 to 2.85 | 0.1784 | 0.0165 | 0.1289 | 0.0116 | 0.0215 |
| 2.85 to 3.57 | 0.2045 | 0.0160 | 0.1564 | 0.0115 | 0.0206 |
| 3.57 to 4.28 | 0.1532 | 0.0336 | 0.0444 | 0.0201 | 0.0550 |
| 4.28 to 4.99 | 0.2046 | 0.0703 | 0.0361 | 0.0262 | 0.0720 |
| 4.99 to 5.71 | 0.1843 | 0.0894 | 0.0216 | 0.0222 | 0.0511 |
| 5.71 to 6.42 | 0.1007 | 0.0466 | 0.0100 | 0.0132 | 0.0309 |
| 6.42 to 7.14 | 0.0971 | 0.0430 | 0.0055 | 0.0116 | 0.0370 |
| 7.14 to 7.85 | 0.0796 | 0.0317 | 0.0033 | 0.0147 | 0.0300 |
| 7.85 to 8.56 | 0.0775 | 0.0236 | 0.0050 | 0.0262 | 0.0228 |
| 8.56 to 9.28 | 0.1449 | 0.0382 | 0.0250 | 0.0456 | 0.0362 |
| 9.28 to 9.99 | 0.1325 | 0.0264 | 0.0136 | 0.0583 | 0.0342 |
| 9.99 to 10.70 | 0.0616 | 0.0100 | 0.0034 | 0.0342 | 0.0140 |
| 10.70 to 11.42 | 0.0889 | 0.0025 | 0.0011 | 0.0811 | 0.0042 |
| 11.42 to 12.13 | 0.1345 | 0.0039 | 0.0020 | 0.1215 | 0.0072 |
| 12.13 to 12.84 | 0.1278 | 0.0052 | 0.0016 | 0.1134 | 0.0076 |
| 12.84 to 13.56 | 0.1130 | 0.0077 | 0.0008 | 0.0987 | 0.0058 |
| 13.56 to 14.27 | 0.1008 | 0.0083 | 0.0005 | 0.0872 | 0.0048 |
| 14.27 to 14.98 | 0.1161 | 0.0084 | 0.0008 | 0.1017 | 0.0053 |
| 14.98 to 15.70 | 0.0490 | 0.0009 | 0.0002 | 0.0439 | 0.0040 |
| 15.70 to 16.41 | 0.1058 | 0.0022 | 0.0005 | 0.0957 | 0.0074 |
| 16.41 to 17.13 | 0.1123 | 0.0025 | 0.0005 | 0.1012 | 0.0080 |
| 17.13 to 17.84 | 0.0602 | 0.0015 | 0.0007 | 0.0548 | 0.0033 |
| 17.84 to 18.55 | 0.0491 | 0.0003 | 0.0001 | 0.0470 | 0.0017 |
| 18.55 to 19.27 | 0.0716 | 0.0005 | 0.0001 | 0.0688 | 0.0021 |
| 19.27 to 19.98 | 0.0998 | 0.0005 | 0.0108 | 0.0867 | 0.0017 |
| 19.98 to 20.69 | 0.0853 | 0.0004 | 0.0110 | 0.0727 | 0.0011 |
| 20.69 to 21.41 | 0.0275 | 0.0002 | 0.0038 | 0.0231 | 0.0004 |

#### Heat capacity and entropy

With x = hν/kT, a mode adds k·x²eˣ/(eˣ − 1)² to the heat capacity, k[x/(eˣ − 1) − ln(1 − e⁻ˣ)] to the entropy, and hν/2 + kT ln(1 − e⁻ˣ) to the free energy. These are averaged over the mesh, and given per atom. The mean square frequency is 131.01 THz², which corresponds to a Debye temperature of (h/k)·√(5⟨ν²⟩/3) = 709 K.

| T (K) | Free energy (meV) | Energy (meV) | Entropy (k) | Cv (k) | Cv (J/(g K)) |
| --- | --- | --- | --- | --- | --- |
| 0 | 62.11 | 62.11 | 0.0000 | 0.0000 | 0.0000 |
| 30 | 62.09 | 62.19 | 0.0401 | 0.1310 | 0.0289 |
| 40 | 62.03 | 62.36 | 0.0952 | 0.2611 | 0.0576 |
| 50 | 61.92 | 62.65 | 0.1683 | 0.3997 | 0.0882 |
| 75 | 61.32 | 63.87 | 0.3938 | 0.7287 | 0.1608 |
| 100 | 60.21 | 65.76 | 0.6445 | 1.0227 | 0.2257 |
| 125 | 58.54 | 68.25 | 0.9016 | 1.2868 | 0.2839 |
| 150 | 56.32 | 71.28 | 1.1574 | 1.5213 | 0.3357 |
| 200 | 50.26 | 78.70 | 1.6497 | 1.8997 | 0.4192 |
| 250 | 42.16 | 87.50 | 2.1046 | 2.1715 | 0.4791 |
| 300 | 32.19 | 97.29 | 2.5184 | 2.3635 | 0.5215 |
| 350 | 20.51 | 107.79 | 2.8936 | 2.5004 | 0.5517 |
| 400 | 7.30 | 118.79 | 3.2344 | 2.5998 | 0.5737 |
| 450 | −7.31 | 130.16 | 3.5450 | 2.6734 | 0.5899 |
| 500 | −23.21 | 141.80 | 3.8297 | 2.7291 | 0.6022 |
| 600 | −58.44 | 165.67 | 4.3346 | 2.8058 | 0.6191 |
| 700 | −97.72 | 190.08 | 4.7711 | 2.8545 | 0.6299 |
| 800 | −140.52 | 214.82 | 5.1545 | 2.8871 | 0.6371 |
| 900 | −186.44 | 239.81 | 5.4959 | 2.9100 | 0.6421 |
| 1000 | −235.14 | 264.96 | 5.8034 | 2.9266 | 0.6458 |

#### Stiffness

The cell was strained by ±0.6% in each of the six Voigt directions, with shears as engineering strains, and its atoms were relaxed each time. x, y and z are the Cartesian axes in which the conventional cell's unit vectors are a = (1.000, 0.000, 0.000), b = (−0.500, 0.866, 0.000), c = (−0.035, −0.062, 0.997). Stresses are in GPa, and positive in tension.

| Strain | xx | yy | zz | yz | xz | xy | Energy (meV/atom) | Largest shift (Å) |
| --- | --- | --- | --- | --- | --- | --- | --- | --- |
| +xx | 1.411 | 0.656 | 0.711 | 0.000 | 0.008 | 0.003 | 0.281 | 0.008 |
| −xx | −1.459 | −0.674 | −0.743 | −0.001 | −0.003 | −0.004 | 0.287 | 0.007 |
| +yy | 0.655 | 1.406 | 0.709 | 0.000 | −0.007 | 0.000 | 0.280 | 0.008 |
| −yy | −0.673 | −1.456 | −0.741 | 0.000 | 0.004 | 0.000 | 0.286 | 0.008 |
| +zz | 0.706 | 0.704 | 2.443 | 0.001 | 0.000 | 0.002 | 0.485 | 0.005 |
| −zz | −0.747 | −0.746 | −2.506 | −0.001 | 0.000 | −0.002 | 0.492 | 0.005 |
| +yz | 0.002 | 0.001 | 0.003 | 0.161 | 0.000 | −0.006 | 0.033 | 0.012 |
| −yz | 0.001 | 0.000 | 0.002 | −0.161 | 0.000 | 0.005 | 0.033 | 0.012 |
| +xz | 0.007 | −0.004 | 0.004 | −0.001 | 0.161 | 0.000 | 0.033 | 0.012 |
| −xz | −0.004 | 0.006 | 0.003 | 0.000 | −0.160 | 0.000 | 0.033 | 0.012 |
| +xy | 0.000 | −0.004 | 0.000 | −0.006 | 0.000 | 0.387 | 0.078 | 0.007 |
| −xy | −0.007 | −0.003 | −0.004 | 0.005 | −0.001 | −0.387 | 0.078 | 0.007 |

Each column of the stiffness is the difference between two such stresses over 0.012. So C₁₁ = (1.411 − (−1.459))/0.012 = 239.2 GPa. Making the matrix symmetric and giving it the relaxed structure's symmetry changes no entry by more than 0.1 GPa.

| C (GPa) | xx | yy | zz | yz | xz | xy |
| --- | --- | --- | --- | --- | --- | --- |
| xx | 239.2 | 110.7 | 121.1 | 0.1 | 0.9 | 0.6 |
| yy | 110.7 | 238.6 | 120.8 | 0.0 | −0.9 | −0.1 |
| zz | 121.1 | 120.8 | 412.4 | 0.1 | 0.1 | 0.3 |
| yz | 0.1 | 0.0 | 0.1 | 26.8 | 0.0 | −0.9 |
| xz | 0.9 | −0.9 | 0.1 | 0.0 | 26.8 | 0.0 |
| xy | 0.6 | −0.1 | 0.3 | −0.9 | 0.0 | 64.5 |

Its least eigenvalue is 26.7 GPa, so it resists every strain. Its inverse is the compliance S, and one over the sum of S's upper left nine entries is the static bulk modulus under even pressure, 166.4 GPa.

#### Grüneisen parameters

The force constants were calculated again in each of the twelve strained cells. A mode with eigenvector e and angular frequency ω then has γᵢ = −⟨e|∂D/∂εᵢ|e⟩/(2ω²) = −∂ln ω/∂εᵢ, where D is the dynamical matrix, and its volume parameter is the mean of γ along x, y and z. The optical modes at Γ are these. Modes within 0.005 THz share their mean. No separate long-range electric term is added to the phonons, so the splitting of longitudinal from transverse optical modes is missing at Γ and rough near it.

| Mode | THz | Mostly | γ xx | γ yy | γ zz | γ volume |
| --- | --- | --- | --- | --- | --- | --- |
| 4 | 0.82 | Ni 30% | −1.09 | −1.05 | −7.03 | −3.06 |
| 5 | 0.82 | Fe 30% | −1.09 | −1.05 | −7.03 | −3.06 |
| 6 | 0.85 | Ni 33% | −2.34 | −1.96 | −8.63 | −4.31 |
| 7 | 0.85 | Ni 33% | −2.34 | −1.96 | −8.63 | −4.31 |
| 8 | 1.66 | Fe 36% | 8.00 | 1.99 | 2.02 | 4.00 |
| 9 | 1.67 | Fe 35% | 2.31 | 7.71 | 1.64 | 3.88 |
| 10 | 2.36 | Cu 41% | 1.36 | 1.46 | 2.71 | 1.84 |
| 11 | 2.36 | Cu 41% | 1.36 | 1.46 | 2.71 | 1.84 |
| 12 | 2.70 | Fe 31% | 2.32 | 1.04 | 1.81 | 1.72 |
| 13 | 2.73 | Cu 52% | 0.88 | 1.88 | 0.91 | 1.22 |
| 14 | 2.78 | Cu 61% | 1.12 | 1.34 | 0.63 | 1.03 |
| 15 | 2.82 | Cu 85% | 1.06 | 1.18 | −0.38 | 0.62 |
| 16 | 2.89 | Cu 95% | 1.05 | 1.10 | −0.46 | 0.56 |
| 17 | 2.89 | Cu 93% | 0.39 | 1.15 | −0.71 | 0.28 |
| 18 | 2.91 | Cu 95% | 1.22 | 0.85 | −0.63 | 0.48 |
| 19 | 2.92 | Cu 93% | 0.67 | 1.12 | −0.69 | 0.36 |
| 20 | 2.93 | Cu 95% | 0.93 | 0.54 | −0.71 | 0.25 |
| 21 | 2.95 | Cu 88% | 1.06 | 0.96 | −0.33 | 0.56 |
| 22 | 2.95 | Cu 94% | 1.06 | 0.96 | −0.33 | 0.56 |
| 23 | 2.96 | Cu 83% | 1.06 | 0.96 | −0.33 | 0.56 |
| 24 | 2.99 | Cu 98% | 0.84 | 0.88 | −0.63 | 0.37 |
| 25 | 2.99 | Cu 97% | 0.84 | 0.88 | −0.63 | 0.37 |
| 26 | 3.33 | Ni 32% | 1.13 | 1.15 | 1.96 | 1.41 |
| 27 | 3.38 | Cu 29% | 1.18 | 1.17 | 2.09 | 1.48 |
| 28 | 3.67 | Cu 70% | −0.39 | −0.39 | −0.44 | −0.41 |
| 29 | 3.67 | Cu 70% | −0.39 | −0.39 | −0.44 | −0.41 |
| 30 | 3.80 | Cu 56% | 0.03 | 0.38 | 0.26 | 0.23 |
| 31 | 3.81 | Cu 55% | 0.49 | 0.00 | 0.26 | 0.25 |
| 32 | 3.96 | Cu 40% | 0.25 | 0.58 | 0.42 | 0.42 |
| 33 | 4.02 | Fe 59% | 0.94 | 1.10 | 0.83 | 0.96 |
| 34 | 4.04 | Cu 46% | 0.51 | 0.07 | 0.67 | 0.42 |
| 35 | 4.34 | Fe 42% | 0.34 | 0.34 | 0.26 | 0.31 |
| 36 | 4.52 | Ni 56% | 1.17 | 1.46 | 0.85 | 1.16 |
| 37 | 4.59 | Fe 40% | 0.89 | 0.72 | 0.77 | 0.79 |
| 38 | 4.61 | Fe 59% | 0.90 | 0.87 | 0.76 | 0.84 |
| 39 | 4.65 | Cu 44% | 1.03 | 1.15 | 0.68 | 0.95 |
| 40 | 4.67 | Cu 47% | 1.19 | 1.21 | 0.78 | 1.06 |
| 41 | 4.86 | Fe 39% | 0.83 | 0.71 | 0.77 | 0.77 |
| 42 | 4.93 | Fe 33% | 0.86 | 0.79 | 0.83 | 0.83 |
| 43 | 4.94 | Fe 47% | 0.87 | 1.58 | 1.66 | 1.37 |
| 44 | 5.04 | Fe 35% | 0.87 | 1.35 | 1.48 | 1.23 |
| 45 | 5.10 | Cu 33% | 1.31 | 1.21 | 1.53 | 1.35 |
| 46 | 5.39 | Ni 65% | 0.86 | 0.83 | 0.51 | 0.73 |
| 47 | 5.44 | Ni 83% | 1.49 | 1.02 | 1.37 | 1.29 |
| 48 | 5.46 | Ni 79% | 1.13 | 1.37 | 1.46 | 1.32 |
| 49 | 5.53 | Ni 67% | 1.20 | 1.04 | 1.17 | 1.13 |
| 50 | 6.01 | Fe 44% | 1.87 | 2.88 | 1.85 | 2.20 |
| 51 | 6.13 | Ni 49% | 1.93 | 2.31 | 0.97 | 1.74 |
| 52 | 6.14 | Ni 48% | 2.25 | 1.87 | 0.97 | 1.70 |
| 53 | 6.17 | Ni 39% | 1.94 | 2.07 | 1.55 | 1.85 |
| 54 | 6.33 | Fe 36% | 1.00 | 0.97 | 1.78 | 1.25 |
| 55 | 6.36 | Fe 40% | 1.01 | 1.03 | 1.78 | 1.28 |
| 56 | 6.52 | Ni 46% | 1.57 | 1.49 | 0.98 | 1.34 |
| 57 | 6.53 | Fe 50% | 0.85 | 0.83 | 1.61 | 1.09 |
| 58 | 6.55 | Ni 51% | 1.34 | 1.38 | 0.95 | 1.22 |
| 59 | 6.84 | Ni 61% | 0.71 | 0.71 | 1.88 | 1.10 |
| 60 | 7.54 | O 50% | 2.97 | 2.24 | 3.50 | 2.90 |
| 61 | 7.62 | Ni 53% | 1.15 | 2.21 | 2.02 | 1.79 |
| 62 | 7.68 | Ni 59% | 2.04 | 1.04 | 1.86 | 1.65 |
| 63 | 7.68 | Ni 68% | 1.85 | 1.49 | 2.24 | 1.86 |
| 64 | 7.80 | Ni 52% | 1.47 | 1.28 | 1.74 | 1.50 |
| 65 | 7.86 | O 50% | 2.47 | 2.35 | 2.99 | 2.60 |
| 66 | 7.90 | Ni 53% | 1.39 | 1.43 | 1.92 | 1.58 |
| 67 | 8.09 | Ni 43% | 0.90 | 1.06 | 1.19 | 1.05 |
| 68 | 8.09 | Ni 42% | 0.90 | 1.06 | 1.19 | 1.05 |
| 69 | 8.20 | O 53% | 1.92 | 2.27 | 2.82 | 2.33 |
| 70 | 8.29 | Ni 37% | 1.17 | 1.52 | 1.76 | 1.48 |
| 71 | 8.35 | Fe 43% | 1.30 | 0.86 | 1.49 | 1.22 |
| 72 | 8.36 | O 41% | 2.10 | 1.58 | 2.61 | 2.10 |
| 73 | 8.43 | O 46% | 1.72 | 2.19 | 2.64 | 2.18 |
| 74 | 8.57 | Fe 61% | 0.97 | 1.31 | 1.39 | 1.23 |
| 75 | 8.60 | Fe 62% | 0.97 | 1.00 | 1.33 | 1.10 |
| 76 | 8.63 | Fe 64% | 1.12 | 1.06 | 1.41 | 1.20 |
| 77 | 8.72 | Cu 53% | 1.18 | 1.19 | 1.12 | 1.16 |
| 78 | 8.87 | O 57% | 1.31 | 2.65 | 2.44 | 2.13 |
| 79 | 8.87 | O 55% | 2.67 | 1.05 | 2.39 | 2.03 |
| 80 | 9.20 | Ni 41% | 1.49 | 1.51 | 1.98 | 1.66 |
| 81 | 9.26 | Ni 47% | 1.46 | 1.39 | 1.94 | 1.60 |
| 82 | 9.32 | Fe 49% | 1.30 | 1.27 | 1.58 | 1.38 |
| 83 | 9.33 | Fe 53% | 1.29 | 1.28 | 1.53 | 1.37 |
| 84 | 9.38 | Fe 48% | 1.28 | 1.45 | 1.63 | 1.45 |
| 85 | 9.41 | Fe 52% | 1.35 | 1.20 | 1.54 | 1.36 |
| 86 | 9.84 | Fe 33% | 1.17 | 1.17 | 1.24 | 1.19 |
| 87 | 10.10 | Fe 36% | 1.22 | 1.21 | 1.48 | 1.30 |
| 88 | 10.88 | O 92% | 1.59 | 1.55 | 2.52 | 1.89 |
| 89 | 10.88 | O 92% | 1.58 | 1.61 | 2.49 | 1.89 |
| 90 | 11.30 | O 90% | 1.95 | 2.35 | 1.85 | 2.05 |
| 91 | 11.32 | O 92% | 2.51 | 1.55 | 1.95 | 2.00 |
| 92 | 11.37 | O 93% | 1.81 | 2.15 | 2.02 | 1.99 |
| 93 | 11.40 | O 94% | 1.85 | 1.53 | 2.45 | 1.94 |
| 94 | 11.43 | O 94% | 1.44 | 2.14 | 2.26 | 1.95 |
| 95 | 11.54 | O 94% | 2.07 | 1.67 | 2.26 | 2.00 |
| 96 | 11.56 | O 93% | 1.45 | 2.40 | 2.22 | 2.03 |
| 97 | 11.63 | O 96% | 1.75 | 2.40 | 1.63 | 1.93 |
| 98 | 11.65 | O 96% | 2.27 | 1.89 | 1.61 | 1.93 |
| 99 | 11.75 | O 96% | 1.84 | 1.71 | 1.23 | 1.59 |
| 100 | 11.77 | O 96% | 1.75 | 1.78 | 1.27 | 1.60 |
| 101 | 12.11 | O 95% | 2.06 | 1.49 | 1.13 | 1.56 |
| 102 | 12.13 | O 94% | 1.66 | 1.47 | 1.17 | 1.44 |
| 103 | 12.13 | O 95% | 2.03 | 1.41 | 1.15 | 1.53 |
| 104 | 12.16 | O 96% | 1.80 | 2.10 | 1.20 | 1.70 |
| 105 | 12.25 | O 82% | 1.42 | 1.25 | 2.00 | 1.56 |
| 106 | 12.25 | O 82% | 1.23 | 1.46 | 2.03 | 1.57 |
| 107 | 12.30 | O 97% | 2.07 | 2.06 | 1.11 | 1.75 |
| 108 | 12.50 | O 83% | 1.28 | 1.34 | 2.04 | 1.55 |
| 109 | 12.50 | O 82% | 1.28 | 1.34 | 2.04 | 1.55 |
| 110 | 12.69 | O 84% | 1.31 | 1.18 | 2.05 | 1.51 |
| 111 | 12.70 | O 85% | 1.19 | 1.28 | 2.04 | 1.51 |
| 112 | 13.48 | O 80% | 1.19 | 1.36 | 1.85 | 1.47 |
| 113 | 13.49 | O 80% | 1.35 | 1.23 | 1.89 | 1.49 |
| 114 | 13.69 | O 82% | 1.04 | 1.37 | 1.90 | 1.44 |
| 115 | 13.73 | O 82% | 1.32 | 1.04 | 1.92 | 1.43 |
| 116 | 13.88 | O 83% | 1.19 | 1.23 | 1.85 | 1.42 |
| 117 | 13.93 | O 82% | 1.24 | 1.23 | 1.86 | 1.44 |
| 118 | 14.14 | O 85% | 1.58 | 1.59 | 1.97 | 1.71 |
| 119 | 14.34 | O 95% | 1.31 | 1.31 | 1.41 | 1.34 |
| 120 | 14.63 | O 95% | 1.21 | 1.28 | 1.46 | 1.32 |
| 121 | 14.64 | O 95% | 1.24 | 1.22 | 1.45 | 1.30 |
| 122 | 14.64 | O 92% | 1.29 | 1.35 | 1.54 | 1.39 |
| 123 | 14.68 | O 94% | 1.32 | 1.19 | 1.48 | 1.33 |
| 124 | 14.79 | O 95% | 1.25 | 1.20 | 1.47 | 1.31 |
| 125 | 14.85 | O 94% | 1.22 | 1.23 | 1.47 | 1.30 |
| 126 | 14.88 | O 95% | 1.19 | 1.24 | 1.47 | 1.30 |
| 127 | 14.94 | O 93% | 1.26 | 1.28 | 1.57 | 1.37 |
| 128 | 15.04 | O 93% | 1.26 | 1.25 | 1.50 | 1.34 |
| 129 | 15.04 | O 93% | 1.26 | 1.25 | 1.50 | 1.34 |
| 130 | 15.13 | O 94% | 1.20 | 1.23 | 1.48 | 1.30 |
| 131 | 15.40 | O 85% | 1.33 | 1.28 | 1.56 | 1.39 |
| 132 | 15.64 | O 88% | 1.28 | 1.18 | 1.64 | 1.37 |
| 133 | 15.67 | O 89% | 1.21 | 1.20 | 1.53 | 1.31 |
| 134 | 15.71 | O 89% | 1.27 | 1.20 | 1.59 | 1.35 |
| 135 | 15.76 | O 90% | 1.19 | 1.18 | 1.53 | 1.30 |
| 136 | 15.80 | O 91% | 1.23 | 1.24 | 1.71 | 1.39 |
| 137 | 15.86 | O 89% | 1.20 | 1.17 | 1.49 | 1.29 |
| 138 | 15.92 | O 89% | 1.20 | 1.23 | 1.58 | 1.34 |
| 139 | 16.35 | O 97% | 1.07 | 1.05 | 1.00 | 1.04 |
| 140 | 16.66 | O 98% | 0.99 | 1.05 | 1.03 | 1.02 |
| 141 | 16.75 | O 98% | 1.08 | 0.98 | 1.06 | 1.04 |
| 142 | 17.14 | O 96% | 1.00 | 0.94 | 1.16 | 1.03 |
| 143 | 17.26 | O 96% | 0.95 | 0.94 | 1.09 | 1.00 |
| 144 | 17.29 | O 94% | 0.93 | 0.96 | 1.06 | 0.98 |
| 145 | 18.13 | O 94% | 1.19 | 1.20 | 2.78 | 1.72 |
| 146 | 18.16 | O 96% | 1.13 | 1.06 | 2.85 | 1.68 |
| 147 | 18.19 | O 96% | 1.10 | 1.10 | 2.84 | 1.68 |
| 148 | 18.32 | O 97% | 1.06 | 1.06 | 2.85 | 1.65 |
| 149 | 18.34 | O 97% | 1.04 | 1.07 | 2.84 | 1.65 |
| 150 | 18.42 | O 95% | 1.03 | 1.00 | 2.69 | 1.58 |
| 151 | 19.58 | O 81% | 1.18 | 1.24 | 3.22 | 1.88 |
| 152 | 19.64 | O 82% | 1.15 | 1.06 | 3.17 | 1.79 |
| 153 | 19.67 | O 82% | 1.14 | 1.09 | 3.15 | 1.79 |
| 154 | 19.79 | O 82% | 1.05 | 1.07 | 3.15 | 1.76 |
| 155 | 19.81 | O 82% | 1.05 | 1.09 | 3.15 | 1.76 |
| 156 | 19.93 | O 81% | 1.04 | 1.00 | 3.08 | 1.70 |
| 157 | 20.40 | O 96% | 1.00 | 0.96 | 1.96 | 1.30 |
| 158 | 20.49 | O 95% | 1.01 | 0.95 | 2.04 | 1.33 |
| 159 | 20.59 | O 94% | 0.98 | 0.97 | 2.03 | 1.33 |
| 160 | 20.96 | O 86% | 1.04 | 1.04 | 2.59 | 1.56 |
| 161 | 21.30 | O 83% | 1.01 | 1.03 | 2.51 | 1.52 |
| 162 | 21.37 | O 83% | 1.02 | 1.01 | 2.46 | 1.50 |

Over the whole mesh, with the branches numbered by frequency at each wave vector:

| Branch | Range (THz) | Mean γ | Its standard deviation | Heat capacity at 300 K (k) | Mostly |
| --- | --- | --- | --- | --- | --- |
| 1 | 0.37 to 2.64 | 0.77 | 0.34 | 0.991 | Cu 45% |
| 2 | 0.53 to 2.67 | 0.63 | 0.31 | 0.990 | Cu 54% |
| 3 | 0.72 to 2.69 | 0.54 | 0.57 | 0.989 | Cu 55% |
| 4 | 0.83 to 2.71 | 0.30 | 0.55 | 0.988 | Cu 55% |
| 5 | 0.94 to 2.72 | 0.48 | 0.51 | 0.988 | Cu 61% |
| 6 | 1.05 to 2.74 | 0.48 | 0.77 | 0.987 | Cu 62% |
| 7 | 1.15 to 2.76 | 0.61 | 0.61 | 0.986 | Cu 68% |
| 8 | 1.66 to 2.79 | 0.92 | 0.62 | 0.985 | Cu 76% |
| 9 | 1.71 to 2.84 | 0.80 | 0.51 | 0.984 | Cu 72% |
| 10 | 2.39 to 2.85 | 0.77 | 0.34 | 0.984 | Cu 79% |
| 11 | 2.40 to 2.88 | 0.65 | 0.25 | 0.983 | Cu 80% |
| 12 | 2.55 to 2.91 | 0.63 | 0.28 | 0.983 | Cu 84% |
| 13 | 2.71 to 2.92 | 0.57 | 0.24 | 0.983 | Cu 86% |
| 14 | 2.75 to 2.93 | 0.53 | 0.20 | 0.982 | Cu 87% |
| 15 | 2.80 to 2.95 | 0.44 | 0.22 | 0.982 | Cu 87% |
| 16 | 2.82 to 2.96 | 0.36 | 0.19 | 0.982 | Cu 90% |
| 17 | 2.88 to 2.97 | 0.29 | 0.15 | 0.982 | Cu 91% |
| 18 | 2.89 to 3.00 | 0.21 | 0.19 | 0.982 | Cu 91% |
| 19 | 2.90 to 3.29 | 0.39 | 0.34 | 0.981 | Cu 82% |
| 20 | 2.92 to 3.52 | 0.55 | 0.42 | 0.979 | Cu 58% |
| 21 | 2.93 to 3.64 | 0.63 | 0.37 | 0.977 | Cu 54% |
| 22 | 2.95 to 3.71 | 0.69 | 0.30 | 0.976 | Cu 45% |
| 23 | 2.96 to 3.85 | 0.87 | 0.25 | 0.975 | Fe 33% |
| 24 | 2.97 to 3.91 | 0.73 | 0.30 | 0.973 | Cu 35% |
| 25 | 2.99 to 3.98 | 0.79 | 0.24 | 0.971 | Fe 34% |
| 26 | 2.99 to 4.05 | 0.77 | 0.35 | 0.969 | Fe 32% |
| 27 | 3.68 to 4.14 | 0.60 | 0.43 | 0.967 | Cu 36% |
| 28 | 3.70 to 4.21 | 0.71 | 0.32 | 0.966 | Fe 35% |
| 29 | 3.80 to 4.28 | 0.75 | 0.26 | 0.965 | Fe 38% |
| 30 | 3.82 to 4.33 | 0.76 | 0.20 | 0.964 | Fe 38% |
| 31 | 3.96 to 4.39 | 0.79 | 0.18 | 0.963 | Fe 38% |
| 32 | 4.01 to 4.45 | 0.78 | 0.16 | 0.961 | Fe 38% |
| 33 | 4.03 to 4.55 | 0.81 | 0.15 | 0.960 | Fe 36% |
| 34 | 4.15 to 4.60 | 0.85 | 0.14 | 0.959 | Fe 34% |
| 35 | 4.35 to 4.67 | 0.79 | 0.15 | 0.958 | Fe 34% |
| 36 | 4.40 to 4.75 | 0.84 | 0.15 | 0.956 | Fe 35% |
| 37 | 4.44 to 4.82 | 0.81 | 0.14 | 0.955 | Ni 36% |
| 38 | 4.48 to 4.86 | 0.82 | 0.14 | 0.954 | Fe 38% |
| 39 | 4.52 to 4.94 | 0.84 | 0.15 | 0.953 | Ni 35% |
| 40 | 4.64 to 5.04 | 0.83 | 0.14 | 0.952 | Ni 39% |
| 41 | 4.73 to 5.08 | 0.86 | 0.17 | 0.950 | Ni 40% |
| 42 | 4.76 to 5.12 | 0.82 | 0.12 | 0.949 | Ni 42% |
| 43 | 4.79 to 5.17 | 0.84 | 0.11 | 0.948 | Ni 44% |
| 44 | 4.84 to 5.26 | 0.87 | 0.14 | 0.947 | Ni 45% |
| 45 | 4.91 to 5.29 | 0.92 | 0.17 | 0.946 | Ni 48% |
| 46 | 4.95 to 5.38 | 0.94 | 0.15 | 0.944 | Ni 48% |
| 47 | 5.00 to 5.53 | 0.95 | 0.19 | 0.943 | Ni 50% |
| 48 | 5.03 to 5.62 | 0.97 | 0.21 | 0.941 | Ni 51% |
| 49 | 5.24 to 5.68 | 0.98 | 0.23 | 0.940 | Ni 50% |
| 50 | 5.27 to 5.88 | 1.02 | 0.23 | 0.938 | Ni 48% |
| 51 | 5.31 to 6.03 | 1.08 | 0.28 | 0.936 | Ni 50% |
| 52 | 5.37 to 6.11 | 1.07 | 0.29 | 0.935 | Ni 51% |
| 53 | 5.47 to 6.12 | 1.06 | 0.25 | 0.933 | Ni 47% |
| 54 | 5.60 to 6.22 | 1.10 | 0.18 | 0.931 | Ni 45% |
| 55 | 5.77 to 6.46 | 1.15 | 0.10 | 0.926 | Ni 47% |
| 56 | 5.85 to 6.50 | 1.23 | 0.14 | 0.924 | Ni 48% |
| 57 | 5.93 to 6.67 | 1.25 | 0.17 | 0.919 | Ni 46% |
| 58 | 6.01 to 6.79 | 1.25 | 0.17 | 0.916 | Ni 48% |
| 59 | 6.07 to 7.11 | 1.27 | 0.18 | 0.913 | Ni 43% |
| 60 | 6.25 to 7.53 | 1.29 | 0.23 | 0.910 | Ni 44% |
| 61 | 6.36 to 7.59 | 1.28 | 0.18 | 0.907 | Ni 44% |
| 62 | 6.55 to 7.62 | 1.27 | 0.20 | 0.903 | Ni 44% |
| 63 | 6.84 to 7.68 | 1.30 | 0.19 | 0.900 | Ni 46% |
| 64 | 6.93 to 7.78 | 1.35 | 0.19 | 0.896 | Ni 44% |
| 65 | 7.11 to 7.84 | 1.24 | 0.21 | 0.893 | Ni 41% |
| 66 | 7.27 to 7.93 | 1.76 | 0.35 | 0.885 | Ni 36% |
| 67 | 7.40 to 8.05 | 1.65 | 0.27 | 0.881 | Fe 37% |
| 68 | 7.58 to 8.10 | 1.84 | 0.36 | 0.876 | Fe 34% |
| 69 | 7.69 to 8.25 | 1.84 | 0.36 | 0.872 | Fe 32% |
| 70 | 7.88 to 8.41 | 1.87 | 0.28 | 0.867 | O 34% |
| 71 | 8.16 to 8.59 | 1.96 | 0.26 | 0.861 | O 38% |
| 72 | 8.34 to 8.69 | 1.93 | 0.18 | 0.856 | O 37% |
| 73 | 8.44 to 8.82 | 1.74 | 0.21 | 0.853 | O 27% |
| 74 | 8.47 to 8.88 | 1.74 | 0.18 | 0.851 | O 28% |
| 75 | 8.62 to 9.00 | 1.77 | 0.20 | 0.848 | O 30% |
| 76 | 8.65 to 9.11 | 1.79 | 0.17 | 0.845 | O 33% |
| 77 | 8.87 to 9.23 | 1.72 | 0.16 | 0.842 | O 32% |
| 78 | 8.92 to 9.34 | 1.69 | 0.18 | 0.839 | O 29% |
| 79 | 9.05 to 9.46 | 1.65 | 0.13 | 0.836 | Fe 29% |
| 80 | 9.16 to 9.53 | 1.70 | 0.18 | 0.833 | O 34% |
| 81 | 9.21 to 9.63 | 1.68 | 0.21 | 0.831 | O 36% |
| 82 | 9.28 to 9.72 | 1.67 | 0.23 | 0.828 | O 40% |
| 83 | 9.31 to 9.84 | 1.74 | 0.30 | 0.826 | O 46% |
| 84 | 9.40 to 9.94 | 1.69 | 0.28 | 0.822 | O 49% |
| 85 | 9.44 to 10.11 | 1.69 | 0.28 | 0.818 | O 57% |
| 86 | 9.58 to 10.20 | 1.64 | 0.28 | 0.815 | O 50% |
| 87 | 9.62 to 10.26 | 1.71 | 0.26 | 0.810 | O 57% |
| 88 | 9.64 to 10.88 | 1.81 | 0.25 | 0.803 | O 71% |
| 89 | 9.69 to 10.89 | 1.65 | 0.32 | 0.799 | O 60% |
| 90 | 9.80 to 11.24 | 1.64 | 0.32 | 0.795 | O 56% |
| 91 | 10.84 to 11.28 | 2.02 | 0.07 | 0.779 | O 91% |
| 92 | 10.88 to 11.32 | 2.02 | 0.09 | 0.777 | O 89% |
| 93 | 10.94 to 11.40 | 2.00 | 0.14 | 0.773 | O 91% |
| 94 | 10.98 to 11.54 | 1.94 | 0.10 | 0.769 | O 92% |
| 95 | 11.19 to 11.56 | 1.94 | 0.20 | 0.764 | O 91% |
| 96 | 11.45 to 11.61 | 2.01 | 0.06 | 0.759 | O 90% |
| 97 | 11.49 to 11.62 | 2.01 | 0.08 | 0.758 | O 90% |
| 98 | 11.54 to 11.74 | 1.98 | 0.12 | 0.755 | O 91% |
| 99 | 11.57 to 11.82 | 1.97 | 0.14 | 0.753 | O 91% |
| 100 | 11.67 to 12.31 | 1.87 | 0.11 | 0.746 | O 90% |
| 101 | 11.82 to 12.35 | 1.82 | 0.08 | 0.742 | O 90% |
| 102 | 11.85 to 12.41 | 1.81 | 0.13 | 0.739 | O 89% |
| 103 | 12.00 to 12.56 | 1.76 | 0.10 | 0.731 | O 90% |
| 104 | 12.04 to 12.61 | 1.78 | 0.10 | 0.730 | O 90% |
| 105 | 12.17 to 12.64 | 1.68 | 0.05 | 0.727 | O 91% |
| 106 | 12.29 to 12.76 | 1.69 | 0.05 | 0.721 | O 87% |
| 107 | 12.37 to 12.91 | 1.69 | 0.07 | 0.717 | O 88% |
| 108 | 12.51 to 13.02 | 1.68 | 0.06 | 0.714 | O 89% |
| 109 | 12.54 to 13.07 | 1.66 | 0.06 | 0.711 | O 87% |
| 110 | 12.71 to 13.15 | 1.63 | 0.06 | 0.709 | O 88% |
| 111 | 12.73 to 13.23 | 1.58 | 0.06 | 0.705 | O 88% |
| 112 | 12.96 to 13.53 | 1.59 | 0.06 | 0.696 | O 87% |
| 113 | 13.06 to 13.69 | 1.58 | 0.04 | 0.693 | O 87% |
| 114 | 13.15 to 13.75 | 1.55 | 0.05 | 0.689 | O 86% |
| 115 | 13.21 to 13.88 | 1.55 | 0.05 | 0.686 | O 86% |
| 116 | 13.30 to 13.94 | 1.53 | 0.05 | 0.682 | O 86% |
| 117 | 13.39 to 14.05 | 1.54 | 0.05 | 0.679 | O 86% |
| 118 | 13.60 to 14.27 | 1.52 | 0.08 | 0.674 | O 86% |
| 119 | 13.67 to 14.39 | 1.46 | 0.04 | 0.669 | O 88% |
| 120 | 13.71 to 14.55 | 1.42 | 0.02 | 0.664 | O 89% |
| 121 | 14.10 to 14.59 | 1.43 | 0.03 | 0.658 | O 87% |
| 122 | 14.26 to 14.64 | 1.41 | 0.01 | 0.654 | O 87% |
| 123 | 14.29 to 14.73 | 1.40 | 0.02 | 0.652 | O 87% |
| 124 | 14.37 to 14.77 | 1.39 | 0.02 | 0.648 | O 87% |
| 125 | 14.43 to 14.83 | 1.39 | 0.02 | 0.646 | O 88% |
| 126 | 14.56 to 14.94 | 1.37 | 0.02 | 0.642 | O 88% |
| 127 | 14.89 to 15.58 | 1.23 | 0.08 | 0.624 | O 87% |
| 128 | 15.00 to 15.75 | 1.19 | 0.07 | 0.614 | O 89% |
| 129 | 15.05 to 15.89 | 1.17 | 0.06 | 0.608 | O 92% |
| 130 | 15.14 to 16.15 | 1.18 | 0.05 | 0.605 | O 91% |
| 131 | 15.20 to 16.24 | 1.18 | 0.06 | 0.599 | O 91% |
| 132 | 15.49 to 16.35 | 1.16 | 0.06 | 0.592 | O 91% |
| 133 | 15.68 to 16.44 | 1.15 | 0.07 | 0.588 | O 91% |
| 134 | 15.72 to 16.56 | 1.14 | 0.06 | 0.585 | O 90% |
| 135 | 15.78 to 16.64 | 1.15 | 0.06 | 0.582 | O 90% |
| 136 | 15.82 to 16.76 | 1.13 | 0.05 | 0.579 | O 90% |
| 137 | 15.93 to 16.86 | 1.14 | 0.05 | 0.575 | O 89% |
| 138 | 15.99 to 16.93 | 1.14 | 0.04 | 0.570 | O 90% |
| 139 | 16.36 to 17.04 | 1.11 | 0.03 | 0.566 | O 90% |
| 140 | 16.66 to 17.11 | 1.11 | 0.05 | 0.561 | O 91% |
| 141 | 16.76 to 17.17 | 1.11 | 0.06 | 0.558 | O 90% |
| 142 | 17.14 to 17.24 | 1.11 | 0.04 | 0.552 | O 91% |
| 143 | 17.22 to 17.33 | 1.10 | 0.05 | 0.549 | O 91% |
| 144 | 17.29 to 17.47 | 1.10 | 0.05 | 0.544 | O 91% |
| 145 | 18.13 to 18.67 | 1.62 | 0.04 | 0.509 | O 95% |
| 146 | 18.17 to 18.75 | 1.60 | 0.03 | 0.506 | O 96% |
| 147 | 18.20 to 18.82 | 1.59 | 0.03 | 0.504 | O 96% |
| 148 | 18.32 to 18.99 | 1.56 | 0.04 | 0.499 | O 97% |
| 149 | 18.35 to 19.05 | 1.54 | 0.04 | 0.498 | O 96% |
| 150 | 18.43 to 19.11 | 1.48 | 0.04 | 0.494 | O 95% |
| 151 | 19.06 to 19.71 | 1.59 | 0.18 | 0.473 | O 92% |
| 152 | 19.12 to 19.77 | 1.55 | 0.15 | 0.470 | O 92% |
| 153 | 19.21 to 19.80 | 1.53 | 0.18 | 0.468 | O 90% |
| 154 | 19.74 to 19.89 | 1.73 | 0.09 | 0.460 | O 84% |
| 155 | 19.81 to 20.02 | 1.71 | 0.07 | 0.458 | O 84% |
| 156 | 19.84 to 20.08 | 1.68 | 0.09 | 0.456 | O 84% |
| 157 | 19.94 to 20.39 | 1.62 | 0.13 | 0.451 | O 86% |
| 158 | 19.97 to 20.47 | 1.60 | 0.13 | 0.449 | O 86% |
| 159 | 20.06 to 20.56 | 1.56 | 0.11 | 0.446 | O 85% |
| 160 | 20.34 to 20.98 | 1.59 | 0.02 | 0.434 | O 85% |
| 161 | 20.40 to 21.22 | 1.57 | 0.03 | 0.429 | O 84% |
| 162 | 20.45 to 21.40 | 1.52 | 0.02 | 0.425 | O 83% |

#### Expansion to first order

Warming at a fixed cell builds up a thermal pressure, positive in compression, whose slope with temperature is Σ c·γᵢ/V over the modes, where c is a mode's heat capacity. Letting the cell yield turns that into α = S·Σ c·γ/V. At 300 K, Cv = 2.3635 k per atom and V = 10.510 Å³ per atom, so Cv/V = 3.1048 MPa/K.

| Direction | γ, weighted by heat capacity | Thermal pressure's slope (MPa/K) | α (10⁻⁶/K) |
| --- | --- | --- | --- |
| xx | 1.218 | 3.782 | 9.46 |
| yy | 1.228 | 3.812 | 9.75 |
| zz | 1.230 | 3.818 | 3.62 |
| yz | 0.003 | 0.008 | 0.24 |
| xz | 0.001 | 0.002 | 0.07 |
| xy | −0.009 | −0.027 | −0.52 |

The first three add up to a volume coefficient of 22.8×10⁻⁶/K, and the shears are engineering strains. The tensor's principal values are 3.6, 9.3, 9.9×10⁻⁶/K. Zero-point motion alone swells the static cell by 0.77% in volume. The heat capacity at constant pressure adds T·V·α·C·α, which is 0.0198 k per atom at 300 K.

| T (K) | γ = αBV/Cv | α along a (10⁻⁶/K) | along b | along c | α volume | Volume over the static one (%) | Cp (J/(K mol of atoms)) |
| --- | --- | --- | --- | --- | --- | --- | --- |
| 30 | 0.765 | 0.56 | 0.61 | −0.35 | 0.79 | 0.767 | 1.089 |
| 40 | 0.794 | 1.07 | 1.18 | −0.57 | 1.64 | 0.768 | 2.171 |
| 50 | 0.827 | 1.61 | 1.78 | −0.71 | 2.61 | 0.770 | 3.324 |
| 75 | 0.924 | 2.91 | 3.19 | −0.68 | 5.32 | 0.780 | 6.061 |
| 100 | 1.015 | 4.13 | 4.49 | −0.30 | 8.19 | 0.797 | 8.510 |
| 125 | 1.083 | 5.25 | 5.65 | 0.25 | 11.00 | 0.821 | 10.716 |
| 150 | 1.130 | 6.23 | 6.65 | 0.85 | 13.57 | 0.852 | 12.679 |
| 200 | 1.184 | 7.74 | 8.18 | 1.99 | 17.75 | 0.931 | 15.862 |
| 250 | 1.210 | 8.77 | 9.21 | 2.92 | 20.74 | 1.028 | 18.168 |
| 300 | 1.224 | 9.46 | 9.90 | 3.63 | 22.84 | 1.137 | 19.816 |
| 350 | 1.232 | 9.94 | 10.38 | 4.16 | 24.32 | 1.255 | 21.008 |
| 400 | 1.238 | 10.29 | 10.72 | 4.55 | 25.40 | 1.379 | 21.888 |
| 450 | 1.241 | 10.54 | 10.97 | 4.85 | 26.19 | 1.508 | 22.554 |
| 500 | 1.244 | 10.72 | 11.16 | 5.08 | 26.80 | 1.641 | 23.070 |
| 600 | 1.247 | 10.98 | 11.41 | 5.40 | 27.62 | 1.913 | 23.812 |
| 700 | 1.249 | 11.14 | 11.57 | 5.60 | 28.14 | 2.192 | 24.320 |
| 800 | 1.250 | 11.24 | 11.68 | 5.74 | 28.49 | 2.476 | 24.692 |
| 900 | 1.251 | 11.32 | 11.75 | 5.84 | 28.74 | 2.762 | 24.982 |
| 1000 | 1.252 | 11.37 | 11.80 | 5.91 | 28.92 | 3.050 | 25.219 |

Under 30 K the mesh is too coarse for the few modes that count.

#### The quasi-harmonic approximation over volume

At each of these volumes the cell's shape and the atoms were relaxed in the static potential, and the phonons were calculated again. Energies are in meV per atom, the static one being measured from the static minimum.

| Change (%) | Volume (Å³/atom) | Static energy | Static pressure (GPa) | Lowest mode (THz) | Mean (THz) | Phonons' free energy at 0 K | 300 K | 600 K | 900 K | In the fit |
| --- | --- | --- | --- | --- | --- | --- | --- | --- | --- | --- |
| −3.5 | 10.142 | 7.12 | 6.394 | 0.37 | 10.499 | 65.13 | 36.58 | −51.11 | −175.87 | no |
| −2.0 | 10.300 | 2.26 | 3.511 | 0.37 | 10.288 | 63.82 | 34.70 | −54.23 | −180.36 | yes |
| −1.0 | 10.405 | 0.56 | 1.709 | 0.37 | 10.149 | 62.96 | 33.44 | −56.34 | −183.40 | yes |
| 0.0 | 10.510 | 0.00 | 0.000 | 0.37 | 10.013 | 62.11 | 32.19 | −58.44 | −186.44 | yes |
| 1.0 | 10.615 | 0.54 | −1.621 | 0.37 | 9.879 | 61.29 | 30.96 | −60.52 | −189.43 | yes |
| 2.0 | 10.720 | 2.11 | −3.158 | 0.37 | 9.747 | 60.46 | 29.70 | −62.65 | −192.51 | yes |
| 3.5 | 10.878 | 6.29 | −5.322 | 0.36 | 9.549 | 59.24 | 27.78 | −65.96 | −197.31 | yes |
| 5.0 | 11.036 | 12.53 | −7.328 | 0.34 | 9.354 | 58.03 | 25.81 | −69.37 | −202.28 | yes |
| 7.0 | 11.246 | 23.77 | −9.765 | 0.29 | 9.099 | 56.45 | 23.10 | −74.12 | −209.20 | yes |
| 9.5 | 11.509 | 41.76 | −12.143 | 0.32 | 8.834 | 54.80 | 20.11 | −79.45 | −217.01 | yes |

Modes that are imaginary or under 0.1 THz are left out of the sums, and take their entropy with them. So the fit uses the longest run of volumes round the static one in which a real lowest mode keeps a third of its frequency, the share that is left out changes by under 0.05%, the cell relaxed, and the results lie on smooth curves.

The static energy is fitted by a third-order Birch–Murnaghan curve, which gives the calculated pressures within 0.14 GPa, and the phonons' free energy by a parabola, which misses it at 300 K by at most 0.149 meV per atom. Their sum F is least at the equilibrium volume. There B = V·∂²F/∂V², α = (∂s/∂V)/B with s the entropy, and Cp = Cv + T·V·B·α².

| T (K) | Volume (Å³/atom) | B (GPa) | α volume (10⁻⁶/K) | The same to first order | Cp (J/(K mol of atoms)) |
| --- | --- | --- | --- | --- | --- |
| 0 | 10.5917 | 164.9 | 0.0 | 0.0 | 0.000 |
| 50 | 10.5920 | 164.7 | 3.0 | 2.6 | 3.364 |
| 75 | 10.5933 | 164.4 | 6.0 | 5.3 | 6.135 |
| 100 | 10.5954 | 164.0 | 9.1 | 8.2 | 8.616 |
| 125 | 10.5981 | 163.5 | 12.1 | 11.0 | 10.845 |
| 150 | 10.6017 | 162.9 | 14.9 | 13.6 | 12.823 |
| 200 | 10.6111 | 161.6 | 19.5 | 17.8 | 16.022 |
| 250 | 10.6223 | 160.2 | 22.8 | 20.7 | 18.332 |
| 300 | 10.6350 | 158.7 | 25.3 | 22.8 | 19.981 |
| 350 | 10.6492 | 157.2 | 27.2 | 24.3 | 21.174 |
| 400 | 10.6640 | 155.7 | 28.7 | 25.4 | 22.058 |
| 450 | 10.6797 | 154.1 | 29.9 | 26.2 | 22.730 |
| 500 | 10.6957 | 152.5 | 30.9 | 26.8 | 23.256 |
| 600 | 10.7298 | 149.3 | 32.6 | 27.6 | 24.027 |
| 700 | 10.7658 | 146.1 | 34.0 | 28.1 | 24.575 |
| 800 | 10.8030 | 142.8 | 35.4 | 28.5 | 25.000 |
| 900 | 10.8419 | 139.4 | 36.7 | 28.7 | 25.356 |
| 1000 | 10.8824 | 136.0 | 38.0 | 28.9 | 25.672 |

#### Error bars

The first-order calculation was repeated with a supercell of 1620 atoms, a mesh of 8×8×2 and strains of ±1.0%. Its lowest mode is 0.51 THz. At 300 K the two runs give the following.

| Run | α along a (10⁻⁶/K) | along b | along c | α volume | γ = αBV/Cv | Static B (GPa) | Cp (J/(K mol of atoms)) | Entropy (J/(K mol of atoms)) |
| --- | --- | --- | --- | --- | --- | --- | --- | --- |
| Main | 9.46 | 9.90 | 3.63 | 22.84 | 1.22 | 166.41 | 19.82 | 20.94 |
| Repeated | 9.60 | 9.97 | 3.53 | 22.98 | 1.23 | 166.46 | 19.82 | 20.94 |

The fit over volume was repeated without an outer volume.

| Fit | B (GPa) | α volume (10⁻⁶/K) |
| --- | --- | --- |
| All volumes | 158.71 | 25.32 |
| Without the smallest | 159.94 | 25.21 |
| Without the largest | 155.77 | 25.62 |

| Value | Source | Arithmetic | Change |
| --- | --- | --- | --- |
| Volume expansion, first order (10⁻⁶/K) | supercell, mesh and strain | 22.98 − 22.84 | 0.14 |
| Volume expansion, first order (10⁻⁶/K) | the two theories | 25.32 − 22.84 | 2.48 |
| Volume expansion, quasi-harmonic over volume (10⁻⁶/K) | the two theories | 22.84 − 25.32 | −2.48 |
| Volume expansion, quasi-harmonic over volume (10⁻⁶/K) | the fit's range | 25.62 − 25.32 | 0.30 |
| Grüneisen parameter, αBV/Cv | supercell, mesh and strain | 1.23 − 1.22 | 0.01 |
| Grüneisen parameter, αBV/Cv | the two theories | 2.48 × 0.0536, which is BV/Cv in 10⁶ K | 0.13 |
| Cp (J/(K mol of atoms)) | supercell, mesh and strain | 19.82 − 19.82 | 0.00 |
| Cp (J/(K mol of atoms)) | the expansion's bar | 2 × 2.48/22.84 × 0.16, which is Cp − Cv | 0.03 |
| Vibrational entropy (J/(K mol of atoms)) | supercell, mesh and strain | 20.94 − 20.94 | 0.00 |
| Static bulk modulus (GPa) | supercell, mesh and strain | 166.46 − 166.41 | 0.05 |
| Bulk modulus, quasi-harmonic over volume (GPa) | the fit's range | 155.77 − 158.71 | −2.94 |

A value's bar is the root of the sum of the squares of its changes, and at least one in the last place that is printed.

### The polymorph's values

| At 300 K | Value | Error bar | The bar covers | Spread among orderings |
| --- | --- | --- | --- | --- |
| Volume expansion, first order (10⁻⁶/K) | 22.8 | ±2.8 | supercell, mesh and strain; the two theories | 0.1 |
| Volume expansion, quasi-harmonic over volume (10⁻⁶/K) | 25.6 | ±2.8 | the two theories; the fit's range | 0.2 |
| Grüneisen parameter, αBV/Cv | 1.22 | ±0.15 | supercell, mesh and strain; the two theories | 0.00 |
| Cp (J/(K mol of atoms)) | 19.82 | ±0.04 | supercell, mesh and strain; the expansion's bar | 0.00 |
| Vibrational entropy (J/(K mol of atoms)) | 20.93 | ±0.01 | supercell, mesh and strain | 0.00 |
| Static bulk modulus (GPa) | 166.1 | ±0.1 | supercell, mesh and strain | 0.1 |
| Bulk modulus, quasi-harmonic over volume (GPa) | 157.1 | ±1.1 | the fit's range | 0.8 |
| Cp (J/(g K)) | 0.526 | ±0.001 | supercell, mesh and strain; the expansion's bar | 0.000 |
| Debye temperature of the hot limit, from the mean square frequency (K) | 709 | not calculated | nothing | 0 |

The linear expansion of ordering F3-1 at 300 K, to first order and in 10⁻⁶/K, is:

| Run | Along a | Along b | Along c | Least principal value | Middle | Greatest |
| --- | --- | --- | --- | --- | --- | --- |
| Main | 9.4 | 9.4 | 3.7 | 3.7 | 9.3 | 9.8 |
| Repeated with other settings | 9.6 | 9.5 | 3.6 | 3.6 | 9.5 | 9.9 |

Each error bar is the weighted mean of the orderings' own. No bar covers anharmonicity beyond the quasi-harmonic level or the functional's error. The potential has no spins, so magnetic order, its heat capacity and its coupling to the lattice are left out. No separate long-range electric term is added to the phonons, so the splitting of longitudinal from transverse optical modes is missing at Γ and rough near it. Values above room temperature assume that the phase survives.

## Thermal conductivity of the lattice of polymorph F3

The phonons here are calculated in the learned interatomic potential that was used for the structure search.

Phonons carry heat in two ways. Each mode travels as a particle until it is scattered, which gives κ = Σ c·v·v·τ/V from its heat capacity c, group velocity v and lifetime τ. Where branches lie closer together than their widths, heat also passes between them like a wave. That second part, the coherence, comes from the terms of the Green–Kubo formula that join two different branches at one wave vector, each weighted by a Lorentzian of their difference in frequency with the sum of their widths. It is negligible in simple crystals, but its share grows with temperature, and it can dominate in large or soft cells. Both need the modes' widths, and so the cubic part of the energy.

Polymorph F3 is an ensemble of orderings. The values are for ordering F3-1 (P1, 54 atoms), ordering F3-126 (P1, 54 atoms) and ordering F3-514 (P1, 54 atoms), which stand for 50%, 39% and 10% of its weight at 300 K, each for itself and for any uncalculated orderings that are assigned to it. Its values are their averages with those weights, scaled to add up to one, at every temperature, and a spread is their weighted standard deviation. Each is a periodic ordering, so disorder within a crystal isn't included.

### Ordering F3-1

The structure (54 atoms in the primitive cell) is at rest in the potential, and its harmonic constants come from a supercell of 3348 atoms.

#### How anharmonic it is

Six supercells were drawn at each temperature from the harmonic phonons' own distribution of displacements, with zero-point motion and without modes under 0.3 THz. The measure is the rms of the force that the harmonic constants miss, over the rms of the whole force. The test's supercell is smaller than the phonons', and has harmonic constants of its own. Perturbation theory is taken here to be rough where that passes 0.4.

| T (K) | All atoms | O | Fe | Ni | Cu |
| --- | --- | --- | --- | --- | --- |
| 100 | 0.194 | 0.183 | 0.220 | 0.214 | 0.192 |
| 300 | 0.243 | 0.234 | 0.272 | 0.245 | 0.233 |
| 600 | 0.325 | 0.320 | 0.370 | 0.315 | 0.281 |

#### Third-order force constants

Each atom of the primitive cell was moved by ±0.03 Å along each axis, together with each atom within 4.89 Å of it, in a supercell of 378 atoms. That took 91,368 supercells. From the force F on a third atom, Φ = −[F(+,+) − F(+,−) − F(−,+) + F(−,−)]/(4h²), where h is the step. The constants were kept for the 57,186 ordered sets of three atoms, the first in the primitive cell, that all lie within that range of one another. They should not depend on the order of the three, and averaging over the orders changed them by 0.68%. They should also sum to zero over any one atom, since moving the whole crystal costs nothing. The cut-off breaks that rule slightly, and restoring it changed them by 0.98%.

#### Widths

A mode decays into two others, or merges with one, at a rate given by the golden rule, and its width is that rate over 2π. The sum runs over a mesh of 108 wave vectors, of which 56 are distinct, with tetrahedra for the conservation of energy. Natural isotopes add a width that doesn't depend on temperature. Widths here are full widths in THz, and a lifetime is τ = 1/(2π × width). These are the optical modes at Γ. The rule fails for a mode that is wider than its frequency, and overstates the isotopes' width in a flat branch. No separate long-range electric term is added to the phonons, so the splitting of longitudinal from transverse optical modes is missing at Γ and rough near it.

| Mode | THz | Width at 100 K | 300 K | 600 K | From isotopes | Lifetime at 300 K (ps) |
| --- | --- | --- | --- | --- | --- | --- |
| 4 | 0.82 | 0.0008 | 0.0043 | 0.0094 | 0.0000 | 37.3 |
| 5 | 0.82 | 0.0008 | 0.0042 | 0.0092 | 0.0000 | 38.0 |
| 6 | 0.85 | 0.0003 | 0.0017 | 0.0036 | 0.0000 | 96.4 |
| 7 | 0.86 | 0.0003 | 0.0017 | 0.0036 | 0.0000 | 95.7 |
| 8 | 1.74 | 0.0138 | 0.0791 | 0.1747 | 0.0000 | 2.01 |
| 9 | 1.76 | 0.0123 | 0.0674 | 0.1478 | 0.0000 | 2.36 |
| 10 | 2.38 | 0.0069 | 0.0485 | 0.1089 | 0.0001 | 3.27 |
| 11 | 2.39 | 0.0072 | 0.0474 | 0.1055 | 0.0002 | 3.35 |
| 12 | 2.74 | 0.0084 | 0.0542 | 0.1209 | 0.0008 | 2.89 |
| 13 | 2.77 | 0.0077 | 0.0499 | 0.1111 | 0.0014 | 3.11 |
| 14 | 2.79 | 0.0054 | 0.0356 | 0.0797 | 0.0026 | 4.16 |
| 15 | 2.81 | 0.0051 | 0.0313 | 0.0697 | 0.0026 | 4.69 |
| 16 | 2.89 | 0.0018 | 0.0119 | 0.0269 | 0.0074 | 8.24 |
| 17 | 2.89 | 0.0017 | 0.0117 | 0.0266 | 0.0075 | 8.27 |
| 18 | 2.90 | 0.0017 | 0.0120 | 0.0272 | 0.0074 | 8.20 |
| 19 | 2.91 | 0.0017 | 0.0118 | 0.0267 | 0.0066 | 8.62 |
| 20 | 2.91 | 0.0014 | 0.0098 | 0.0223 | 0.0085 | 8.68 |
| 21 | 2.93 | 0.0022 | 0.0150 | 0.0341 | 0.0088 | 6.68 |
| 22 | 2.94 | 0.0014 | 0.0083 | 0.0185 | 0.0084 | 9.50 |
| 23 | 2.94 | 0.0021 | 0.0146 | 0.0331 | 0.0098 | 6.51 |
| 24 | 3.00 | 0.0013 | 0.0087 | 0.0198 | 0.0024 | 14.3 |
| 25 | 3.00 | 0.0015 | 0.0100 | 0.0230 | 0.0021 | 13.1 |
| 26 | 3.33 | 0.0020 | 0.0112 | 0.0253 | 0.0002 | 14.0 |
| 27 | 3.37 | 0.0022 | 0.0120 | 0.0267 | 0.0002 | 13.0 |
| 28 | 3.68 | 0.0011 | 0.0086 | 0.0201 | 0.0003 | 17.9 |
| 29 | 3.68 | 0.0011 | 0.0085 | 0.0199 | 0.0003 | 18.1 |
| 30 | 3.80 | 0.0081 | 0.0483 | 0.1068 | 0.0005 | 3.26 |
| 31 | 3.83 | 0.0075 | 0.0443 | 0.0980 | 0.0005 | 3.55 |
| 32 | 3.97 | 0.0080 | 0.0517 | 0.1153 | 0.0006 | 3.04 |
| 33 | 4.00 | 0.0088 | 0.0551 | 0.1225 | 0.0007 | 2.85 |
| 34 | 4.14 | 0.0211 | 0.1389 | 0.3111 | 0.0021 | 1.13 |
| 35 | 4.41 | 0.0276 | 0.1408 | 0.3044 | 0.0026 | 1.11 |
| 36 | 4.42 | 0.0118 | 0.0904 | 0.2065 | 0.0012 | 1.74 |
| 37 | 4.45 | 0.0124 | 0.0980 | 0.2248 | 0.0012 | 1.61 |
| 38 | 4.62 | 0.0133 | 0.0732 | 0.1604 | 0.0012 | 2.14 |
| 39 | 4.70 | 0.0144 | 0.0793 | 0.1740 | 0.0016 | 1.97 |
| 40 | 4.75 | 0.0098 | 0.0587 | 0.1299 | 0.0018 | 2.63 |
| 41 | 4.83 | 0.0085 | 0.0490 | 0.1085 | 0.0018 | 3.13 |
| 42 | 4.93 | 0.0185 | 0.1115 | 0.2461 | 0.0018 | 1.40 |
| 43 | 4.95 | 0.0183 | 0.1054 | 0.2310 | 0.0016 | 1.49 |
| 44 | 5.05 | 0.0207 | 0.1178 | 0.2574 | 0.0030 | 1.32 |
| 45 | 5.08 | 0.0222 | 0.1214 | 0.2645 | 0.0030 | 1.28 |
| 46 | 5.44 | 0.0145 | 0.0855 | 0.1890 | 0.0067 | 1.72 |
| 47 | 5.45 | 0.0160 | 0.0935 | 0.2070 | 0.0101 | 1.54 |
| 48 | 5.48 | 0.0154 | 0.0894 | 0.1977 | 0.0042 | 1.70 |
| 49 | 5.50 | 0.0139 | 0.0790 | 0.1737 | 0.0037 | 1.93 |
| 50 | 6.02 | 0.0667 | 0.2870 | 0.6102 | 0.0012 | 0.552 |
| 51 | 6.05 | 0.0729 | 0.3144 | 0.6682 | 0.0012 | 0.504 |
| 52 | 6.09 | 0.0505 | 0.2384 | 0.5101 | 0.0015 | 0.663 |
| 53 | 6.09 | 0.0546 | 0.2538 | 0.5430 | 0.0014 | 0.624 |
| 54 | 6.30 | 0.0167 | 0.0769 | 0.1657 | 0.0025 | 2.01 |
| 55 | 6.42 | 0.0140 | 0.0619 | 0.1334 | 0.0016 | 2.51 |
| 56 | 6.44 | 0.0193 | 0.0923 | 0.1986 | 0.0032 | 1.67 |
| 57 | 6.54 | 0.0295 | 0.1439 | 0.3110 | 0.0023 | 1.09 |
| 58 | 6.56 | 0.0260 | 0.1293 | 0.2801 | 0.0023 | 1.21 |
| 59 | 6.58 | 0.0150 | 0.0671 | 0.1441 | 0.0021 | 2.30 |
| 60 | 7.56 | 0.1344 | 0.5548 | 1.1700 | 0.0007 | 0.287 |
| 61 | 7.65 | 0.1139 | 0.4485 | 0.9421 | 0.0011 | 0.354 |
| 62 | 7.67 | 0.0654 | 0.2563 | 0.5398 | 0.0023 | 0.615 |
| 63 | 7.77 | 0.0510 | 0.1987 | 0.4195 | 0.0022 | 0.792 |
| 64 | 7.78 | 0.0611 | 0.2305 | 0.4843 | 0.0025 | 0.683 |
| 65 | 7.89 | 0.0589 | 0.2158 | 0.4517 | 0.0035 | 0.726 |
| 66 | 7.97 | 0.0828 | 0.3024 | 0.6301 | 0.0017 | 0.523 |
| 67 | 8.03 | 0.0646 | 0.2514 | 0.5287 | 0.0020 | 0.628 |
| 68 | 8.09 | 0.0771 | 0.2812 | 0.5859 | 0.0031 | 0.560 |
| 69 | 8.20 | 0.0759 | 0.2770 | 0.5782 | 0.0012 | 0.572 |
| 70 | 8.30 | 0.0673 | 0.2364 | 0.4909 | 0.0026 | 0.666 |
| 71 | 8.33 | 0.0846 | 0.3373 | 0.7102 | 0.0006 | 0.471 |
| 72 | 8.35 | 0.0661 | 0.2317 | 0.4809 | 0.0011 | 0.684 |
| 73 | 8.45 | 0.0730 | 0.2520 | 0.5213 | 0.0019 | 0.627 |
| 74 | 8.51 | 0.0636 | 0.2009 | 0.4147 | 0.0005 | 0.790 |
| 75 | 8.57 | 0.0708 | 0.2578 | 0.5379 | 0.0025 | 0.611 |
| 76 | 8.62 | 0.0703 | 0.2579 | 0.5383 | 0.0022 | 0.612 |
| 77 | 8.74 | 0.0219 | 0.1150 | 0.2512 | 0.0024 | 1.36 |
| 78 | 9.07 | 0.1006 | 0.3219 | 0.6614 | 0.0023 | 0.491 |
| 79 | 9.10 | 0.1001 | 0.3107 | 0.6361 | 0.0029 | 0.507 |
| 80 | 9.24 | 0.0529 | 0.2060 | 0.4354 | 0.0043 | 0.757 |
| 81 | 9.27 | 0.0495 | 0.1945 | 0.4115 | 0.0043 | 0.801 |
| 82 | 9.38 | 0.0483 | 0.1927 | 0.4083 | 0.0033 | 0.812 |
| 83 | 9.39 | 0.0471 | 0.1871 | 0.3962 | 0.0036 | 0.835 |
| 84 | 9.47 | 0.0953 | 0.3177 | 0.6554 | 0.0034 | 0.496 |
| 85 | 9.50 | 0.0905 | 0.3056 | 0.6317 | 0.0028 | 0.516 |
| 86 | 9.89 | 0.0718 | 0.2096 | 0.4270 | 0.0017 | 0.753 |
| 87 | 10.03 | 0.0563 | 0.1850 | 0.3851 | 0.0008 | 0.857 |
| 88 | 10.93 | 0.1426 | 0.3869 | 0.7735 | 0.0066 | 0.404 |
| 89 | 10.94 | 0.1368 | 0.3724 | 0.7453 | 0.0064 | 0.420 |
| 90 | 11.34 | 0.1700 | 0.4262 | 0.8451 | 0.0010 | 0.373 |
| 91 | 11.35 | 0.1728 | 0.4320 | 0.8563 | 0.0012 | 0.367 |
| 92 | 11.41 | 0.1766 | 0.4352 | 0.8605 | 0.0016 | 0.364 |
| 93 | 11.42 | 0.1898 | 0.4626 | 0.9122 | 0.0016 | 0.343 |
| 94 | 11.52 | 0.1594 | 0.4075 | 0.8120 | 0.0101 | 0.381 |
| 95 | 11.55 | 0.1634 | 0.4217 | 0.8414 | 0.0066 | 0.372 |
| 96 | 11.58 | 0.1759 | 0.4550 | 0.9077 | 0.0022 | 0.348 |
| 97 | 11.62 | 0.1795 | 0.4566 | 0.9077 | 0.0018 | 0.347 |
| 98 | 11.68 | 0.1212 | 0.3175 | 0.6335 | 0.0003 | 0.501 |
| 99 | 11.79 | 0.2090 | 0.4915 | 0.9622 | 0.0002 | 0.324 |
| 100 | 11.80 | 0.2196 | 0.5118 | 1.0001 | 0.0002 | 0.311 |
| 101 | 11.93 | 0.1659 | 0.4289 | 0.8523 | 0.0016 | 0.370 |
| 102 | 11.99 | 0.1047 | 0.2734 | 0.5474 | 0.0013 | 0.579 |
| 103 | 12.01 | 0.0960 | 0.2495 | 0.4993 | 0.0011 | 0.635 |
| 104 | 12.10 | 0.1837 | 0.4522 | 0.8927 | 0.0008 | 0.351 |
| 105 | 12.14 | 0.1862 | 0.4510 | 0.8875 | 0.0009 | 0.352 |
| 106 | 12.52 | 0.0838 | 0.2323 | 0.4703 | 0.0006 | 0.684 |
| 107 | 12.54 | 0.0887 | 0.2416 | 0.4876 | 0.0010 | 0.656 |
| 108 | 12.56 | 0.0802 | 0.2220 | 0.4497 | 0.0004 | 0.716 |
| 109 | 12.58 | 0.0896 | 0.2437 | 0.4916 | 0.0009 | 0.651 |
| 110 | 12.60 | 0.1101 | 0.2849 | 0.5686 | 0.0009 | 0.557 |
| 111 | 12.62 | 0.1123 | 0.2916 | 0.5820 | 0.0009 | 0.544 |
| 112 | 13.54 | 0.0932 | 0.2111 | 0.4118 | 0.0074 | 0.729 |
| 113 | 13.55 | 0.0893 | 0.2071 | 0.4062 | 0.0079 | 0.740 |
| 114 | 13.63 | 0.1025 | 0.2290 | 0.4448 | 0.0069 | 0.675 |
| 115 | 13.65 | 0.0946 | 0.2134 | 0.4158 | 0.0047 | 0.730 |
| 116 | 13.67 | 0.0987 | 0.2209 | 0.4297 | 0.0043 | 0.707 |
| 117 | 13.67 | 0.1049 | 0.2342 | 0.4549 | 0.0065 | 0.661 |
| 118 | 14.05 | 0.3527 | 0.7549 | 1.4486 | 0.0001 | 0.211 |
| 119 | 14.53 | 0.1352 | 0.2817 | 0.5374 | 0.0011 | 0.563 |
| 120 | 14.57 | 0.1022 | 0.2217 | 0.4274 | 0.0039 | 0.705 |
| 121 | 14.64 | 0.1237 | 0.2570 | 0.4904 | 0.0010 | 0.617 |
| 122 | 14.66 | 0.1213 | 0.2562 | 0.4908 | 0.0017 | 0.617 |
| 123 | 14.70 | 0.1258 | 0.2557 | 0.4856 | 0.0008 | 0.620 |
| 124 | 14.77 | 0.0966 | 0.2050 | 0.3933 | 0.0008 | 0.773 |
| 125 | 14.83 | 0.1246 | 0.2714 | 0.5230 | 0.0005 | 0.585 |
| 126 | 14.87 | 0.1150 | 0.2524 | 0.4877 | 0.0000 | 0.630 |
| 127 | 14.95 | 0.1313 | 0.2790 | 0.5357 | 0.0003 | 0.570 |
| 128 | 14.97 | 0.1299 | 0.2738 | 0.5245 | 0.0002 | 0.581 |
| 129 | 15.06 | 0.0903 | 0.1916 | 0.3674 | 0.0003 | 0.829 |
| 130 | 15.11 | 0.0975 | 0.2057 | 0.3941 | 0.0003 | 0.773 |
| 131 | 15.37 | 0.4127 | 0.8069 | 1.5133 | 0.0006 | 0.197 |
| 132 | 15.57 | 0.0727 | 0.1617 | 0.3139 | 0.0007 | 0.980 |
| 133 | 15.62 | 0.0748 | 0.1659 | 0.3217 | 0.0013 | 0.952 |
| 134 | 15.64 | 0.0811 | 0.1772 | 0.3426 | 0.0019 | 0.889 |
| 135 | 15.70 | 0.1076 | 0.2259 | 0.4321 | 0.0018 | 0.699 |
| 136 | 15.73 | 0.0900 | 0.1935 | 0.3722 | 0.0019 | 0.815 |
| 137 | 15.75 | 0.2469 | 0.4818 | 0.9039 | 0.0017 | 0.329 |
| 138 | 15.79 | 0.1326 | 0.2683 | 0.5082 | 0.0016 | 0.590 |
| 139 | 16.76 | 0.2116 | 0.4009 | 0.7465 | 0.0025 | 0.394 |
| 140 | 16.77 | 0.2208 | 0.4160 | 0.7737 | 0.0043 | 0.379 |
| 141 | 16.85 | 0.1639 | 0.3259 | 0.6132 | 0.0046 | 0.481 |
| 142 | 17.07 | 0.0943 | 0.2060 | 0.3959 | 0.0033 | 0.760 |
| 143 | 17.08 | 0.0968 | 0.2101 | 0.4034 | 0.0026 | 0.748 |
| 144 | 17.11 | 0.0896 | 0.1954 | 0.3750 | 0.0199 | 0.739 |
| 145 | 18.13 | 0.0924 | 0.1680 | 0.3090 | 0.0000 | 0.947 |
| 146 | 18.21 | 0.0953 | 0.1731 | 0.3182 | 0.0028 | 0.905 |
| 147 | 18.27 | 0.0894 | 0.1600 | 0.2931 | 0.0012 | 0.987 |
| 148 | 18.27 | 0.1042 | 0.1858 | 0.3400 | 0.0015 | 0.850 |
| 149 | 18.28 | 0.0973 | 0.1767 | 0.3246 | 0.0026 | 0.888 |
| 150 | 18.36 | 0.0982 | 0.1775 | 0.3257 | 0.0052 | 0.871 |
| 151 | 19.64 | 0.1059 | 0.1889 | 0.3442 | 0.0045 | 0.823 |
| 152 | 19.70 | 0.1062 | 0.1901 | 0.3466 | 0.0114 | 0.790 |
| 153 | 19.74 | 0.1217 | 0.2159 | 0.3930 | 0.0107 | 0.702 |
| 154 | 19.77 | 0.1185 | 0.2130 | 0.3886 | 0.0056 | 0.728 |
| 155 | 19.80 | 0.1130 | 0.2014 | 0.3668 | 0.0024 | 0.781 |
| 156 | 19.85 | 0.1105 | 0.1983 | 0.3616 | 0.0137 | 0.751 |
| 157 | 20.40 | 0.1247 | 0.1988 | 0.3526 | 0.0009 | 0.797 |
| 158 | 20.45 | 0.0977 | 0.1567 | 0.2785 | 0.0028 | 0.997 |
| 159 | 20.49 | 0.1107 | 0.1781 | 0.3165 | 0.0052 | 0.868 |
| 160 | 21.05 | 0.0973 | 0.1565 | 0.2775 | 0.0029 | 0.999 |
| 161 | 21.35 | 0.1033 | 0.1667 | 0.2955 | 0.0006 | 0.951 |
| 162 | 21.36 | 0.1127 | 0.1823 | 0.3234 | 0.0007 | 0.870 |

Over the whole mesh at 300 K, with the branches numbered by frequency and the means weighted by heat capacity:

| Branch | Mean THz | Heat capacity (kJ/(m³ K)) | Mean speed (km/s) | Mean width (THz) | Particle conductivity (mW/(m K)) |
| --- | --- | --- | --- | --- | --- |
| 1 | 2.04 | 23.9 | 1.958 | 0.0252 | 630.3 |
| 2 | 2.13 | 23.9 | 1.740 | 0.0228 | 603.7 |
| 3 | 2.21 | 23.8 | 1.630 | 0.0247 | 290.9 |
| 4 | 2.30 | 24.1 | 1.474 | 0.0191 | 381.3 |
| 5 | 2.39 | 24.0 | 1.278 | 0.0210 | 225.6 |
| 6 | 2.49 | 24.0 | 0.781 | 0.0207 | 85.9 |
| 7 | 2.56 | 24.0 | 1.114 | 0.0257 | 1183.8 |
| 8 | 2.63 | 24.0 | 0.698 | 0.0257 | 146.6 |
| 9 | 2.71 | 24.0 | 0.618 | 0.0262 | 55.2 |
| 10 | 2.77 | 23.9 | 0.671 | 0.0224 | 307.6 |
| 11 | 2.81 | 23.9 | 0.451 | 0.0220 | 39.1 |
| 12 | 2.84 | 23.9 | 0.266 | 0.0214 | 5.9 |
| 13 | 2.86 | 23.9 | 0.306 | 0.0230 | 9.3 |
| 14 | 2.88 | 23.9 | 0.203 | 0.0215 | 3.3 |
| 15 | 2.90 | 23.9 | 0.189 | 0.0209 | 3.5 |
| 16 | 2.92 | 23.9 | 0.169 | 0.0204 | 2.7 |
| 17 | 2.93 | 23.9 | 0.247 | 0.0200 | 9.6 |
| 18 | 2.95 | 23.9 | 0.156 | 0.0185 | 2.6 |
| 19 | 3.02 | 23.9 | 0.571 | 0.0223 | 33.5 |
| 20 | 3.17 | 23.8 | 0.944 | 0.0378 | 53.7 |
| 21 | 3.27 | 23.8 | 1.071 | 0.0444 | 46.9 |
| 22 | 3.36 | 23.8 | 0.968 | 0.0486 | 58.0 |
| 23 | 3.46 | 23.7 | 0.919 | 0.0536 | 24.9 |
| 24 | 3.59 | 23.7 | 1.022 | 0.0547 | 53.1 |
| 25 | 3.72 | 23.6 | 0.915 | 0.0611 | 38.7 |
| 26 | 3.84 | 23.6 | 0.894 | 0.0588 | 76.9 |
| 27 | 3.95 | 23.5 | 0.760 | 0.0603 | 80.2 |
| 28 | 4.03 | 23.5 | 0.361 | 0.0651 | 4.1 |
| 29 | 4.11 | 23.5 | 0.493 | 0.0716 | 14.3 |
| 30 | 4.17 | 23.5 | 0.510 | 0.0723 | 18.8 |
| 31 | 4.23 | 23.4 | 0.606 | 0.0822 | 9.9 |
| 32 | 4.30 | 23.4 | 0.424 | 0.0804 | 5.0 |
| 33 | 4.36 | 23.4 | 0.704 | 0.0737 | 12.6 |
| 34 | 4.44 | 23.3 | 0.742 | 0.0777 | 24.8 |
| 35 | 4.51 | 23.3 | 0.738 | 0.0709 | 12.0 |
| 36 | 4.59 | 23.3 | 0.620 | 0.0745 | 9.0 |
| 37 | 4.67 | 23.2 | 0.643 | 0.0790 | 9.5 |
| 38 | 4.74 | 23.2 | 0.698 | 0.0773 | 11.5 |
| 39 | 4.80 | 23.2 | 0.554 | 0.0774 | 8.7 |
| 40 | 4.86 | 23.1 | 0.534 | 0.0824 | 7.4 |
| 41 | 4.91 | 23.1 | 0.628 | 0.0826 | 10.0 |
| 42 | 4.97 | 23.1 | 0.720 | 0.0827 | 16.3 |
| 43 | 5.02 | 23.1 | 0.616 | 0.0835 | 8.5 |
| 44 | 5.09 | 23.0 | 0.564 | 0.0912 | 6.0 |
| 45 | 5.15 | 23.0 | 0.609 | 0.0943 | 6.7 |
| 46 | 5.21 | 23.0 | 0.738 | 0.0939 | 11.3 |
| 47 | 5.28 | 22.9 | 0.854 | 0.0905 | 12.8 |
| 48 | 5.35 | 22.9 | 0.845 | 0.0923 | 15.2 |
| 49 | 5.42 | 22.9 | 0.720 | 0.0922 | 9.9 |
| 50 | 5.48 | 22.8 | 0.888 | 0.0997 | 14.1 |
| 51 | 5.56 | 22.8 | 0.850 | 0.1080 | 11.7 |
| 52 | 5.65 | 22.7 | 0.527 | 0.1069 | 4.5 |
| 53 | 5.73 | 22.7 | 0.595 | 0.1075 | 5.0 |
| 54 | 5.83 | 22.6 | 0.618 | 0.1065 | 5.8 |
| 55 | 6.02 | 22.5 | 1.023 | 0.1080 | 13.5 |
| 56 | 6.14 | 22.5 | 1.310 | 0.1146 | 24.7 |
| 57 | 6.32 | 22.4 | 1.107 | 0.1289 | 16.6 |
| 58 | 6.41 | 22.3 | 1.343 | 0.1268 | 25.6 |
| 59 | 6.55 | 22.2 | 2.023 | 0.1366 | 48.7 |
| 60 | 6.68 | 22.1 | 1.606 | 0.1620 | 27.7 |
| 61 | 6.80 | 22.1 | 1.618 | 0.1610 | 26.2 |
| 62 | 6.91 | 22.0 | 1.166 | 0.1635 | 16.1 |
| 63 | 7.04 | 21.9 | 1.323 | 0.1650 | 22.4 |
| 64 | 7.15 | 21.8 | 1.047 | 0.1771 | 13.3 |
| 65 | 7.28 | 21.8 | 1.534 | 0.1719 | 23.9 |
| 66 | 7.62 | 21.5 | 0.936 | 0.2364 | 7.3 |
| 67 | 7.74 | 21.4 | 0.969 | 0.2827 | 8.1 |
| 68 | 7.90 | 21.3 | 0.862 | 0.3011 | 5.0 |
| 69 | 8.04 | 21.2 | 0.894 | 0.3025 | 5.0 |
| 70 | 8.22 | 21.1 | 0.843 | 0.3213 | 4.4 |
| 71 | 8.40 | 21.0 | 0.830 | 0.3073 | 4.9 |
| 72 | 8.58 | 20.8 | 0.583 | 0.3450 | 1.6 |
| 73 | 8.68 | 20.8 | 0.602 | 0.2811 | 2.3 |
| 74 | 8.77 | 20.7 | 0.635 | 0.3138 | 1.9 |
| 75 | 8.87 | 20.6 | 0.607 | 0.2858 | 2.0 |
| 76 | 8.99 | 20.5 | 0.749 | 0.2973 | 2.5 |
| 77 | 9.12 | 20.4 | 0.876 | 0.2737 | 4.0 |
| 78 | 9.19 | 20.4 | 0.715 | 0.2715 | 2.5 |
| 79 | 9.27 | 20.3 | 0.835 | 0.2771 | 4.2 |
| 80 | 9.34 | 20.3 | 0.753 | 0.2694 | 3.3 |
| 81 | 9.45 | 20.2 | 0.855 | 0.3350 | 3.1 |
| 82 | 9.51 | 20.1 | 0.766 | 0.3304 | 2.6 |
| 83 | 9.64 | 20.0 | 0.658 | 0.3518 | 2.1 |
| 84 | 9.75 | 20.0 | 0.828 | 0.3044 | 3.5 |
| 85 | 9.85 | 19.9 | 0.836 | 0.3115 | 3.5 |
| 86 | 9.95 | 19.8 | 0.830 | 0.3152 | 3.6 |
| 87 | 10.08 | 19.7 | 1.313 | 0.3589 | 5.8 |
| 88 | 10.30 | 19.5 | 1.295 | 0.3528 | 6.0 |
| 89 | 10.41 | 19.4 | 1.187 | 0.2917 | 7.3 |
| 90 | 10.55 | 19.3 | 1.246 | 0.2952 | 9.5 |
| 91 | 10.92 | 19.0 | 0.418 | 0.4646 | 0.6 |
| 92 | 11.02 | 18.9 | 0.720 | 0.4552 | 2.9 |
| 93 | 11.15 | 18.8 | 0.717 | 0.4642 | 1.8 |
| 94 | 11.22 | 18.7 | 0.902 | 0.5262 | 2.2 |
| 95 | 11.35 | 18.6 | 1.085 | 0.4303 | 4.2 |
| 96 | 11.51 | 18.5 | 0.133 | 0.5353 | 0.0 |
| 97 | 11.54 | 18.5 | 0.140 | 0.5484 | 0.0 |
| 98 | 11.64 | 18.4 | 0.171 | 0.5518 | 0.1 |
| 99 | 11.68 | 18.3 | 0.152 | 0.5757 | 0.1 |
| 100 | 11.90 | 18.1 | 1.025 | 0.5185 | 2.5 |
| 101 | 12.00 | 18.1 | 0.806 | 0.5004 | 2.3 |
| 102 | 12.10 | 18.0 | 0.508 | 0.4977 | 0.8 |
| 103 | 12.30 | 17.8 | 0.723 | 0.4347 | 1.7 |
| 104 | 12.35 | 17.8 | 0.722 | 0.4313 | 1.6 |
| 105 | 12.42 | 17.7 | 0.682 | 0.3761 | 2.0 |
| 106 | 12.66 | 17.5 | 0.445 | 0.3421 | 0.7 |
| 107 | 12.72 | 17.4 | 0.398 | 0.3131 | 0.6 |
| 108 | 12.77 | 17.4 | 0.477 | 0.3075 | 0.9 |
| 109 | 12.86 | 17.3 | 0.597 | 0.3306 | 1.2 |
| 110 | 12.91 | 17.3 | 0.525 | 0.3285 | 1.0 |
| 111 | 13.01 | 17.2 | 0.657 | 0.3524 | 1.3 |
| 112 | 13.31 | 16.9 | 0.681 | 0.2891 | 2.0 |
| 113 | 13.35 | 16.9 | 0.662 | 0.2801 | 1.8 |
| 114 | 13.40 | 16.8 | 0.636 | 0.3040 | 1.7 |
| 115 | 13.52 | 16.7 | 0.599 | 0.2750 | 1.4 |
| 116 | 13.60 | 16.6 | 0.462 | 0.2645 | 0.9 |
| 117 | 13.67 | 16.6 | 0.376 | 0.2597 | 0.6 |
| 118 | 13.94 | 16.3 | 0.633 | 0.2952 | 1.6 |
| 119 | 14.03 | 16.3 | 0.730 | 0.2939 | 1.9 |
| 120 | 14.14 | 16.2 | 0.664 | 0.2994 | 1.6 |
| 121 | 14.31 | 16.0 | 0.490 | 0.2908 | 1.1 |
| 122 | 14.37 | 16.0 | 0.526 | 0.2932 | 1.1 |
| 123 | 14.42 | 15.9 | 0.509 | 0.2784 | 1.1 |
| 124 | 14.51 | 15.8 | 0.559 | 0.2678 | 1.3 |
| 125 | 14.55 | 15.8 | 0.480 | 0.2612 | 0.9 |
| 126 | 14.60 | 15.7 | 0.535 | 0.2550 | 1.1 |
| 127 | 15.37 | 15.0 | 0.894 | 0.3030 | 3.1 |
| 128 | 15.47 | 15.0 | 0.704 | 0.2949 | 1.9 |
| 129 | 15.55 | 14.9 | 0.705 | 0.2857 | 2.1 |
| 130 | 15.81 | 14.6 | 0.876 | 0.2512 | 2.9 |
| 131 | 15.90 | 14.6 | 0.853 | 0.2606 | 2.7 |
| 132 | 16.00 | 14.5 | 0.801 | 0.2647 | 2.2 |
| 133 | 16.13 | 14.4 | 0.661 | 0.2134 | 2.1 |
| 134 | 16.21 | 14.3 | 0.798 | 0.2378 | 2.8 |
| 135 | 16.32 | 14.2 | 0.700 | 0.2490 | 2.0 |
| 136 | 16.48 | 14.1 | 0.824 | 0.2610 | 2.5 |
| 137 | 16.58 | 14.0 | 0.842 | 0.3047 | 3.0 |
| 138 | 16.69 | 13.9 | 0.883 | 0.3244 | 2.5 |
| 139 | 16.88 | 13.7 | 0.259 | 0.3432 | 0.2 |
| 140 | 16.94 | 13.6 | 0.268 | 0.3437 | 0.2 |
| 141 | 17.00 | 13.6 | 0.294 | 0.3284 | 0.3 |
| 142 | 17.14 | 13.5 | 0.136 | 0.2535 | 0.1 |
| 143 | 17.19 | 13.4 | 0.152 | 0.2689 | 0.1 |
| 144 | 17.25 | 13.4 | 0.193 | 0.2768 | 0.1 |
| 145 | 18.41 | 12.4 | 0.485 | 0.2089 | 0.8 |
| 146 | 18.48 | 12.3 | 0.529 | 0.2088 | 1.0 |
| 147 | 18.56 | 12.2 | 0.499 | 0.2036 | 0.9 |
| 148 | 18.65 | 12.2 | 0.691 | 0.2001 | 1.8 |
| 149 | 18.69 | 12.1 | 0.707 | 0.2011 | 1.9 |
| 150 | 18.74 | 12.1 | 0.675 | 0.1989 | 1.8 |
| 151 | 19.44 | 11.5 | 0.900 | 0.2005 | 3.4 |
| 152 | 19.49 | 11.5 | 0.870 | 0.2000 | 3.2 |
| 153 | 19.53 | 11.4 | 0.807 | 0.2035 | 2.9 |
| 154 | 19.86 | 11.2 | 0.294 | 0.2119 | 0.3 |
| 155 | 19.91 | 11.1 | 0.282 | 0.2036 | 0.3 |
| 156 | 19.97 | 11.1 | 0.301 | 0.1917 | 0.3 |
| 157 | 20.10 | 11.0 | 0.537 | 0.1887 | 1.3 |
| 158 | 20.15 | 10.9 | 0.568 | 0.1756 | 1.5 |
| 159 | 20.19 | 10.9 | 0.596 | 0.1664 | 1.6 |
| 160 | 20.66 | 10.5 | 0.735 | 0.1519 | 2.3 |
| 161 | 20.75 | 10.4 | 0.936 | 0.1548 | 3.5 |
| 162 | 20.84 | 10.4 | 0.919 | 0.1571 | 3.4 |

The heat capacity comes to 3.11 MJ/(m³ K), and the last column to 5.21 W/(m K). The mean mode moves at 0.75 km/s and has a width of 0.20 THz, against a mean spacing between branches of 21.42/162 = 0.13 THz. Weighted by the particle conductivity, the median speed is 2.98 km/s, the median lifetime 17 ps and the median mean free path 47 nm.

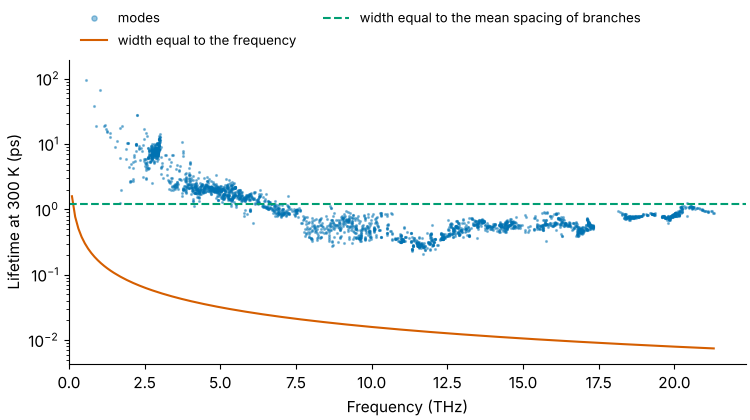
The lifetimes at 300 K of 2,500 modes of ordering F3-1, picked at random from the mesh's distinct wave vectors. Modes below the dashed line overlap their neighbours, as do some above it where branches crowd. Below the solid line a mode would hardly oscillate, and none of those drawn lies there.

#### The conductivity

Conductivities are in W/(m K). x, y and z are the Cartesian axes in which the conventional cell's unit vectors are a = (1.000, 0.000, 0.000), b = (0.500, 0.866, 0.000), c = (0.071, 0.000, 0.997).

| T (K) | xx | yy | zz | yz | xz | xy | Mean as particles | Mean between branches | Mean in total | Width ÷ frequency, capped at 100%, mean by heat capacity |
| --- | --- | --- | --- | --- | --- | --- | --- | --- | --- | --- |
| 50 | 54.687 | 54.589 | 126.367 | 0.003 | 0.239 | 0.034 | 78.489 | 0.059 | 78.548 | 0.1% |
| 100 | 16.473 | 16.361 | 38.561 | −0.035 | 0.109 | 0.034 | 23.479 | 0.320 | 23.799 | 0.4% |
| 150 | 9.155 | 9.103 | 21.314 | −0.025 | 0.040 | 0.019 | 12.603 | 0.588 | 13.191 | 0.9% |
| 200 | 6.535 | 6.511 | 14.819 | −0.016 | 0.019 | 0.009 | 8.521 | 0.767 | 9.288 | 1.3% |
| 300 | 4.457 | 4.455 | 9.576 | −0.008 | 0.007 | 0.001 | 5.215 | 0.948 | 6.162 | 2.1% |
| 400 | 3.542 | 3.547 | 7.332 | −0.003 | 0.003 | −0.002 | 3.790 | 1.018 | 4.807 | 2.8% |
| 500 | 3.008 | 3.015 | 6.072 | −0.001 | 0.001 | −0.002 | 2.988 | 1.043 | 4.032 | 3.5% |
| 600 | 2.651 | 2.658 | 5.255 | 0.000 | −0.001 | −0.002 | 2.471 | 1.050 | 3.521 | 4.2% |
| 750 | 2.288 | 2.295 | 4.447 | 0.002 | −0.002 | −0.002 | 1.965 | 1.045 | 3.010 | 5.3% |
| 900 | 2.041 | 2.047 | 3.909 | 0.002 | −0.003 | −0.002 | 1.633 | 1.033 | 2.666 | 6.3% |

At 300 K the principal values are 4.45, 4.46 and 9.58, and the terms between branches give 15% of the mean. From 300 to 600 K the mean goes as T to the power −0.81, where particles with a classical heat capacity would give −1. The value at 50 K hangs on few modes, and is the least sure.

With the heat capacity C, the mean conductivity gives the diffusivity κ/C, which sets how fast a change of temperature spreads, and the effusivity √(κC), which sets how much heat a surface takes up.

| T (K) | κ (W/(m K)) | C (MJ/(m³ K)) | Diffusivity (mm²/s) | Effusivity (W √s/(m² K)) |
| --- | --- | --- | --- | --- |
| 100 | 23.8 | 1.34 | 17.7 | 5650 |
| 300 | 6.16 | 3.11 | 1.98 | 4370 |
| 600 | 3.52 | 3.69 | 0.955 | 3600 |

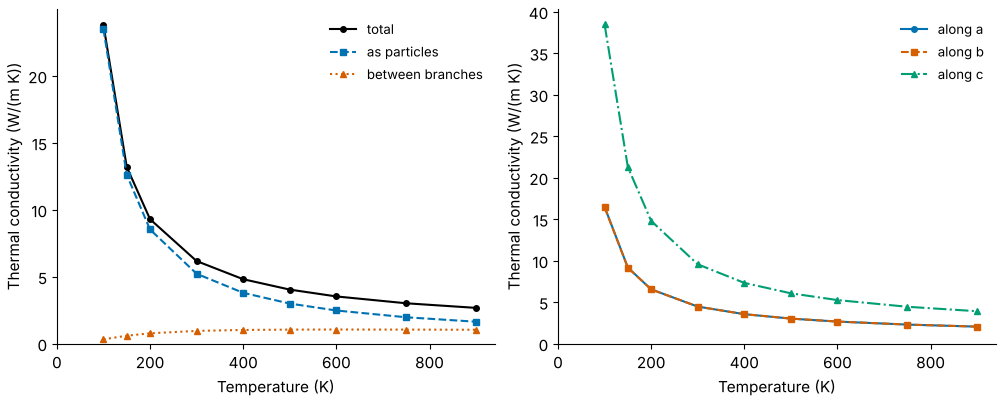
The lattice's thermal conductivity of ordering F3-1, from the first run (on a mesh, with Lorentzian lines), as the mean over directions with its two parts (left), and in total along the conventional cell's axes (right).

#### Which phonons carry it

| Frequency (THz) | Particle conductivity at 300 K (mW/(m K)) |
| --- | --- |
| 0.00 to 1.07 | 621.3 |
| 1.07 to 2.14 | 2373.4 |
| 2.14 to 3.22 | 1121.2 |
| 3.22 to 4.29 | 392.7 |
| 4.29 to 5.36 | 164.2 |
| 5.36 to 6.43 | 148.3 |
| 6.43 to 7.51 | 175.3 |
| 7.51 to 8.58 | 36.0 |
| 8.58 to 9.65 | 31.1 |
| 9.65 to 10.72 | 38.4 |
| 10.72 to 11.80 | 13.6 |
| 11.80 to 12.87 | 12.9 |
| 12.87 to 13.94 | 13.6 |
| 13.94 to 15.01 | 10.0 |
| 15.01 to 16.08 | 18.8 |
| 16.08 to 17.16 | 11.7 |
| 17.16 to 18.23 | 0.2 |
| 18.23 to 19.30 | 10.9 |
| 19.30 to 20.37 | 11.8 |
| 20.37 to 21.45 | 9.2 |

| Mean free path up to (nm) | Share of the particle conductivity |
| --- | --- |
| 0.48 | 1.0% |
| 0.96 | 3.5% |
| 1.9 | 7.3% |
| 3.9 | 13.8% |
| 7.7 | 19.9% |
| 15 | 28.2% |
| 31 | 39.6% |
| 62 | 58.3% |
| 124 | 64.0% |
| 247 | 71.3% |
| 495 | 71.3% |

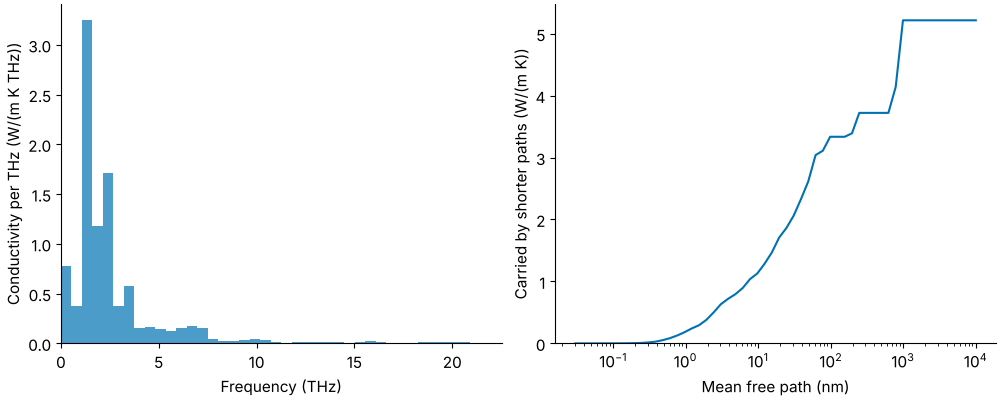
Which phonons of ordering F3-1 carry the particle part of the conductivity at 300 K, by frequency (left) and accumulated over mean free path (right). Half of it comes from under 1.8 THz, and half from paths shorter than 47 nm.

Walls a distance L apart add a rate of about v/L to each mode. This is the mean conductivity with them, taking the terms between branches as unchanged, beside that of an isotopically pure crystal.

| T (K) | Large crystal | L = 10 nm | L = 30 nm | L = 100 nm | L = 1,000 nm | No isotopes |
| --- | --- | --- | --- | --- | --- | --- |
| 100 | 23.8 | 2.26 | 4.21 | 7.54 | 15.5 | 25.0 |
| 300 | 6.16 | 2.40 | 3.12 | 3.95 | 5.34 | 6.23 |
| 600 | 3.52 | 2.01 | 2.36 | 2.73 | 3.30 | 3.54 |

#### Convergence

At 300 K, as means over directions in W/(m K):

| Run | Wave vectors | Range of the constants (Å) | As particles | Between branches | Total |
| --- | --- | --- | --- | --- | --- |
| Main | 108 | 4.89 | 5.215 | 0.948 | 6.162 |
| Coarser mesh | 36 | 4.89 | 3.087 | 1.004 | 4.090 |
| Coarser mesh and shorter range | 36 | 3.99 | 3.282 | 1.004 | 4.286 |

The runs' differences give an error bar on the mean at 300 K. Where the finer mesh gives more, what a mesh misses is taken to go as its spacing.

| Source | Arithmetic | Change (W/(m K)) |
| --- | --- | --- |
| Mesh, carried on to an endless one | (6.162 − 4.090)/(∛(108/36) − 1) | 4.685 |
| Range of the constants | 4.286 − 4.090 | 0.196 |

The root of the sum of their squares is 4.689 W/(m K).

A finite mesh misses the longest sound waves, and relaxation times treat collisions that keep the crystal momentum as if they resisted the flow. Both tend to make the value too low, and leaving out four-phonon scattering and defects makes it too high.

### Ordering F3-126

The structure (54 atoms in the primitive cell) is at rest in the potential, and its harmonic constants come from a supercell of 3132 atoms.

#### How anharmonic it is

Six supercells were drawn at each temperature from the harmonic phonons' own distribution of displacements, with zero-point motion and without modes under 0.3 THz. The measure is the rms of the force that the harmonic constants miss, over the rms of the whole force. The test's supercell is smaller than the phonons', and has harmonic constants of its own. Perturbation theory is taken here to be rough where that passes 0.4.

| T (K) | All atoms | Fe | Cu | O | Ni |
| --- | --- | --- | --- | --- | --- |
| 100 | 0.190 | 0.212 | 0.184 | 0.180 | 0.215 |
| 300 | 0.231 | 0.261 | 0.202 | 0.227 | 0.236 |
| 600 | 0.325 | 0.362 | 0.279 | 0.318 | 0.334 |

#### Third-order force constants

Each atom of the primitive cell was moved by ±0.03 Å along each axis, together with each atom within 4.87 Å of it, in a supercell of 378 atoms. That took 91,368 supercells. From the force F on a third atom, Φ = −[F(+,+) − F(+,−) − F(−,+) + F(−,−)]/(4h²), where h is the step. The constants were kept for the 57,186 ordered sets of three atoms, the first in the primitive cell, that all lie within that range of one another. They should not depend on the order of the three, and averaging over the orders changed them by 0.74%. They should also sum to zero over any one atom, since moving the whole crystal costs nothing. The cut-off breaks that rule slightly, and restoring it changed them by 0.98%.

#### Widths

A mode decays into two others, or merges with one, at a rate given by the golden rule, and its width is that rate over 2π. The sum runs over a mesh of 108 wave vectors, of which 56 are distinct, with tetrahedra for the conservation of energy. Natural isotopes add a width that doesn't depend on temperature. Widths here are full widths in THz, and a lifetime is τ = 1/(2π × width). These are the optical modes at Γ. The rule fails for a mode that is wider than its frequency, and overstates the isotopes' width in a flat branch. No separate long-range electric term is added to the phonons, so the splitting of longitudinal from transverse optical modes is missing at Γ and rough near it.

| Mode | THz | Width at 100 K | 300 K | 600 K | From isotopes | Lifetime at 300 K (ps) |
| --- | --- | --- | --- | --- | --- | --- |
| 4 | 0.82 | 0.0007 | 0.0040 | 0.0089 | 0.0000 | 39.5 |
| 5 | 0.82 | 0.0008 | 0.0042 | 0.0093 | 0.0000 | 37.5 |
| 6 | 0.85 | 0.0003 | 0.0017 | 0.0037 | 0.0000 | 95.7 |
| 7 | 0.86 | 0.0004 | 0.0017 | 0.0038 | 0.0000 | 91.3 |
| 8 | 1.67 | 0.0158 | 0.1338 | 0.3061 | 0.0000 | 1.19 |
| 9 | 1.68 | 0.0102 | 0.0671 | 0.1503 | 0.0000 | 2.37 |
| 10 | 2.38 | 0.0070 | 0.0480 | 0.1074 | 0.0001 | 3.31 |
| 11 | 2.39 | 0.0069 | 0.0446 | 0.0991 | 0.0002 | 3.55 |
| 12 | 2.73 | 0.0086 | 0.0579 | 0.1295 | 0.0019 | 2.66 |
| 13 | 2.75 | 0.0078 | 0.0500 | 0.1113 | 0.0018 | 3.07 |
| 14 | 2.78 | 0.0071 | 0.0463 | 0.1037 | 0.0014 | 3.34 |
| 15 | 2.84 | 0.0032 | 0.0193 | 0.0428 | 0.0050 | 6.56 |
| 16 | 2.88 | 0.0013 | 0.0089 | 0.0201 | 0.0073 | 9.81 |
| 17 | 2.90 | 0.0016 | 0.0109 | 0.0246 | 0.0082 | 8.34 |
| 18 | 2.91 | 0.0014 | 0.0095 | 0.0213 | 0.0086 | 8.78 |
| 19 | 2.91 | 0.0016 | 0.0106 | 0.0239 | 0.0083 | 8.44 |
| 20 | 2.93 | 0.0022 | 0.0155 | 0.0351 | 0.0092 | 6.43 |
| 21 | 2.93 | 0.0012 | 0.0077 | 0.0175 | 0.0087 | 9.70 |
| 22 | 2.95 | 0.0027 | 0.0191 | 0.0434 | 0.0073 | 6.01 |
| 23 | 2.96 | 0.0017 | 0.0113 | 0.0255 | 0.0054 | 9.57 |
| 24 | 3.00 | 0.0013 | 0.0089 | 0.0205 | 0.0030 | 13.4 |
| 25 | 3.01 | 0.0013 | 0.0089 | 0.0203 | 0.0018 | 15.0 |
| 26 | 3.33 | 0.0020 | 0.0111 | 0.0250 | 0.0002 | 14.1 |
| 27 | 3.39 | 0.0020 | 0.0108 | 0.0244 | 0.0002 | 14.4 |
| 28 | 3.68 | 0.0011 | 0.0087 | 0.0202 | 0.0002 | 17.9 |
| 29 | 3.69 | 0.0011 | 0.0082 | 0.0192 | 0.0002 | 18.8 |
| 30 | 3.83 | 0.0071 | 0.0445 | 0.0989 | 0.0004 | 3.54 |
| 31 | 3.85 | 0.0069 | 0.0431 | 0.0958 | 0.0004 | 3.66 |
| 32 | 3.95 | 0.0135 | 0.0841 | 0.1864 | 0.0007 | 1.88 |
| 33 | 3.98 | 0.0122 | 0.0766 | 0.1700 | 0.0006 | 2.06 |
| 34 | 4.02 | 0.0137 | 0.0873 | 0.1947 | 0.0011 | 1.80 |
| 35 | 4.40 | 0.0120 | 0.0874 | 0.1987 | 0.0022 | 1.78 |
| 36 | 4.45 | 0.0124 | 0.0965 | 0.2209 | 0.0025 | 1.61 |
| 37 | 4.54 | 0.0192 | 0.1126 | 0.2476 | 0.0032 | 1.38 |
| 38 | 4.59 | 0.0125 | 0.0655 | 0.1428 | 0.0017 | 2.37 |
| 39 | 4.67 | 0.0149 | 0.0847 | 0.1860 | 0.0012 | 1.85 |
| 40 | 4.77 | 0.0086 | 0.0548 | 0.1223 | 0.0013 | 2.83 |
| 41 | 4.85 | 0.0073 | 0.0438 | 0.0972 | 0.0013 | 3.53 |
| 42 | 4.89 | 0.0182 | 0.1108 | 0.2449 | 0.0015 | 1.42 |
| 43 | 4.92 | 0.0186 | 0.1077 | 0.2362 | 0.0014 | 1.46 |
| 44 | 5.07 | 0.0234 | 0.1275 | 0.2773 | 0.0023 | 1.23 |
| 45 | 5.11 | 0.0204 | 0.1140 | 0.2488 | 0.0030 | 1.36 |
| 46 | 5.41 | 0.0124 | 0.0777 | 0.1733 | 0.0068 | 1.88 |
| 47 | 5.46 | 0.0140 | 0.0851 | 0.1892 | 0.0040 | 1.79 |
| 48 | 5.49 | 0.0123 | 0.0757 | 0.1681 | 0.0051 | 1.97 |
| 49 | 5.55 | 0.0137 | 0.0818 | 0.1811 | 0.0040 | 1.86 |
| 50 | 6.07 | 0.0544 | 0.2520 | 0.5384 | 0.0013 | 0.628 |
| 51 | 6.07 | 0.0546 | 0.2547 | 0.5446 | 0.0013 | 0.622 |
| 52 | 6.13 | 0.0662 | 0.2845 | 0.6020 | 0.0010 | 0.558 |
| 53 | 6.15 | 0.0626 | 0.2761 | 0.5858 | 0.0012 | 0.574 |
| 54 | 6.34 | 0.0159 | 0.0710 | 0.1528 | 0.0018 | 2.19 |
| 55 | 6.38 | 0.0131 | 0.0582 | 0.1254 | 0.0014 | 2.67 |
| 56 | 6.53 | 0.0246 | 0.1190 | 0.2570 | 0.0021 | 1.31 |
| 57 | 6.55 | 0.0249 | 0.1193 | 0.2575 | 0.0019 | 1.31 |
| 58 | 6.56 | 0.0274 | 0.1285 | 0.2769 | 0.0016 | 1.22 |
| 59 | 6.85 | 0.0214 | 0.0868 | 0.1835 | 0.0048 | 1.74 |
| 60 | 7.55 | 0.1037 | 0.4170 | 0.8787 | 0.0007 | 0.381 |
| 61 | 7.58 | 0.0910 | 0.3546 | 0.7454 | 0.0013 | 0.447 |
| 62 | 7.65 | 0.1069 | 0.4303 | 0.9062 | 0.0011 | 0.369 |
| 63 | 7.70 | 0.0778 | 0.3088 | 0.6509 | 0.0017 | 0.513 |
| 64 | 7.80 | 0.0484 | 0.1861 | 0.3917 | 0.0023 | 0.845 |
| 65 | 7.87 | 0.0514 | 0.1899 | 0.3982 | 0.0026 | 0.827 |
| 66 | 7.92 | 0.0793 | 0.3059 | 0.6418 | 0.0025 | 0.516 |
| 67 | 8.01 | 0.0786 | 0.2949 | 0.6173 | 0.0019 | 0.536 |
| 68 | 8.14 | 0.0746 | 0.2746 | 0.5733 | 0.0022 | 0.575 |
| 69 | 8.18 | 0.0848 | 0.3151 | 0.6589 | 0.0014 | 0.503 |
| 70 | 8.28 | 0.0766 | 0.2712 | 0.5627 | 0.0036 | 0.579 |
| 71 | 8.30 | 0.0885 | 0.3304 | 0.6894 | 0.0023 | 0.478 |
| 72 | 8.38 | 0.0640 | 0.2487 | 0.5232 | 0.0017 | 0.636 |
| 73 | 8.43 | 0.0755 | 0.2482 | 0.5110 | 0.0017 | 0.637 |
| 74 | 8.53 | 0.0674 | 0.2377 | 0.4953 | 0.0011 | 0.667 |
| 75 | 8.59 | 0.0796 | 0.3001 | 0.6283 | 0.0025 | 0.526 |
| 76 | 8.66 | 0.0729 | 0.2586 | 0.5382 | 0.0015 | 0.612 |
| 77 | 8.74 | 0.0212 | 0.1127 | 0.2467 | 0.0032 | 1.37 |
| 78 | 8.82 | 0.1503 | 0.4965 | 1.0186 | 0.0014 | 0.320 |
| 79 | 8.83 | 0.1389 | 0.4541 | 0.9314 | 0.0012 | 0.350 |
| 80 | 9.24 | 0.0489 | 0.1986 | 0.4217 | 0.0044 | 0.784 |
| 81 | 9.26 | 0.0467 | 0.1920 | 0.4087 | 0.0039 | 0.813 |
| 82 | 9.34 | 0.0562 | 0.2119 | 0.4457 | 0.0042 | 0.736 |
| 83 | 9.36 | 0.0512 | 0.1985 | 0.4190 | 0.0050 | 0.782 |
| 84 | 9.38 | 0.0482 | 0.1906 | 0.4036 | 0.0044 | 0.816 |
| 85 | 9.40 | 0.0413 | 0.1709 | 0.3640 | 0.0033 | 0.914 |
| 86 | 9.89 | 0.0702 | 0.2086 | 0.4258 | 0.0027 | 0.753 |
| 87 | 10.10 | 0.0595 | 0.1964 | 0.4085 | 0.0034 | 0.796 |
| 88 | 10.89 | 0.1713 | 0.4672 | 0.9355 | 0.0022 | 0.339 |
| 89 | 10.90 | 0.1684 | 0.4575 | 0.9155 | 0.0067 | 0.343 |
| 90 | 11.31 | 0.1597 | 0.4037 | 0.8010 | 0.0015 | 0.393 |
| 91 | 11.34 | 0.1714 | 0.4263 | 0.8441 | 0.0025 | 0.371 |
| 92 | 11.38 | 0.1473 | 0.3737 | 0.7417 | 0.0012 | 0.424 |
| 93 | 11.42 | 0.1869 | 0.4585 | 0.9051 | 0.0019 | 0.346 |
| 94 | 11.43 | 0.1982 | 0.4839 | 0.9548 | 0.0021 | 0.327 |
| 95 | 11.54 | 0.1659 | 0.4243 | 0.8451 | 0.0075 | 0.369 |
| 96 | 11.56 | 0.1658 | 0.4240 | 0.8445 | 0.0077 | 0.369 |
| 97 | 11.59 | 0.1847 | 0.4730 | 0.9412 | 0.0016 | 0.335 |
| 98 | 11.62 | 0.1630 | 0.4238 | 0.8460 | 0.0012 | 0.374 |
| 99 | 11.78 | 0.2180 | 0.5099 | 0.9971 | 0.0001 | 0.312 |
| 100 | 11.82 | 0.2148 | 0.5026 | 0.9828 | 0.0002 | 0.317 |
| 101 | 12.09 | 0.1449 | 0.3599 | 0.7121 | 0.0007 | 0.441 |
| 102 | 12.10 | 0.1648 | 0.4047 | 0.7985 | 0.0007 | 0.393 |
| 103 | 12.11 | 0.1288 | 0.3165 | 0.6249 | 0.0006 | 0.502 |
| 104 | 12.15 | 0.1581 | 0.3832 | 0.7542 | 0.0007 | 0.415 |
| 105 | 12.29 | 0.1451 | 0.3751 | 0.7450 | 0.0018 | 0.422 |
| 106 | 12.53 | 0.0773 | 0.2157 | 0.4376 | 0.0004 | 0.737 |
| 107 | 12.54 | 0.0761 | 0.2141 | 0.4348 | 0.0004 | 0.742 |
| 108 | 12.55 | 0.0818 | 0.2244 | 0.4537 | 0.0006 | 0.707 |
| 109 | 12.57 | 0.0821 | 0.2276 | 0.4610 | 0.0007 | 0.697 |
| 110 | 12.60 | 0.1053 | 0.2828 | 0.5683 | 0.0017 | 0.559 |
| 111 | 12.63 | 0.1064 | 0.2863 | 0.5753 | 0.0013 | 0.553 |
| 112 | 13.57 | 0.0902 | 0.2034 | 0.3965 | 0.0079 | 0.753 |
| 113 | 13.58 | 0.0857 | 0.1997 | 0.3922 | 0.0087 | 0.763 |
| 114 | 13.64 | 0.1123 | 0.2555 | 0.4978 | 0.0093 | 0.601 |
| 115 | 13.65 | 0.0976 | 0.2191 | 0.4265 | 0.0067 | 0.705 |
| 116 | 13.67 | 0.0974 | 0.2204 | 0.4299 | 0.0053 | 0.705 |
| 117 | 13.68 | 0.1124 | 0.2515 | 0.4886 | 0.0077 | 0.614 |
| 118 | 14.13 | 0.4041 | 0.8497 | 1.6239 | 0.0005 | 0.187 |
| 119 | 14.38 | 0.0927 | 0.1985 | 0.3815 | 0.0029 | 0.790 |
| 120 | 14.62 | 0.1123 | 0.2433 | 0.4690 | 0.0024 | 0.648 |
| 121 | 14.67 | 0.1192 | 0.2473 | 0.4720 | 0.0012 | 0.641 |
| 122 | 14.69 | 0.1216 | 0.2521 | 0.4810 | 0.0011 | 0.629 |
| 123 | 14.71 | 0.1228 | 0.2510 | 0.4771 | 0.0009 | 0.632 |
| 124 | 14.88 | 0.1031 | 0.2244 | 0.4330 | 0.0005 | 0.708 |
| 125 | 14.90 | 0.1268 | 0.2698 | 0.5181 | 0.0002 | 0.589 |
| 126 | 14.94 | 0.1148 | 0.2460 | 0.4729 | 0.0008 | 0.645 |
| 127 | 14.96 | 0.1178 | 0.2502 | 0.4801 | 0.0005 | 0.635 |
| 128 | 15.01 | 0.0964 | 0.1999 | 0.3810 | 0.0002 | 0.796 |
| 129 | 15.06 | 0.0921 | 0.1980 | 0.3808 | 0.0003 | 0.802 |
| 130 | 15.12 | 0.0936 | 0.2009 | 0.3865 | 0.0005 | 0.790 |
| 131 | 15.40 | 0.3460 | 0.6767 | 1.2694 | 0.0008 | 0.235 |
| 132 | 15.62 | 0.0760 | 0.1681 | 0.3256 | 0.0017 | 0.938 |
| 133 | 15.66 | 0.0784 | 0.1725 | 0.3338 | 0.0012 | 0.917 |
| 134 | 15.68 | 0.0779 | 0.1724 | 0.3341 | 0.0015 | 0.915 |
| 135 | 15.71 | 0.0753 | 0.1678 | 0.3255 | 0.0014 | 0.940 |
| 136 | 15.72 | 0.1113 | 0.2321 | 0.4431 | 0.0013 | 0.682 |
| 137 | 15.73 | 0.1519 | 0.3077 | 0.5830 | 0.0014 | 0.515 |
| 138 | 15.78 | 0.2122 | 0.4177 | 0.7853 | 0.0017 | 0.379 |
| 139 | 16.53 | 0.1456 | 0.2974 | 0.5623 | 0.0038 | 0.528 |
| 140 | 16.75 | 0.2077 | 0.3973 | 0.7418 | 0.0028 | 0.398 |
| 141 | 16.77 | 0.2150 | 0.4064 | 0.7565 | 0.0042 | 0.388 |
| 142 | 17.08 | 0.0987 | 0.2119 | 0.4058 | 0.0025 | 0.742 |
| 143 | 17.09 | 0.0909 | 0.1981 | 0.3805 | 0.0045 | 0.786 |
| 144 | 17.26 | 0.1159 | 0.2393 | 0.4545 | 0.0068 | 0.647 |
| 145 | 18.14 | 0.0875 | 0.1578 | 0.2895 | 0.0000 | 1.01 |
| 146 | 18.15 | 0.0877 | 0.1573 | 0.2884 | 0.0003 | 1.01 |
| 147 | 18.21 | 0.0927 | 0.1678 | 0.3081 | 0.0020 | 0.938 |
| 148 | 18.28 | 0.0905 | 0.1638 | 0.3007 | 0.0021 | 0.959 |
| 149 | 18.35 | 0.0945 | 0.1701 | 0.3117 | 0.0047 | 0.911 |
| 150 | 18.39 | 0.0993 | 0.1769 | 0.3237 | 0.0034 | 0.883 |
| 151 | 19.61 | 0.1089 | 0.1914 | 0.3478 | 0.0037 | 0.815 |
| 152 | 19.64 | 0.1092 | 0.1954 | 0.3564 | 0.0052 | 0.793 |
| 153 | 19.69 | 0.1115 | 0.1998 | 0.3643 | 0.0119 | 0.752 |
| 154 | 19.79 | 0.1213 | 0.2168 | 0.3950 | 0.0033 | 0.723 |
| 155 | 19.84 | 0.1058 | 0.1873 | 0.3406 | 0.0093 | 0.810 |
| 156 | 19.88 | 0.1116 | 0.1983 | 0.3607 | 0.0140 | 0.750 |
| 157 | 20.40 | 0.1153 | 0.1845 | 0.3276 | 0.0010 | 0.858 |
| 158 | 20.46 | 0.0943 | 0.1518 | 0.2698 | 0.0026 | 1.03 |
| 159 | 20.51 | 0.1118 | 0.1795 | 0.3187 | 0.0031 | 0.872 |
| 160 | 21.05 | 0.0924 | 0.1482 | 0.2626 | 0.0029 | 1.05 |
| 161 | 21.35 | 0.0942 | 0.1523 | 0.2701 | 0.0006 | 1.04 |
| 162 | 21.38 | 0.1127 | 0.1804 | 0.3193 | 0.0007 | 0.879 |

Over the whole mesh at 300 K, with the branches numbered by frequency and the means weighted by heat capacity:

| Branch | Mean THz | Heat capacity (kJ/(m³ K)) | Mean speed (km/s) | Mean width (THz) | Particle conductivity (mW/(m K)) |
| --- | --- | --- | --- | --- | --- |
| 1 | 2.04 | 23.9 | 2.002 | 0.0240 | 709.7 |
| 2 | 2.13 | 23.9 | 1.692 | 0.0210 | 604.6 |
| 3 | 2.21 | 23.8 | 1.652 | 0.0226 | 306.0 |
| 4 | 2.30 | 24.1 | 1.400 | 0.0191 | 345.9 |
| 5 | 2.39 | 24.0 | 1.352 | 0.0201 | 236.0 |
| 6 | 2.48 | 24.0 | 0.825 | 0.0213 | 86.3 |
| 7 | 2.56 | 24.0 | 1.073 | 0.0253 | 1175.7 |
| 8 | 2.63 | 24.0 | 0.763 | 0.0223 | 210.8 |
| 9 | 2.72 | 24.0 | 0.603 | 0.0254 | 43.9 |
| 10 | 2.77 | 23.9 | 0.722 | 0.0216 | 321.2 |
| 11 | 2.81 | 23.9 | 0.391 | 0.0215 | 35.0 |
| 12 | 2.84 | 23.9 | 0.378 | 0.0212 | 34.5 |
| 13 | 2.87 | 23.9 | 0.259 | 0.0221 | 7.8 |
| 14 | 2.88 | 23.9 | 0.210 | 0.0220 | 3.7 |
| 15 | 2.90 | 23.9 | 0.242 | 0.0212 | 5.0 |
| 16 | 2.92 | 23.9 | 0.184 | 0.0205 | 3.7 |
| 17 | 2.93 | 23.9 | 0.216 | 0.0193 | 4.8 |
| 18 | 2.95 | 23.9 | 0.170 | 0.0183 | 3.4 |
| 19 | 3.03 | 23.9 | 0.572 | 0.0220 | 34.1 |
| 20 | 3.17 | 23.8 | 1.077 | 0.0376 | 63.0 |
| 21 | 3.26 | 23.8 | 0.985 | 0.0449 | 44.0 |
| 22 | 3.35 | 23.8 | 1.113 | 0.0473 | 69.7 |
| 23 | 3.46 | 23.7 | 0.924 | 0.0527 | 27.4 |
| 24 | 3.61 | 23.7 | 1.054 | 0.0563 | 50.4 |
| 25 | 3.72 | 23.6 | 0.852 | 0.0679 | 31.8 |
| 26 | 3.84 | 23.6 | 0.982 | 0.0553 | 94.0 |
| 27 | 3.97 | 23.5 | 0.679 | 0.0569 | 83.7 |
| 28 | 4.05 | 23.5 | 0.597 | 0.0642 | 14.2 |
| 29 | 4.12 | 23.5 | 0.399 | 0.0730 | 5.0 |
| 30 | 4.18 | 23.4 | 0.579 | 0.0730 | 19.9 |
| 31 | 4.24 | 23.4 | 0.601 | 0.0714 | 20.2 |
| 32 | 4.30 | 23.4 | 0.607 | 0.0733 | 11.1 |
| 33 | 4.36 | 23.4 | 0.731 | 0.0727 | 13.8 |
| 34 | 4.44 | 23.3 | 0.736 | 0.0725 | 37.3 |
| 35 | 4.51 | 23.3 | 0.667 | 0.0726 | 10.5 |
| 36 | 4.57 | 23.3 | 0.627 | 0.0748 | 9.3 |
| 37 | 4.66 | 23.2 | 0.701 | 0.0779 | 11.5 |
| 38 | 4.72 | 23.2 | 0.622 | 0.0760 | 10.3 |
| 39 | 4.79 | 23.2 | 0.703 | 0.0778 | 11.9 |
| 40 | 4.86 | 23.1 | 0.574 | 0.0810 | 7.2 |
| 41 | 4.91 | 23.1 | 0.688 | 0.0798 | 14.9 |
| 42 | 4.97 | 23.1 | 0.745 | 0.0826 | 13.7 |
| 43 | 5.03 | 23.1 | 0.596 | 0.0813 | 6.8 |
| 44 | 5.09 | 23.0 | 0.674 | 0.0901 | 13.2 |
| 45 | 5.14 | 23.0 | 0.557 | 0.0930 | 5.7 |
| 46 | 5.21 | 23.0 | 0.707 | 0.0892 | 10.7 |
| 47 | 5.27 | 22.9 | 0.637 | 0.0905 | 7.3 |
| 48 | 5.34 | 22.9 | 0.798 | 0.0918 | 12.6 |
| 49 | 5.41 | 22.9 | 0.807 | 0.0918 | 13.6 |
| 50 | 5.49 | 22.8 | 0.920 | 0.0956 | 15.8 |
| 51 | 5.55 | 22.8 | 0.786 | 0.1065 | 10.9 |
| 52 | 5.64 | 22.7 | 0.615 | 0.1057 | 6.7 |
| 53 | 5.74 | 22.7 | 0.638 | 0.1099 | 5.9 |
| 54 | 5.82 | 22.6 | 0.609 | 0.1060 | 6.0 |
| 55 | 6.02 | 22.5 | 1.035 | 0.1069 | 14.5 |
| 56 | 6.14 | 22.5 | 1.293 | 0.1158 | 26.1 |
| 57 | 6.33 | 22.4 | 1.117 | 0.1280 | 16.1 |
| 58 | 6.44 | 22.3 | 1.499 | 0.1321 | 28.0 |
| 59 | 6.56 | 22.2 | 1.976 | 0.1373 | 47.6 |
| 60 | 6.69 | 22.1 | 1.848 | 0.1524 | 37.2 |
| 61 | 6.81 | 22.1 | 1.385 | 0.1560 | 20.6 |
| 62 | 6.98 | 22.0 | 1.210 | 0.1647 | 16.3 |
| 63 | 7.07 | 21.9 | 1.160 | 0.1679 | 18.0 |
| 64 | 7.20 | 21.8 | 1.111 | 0.1631 | 16.9 |
| 65 | 7.33 | 21.7 | 1.169 | 0.1710 | 14.8 |
| 66 | 7.65 | 21.5 | 0.812 | 0.2371 | 5.5 |
| 67 | 7.79 | 21.4 | 0.886 | 0.2807 | 5.9 |
| 68 | 7.91 | 21.3 | 0.793 | 0.3034 | 5.1 |
| 69 | 8.05 | 21.2 | 0.919 | 0.2922 | 5.5 |
| 70 | 8.23 | 21.1 | 0.890 | 0.3160 | 5.1 |
| 71 | 8.41 | 21.0 | 0.804 | 0.3005 | 4.4 |
| 72 | 8.58 | 20.9 | 0.577 | 0.3564 | 1.5 |
| 73 | 8.69 | 20.8 | 0.570 | 0.2968 | 1.9 |
| 74 | 8.77 | 20.7 | 0.633 | 0.3300 | 1.9 |
| 75 | 8.86 | 20.6 | 0.547 | 0.3089 | 1.4 |
| 76 | 8.97 | 20.6 | 0.610 | 0.3226 | 1.8 |
| 77 | 9.05 | 20.5 | 0.668 | 0.2877 | 2.2 |
| 78 | 9.16 | 20.4 | 0.876 | 0.2884 | 3.9 |
| 79 | 9.25 | 20.3 | 0.776 | 0.2820 | 3.9 |
| 80 | 9.32 | 20.3 | 0.736 | 0.2804 | 2.7 |
| 81 | 9.39 | 20.2 | 0.507 | 0.3139 | 1.3 |
| 82 | 9.48 | 20.2 | 0.778 | 0.3336 | 2.5 |
| 83 | 9.56 | 20.1 | 0.970 | 0.3299 | 3.8 |
| 84 | 9.70 | 20.0 | 0.808 | 0.3289 | 3.2 |
| 85 | 9.79 | 19.9 | 0.855 | 0.3373 | 3.0 |
| 86 | 9.89 | 19.8 | 0.978 | 0.2896 | 5.6 |
| 87 | 10.02 | 19.7 | 0.857 | 0.3275 | 3.0 |
| 88 | 10.26 | 19.5 | 1.261 | 0.3631 | 5.7 |
| 89 | 10.39 | 19.4 | 1.251 | 0.3024 | 7.4 |
| 90 | 10.49 | 19.3 | 1.075 | 0.2793 | 7.6 |
| 91 | 10.95 | 19.0 | 0.241 | 0.5190 | 0.2 |
| 92 | 11.01 | 18.9 | 0.360 | 0.5219 | 0.4 |
| 93 | 11.16 | 18.8 | 0.733 | 0.5862 | 1.8 |
| 94 | 11.22 | 18.7 | 0.732 | 0.5562 | 1.8 |
| 95 | 11.39 | 18.6 | 0.711 | 0.4586 | 1.9 |
| 96 | 11.52 | 18.5 | 0.149 | 0.5457 | 0.0 |
| 97 | 11.55 | 18.4 | 0.165 | 0.5448 | 0.1 |
| 98 | 11.65 | 18.4 | 0.288 | 0.5368 | 0.4 |
| 99 | 11.68 | 18.3 | 0.212 | 0.5685 | 0.1 |
| 100 | 11.90 | 18.1 | 1.142 | 0.5321 | 3.1 |
| 101 | 12.00 | 18.1 | 0.769 | 0.5151 | 1.7 |
| 102 | 12.10 | 18.0 | 0.493 | 0.5052 | 0.6 |
| 103 | 12.31 | 17.8 | 0.750 | 0.4404 | 1.8 |
| 104 | 12.36 | 17.7 | 0.734 | 0.4307 | 1.6 |
| 105 | 12.46 | 17.7 | 0.781 | 0.3980 | 2.2 |
| 106 | 12.69 | 17.5 | 0.470 | 0.3194 | 0.8 |
| 107 | 12.74 | 17.4 | 0.390 | 0.2939 | 0.6 |
| 108 | 12.81 | 17.4 | 0.418 | 0.2867 | 0.7 |
| 109 | 12.88 | 17.3 | 0.538 | 0.3297 | 1.1 |
| 110 | 12.92 | 17.2 | 0.552 | 0.3343 | 1.1 |
| 111 | 13.03 | 17.2 | 0.580 | 0.3617 | 1.0 |
| 112 | 13.31 | 16.9 | 0.687 | 0.2802 | 2.0 |
| 113 | 13.36 | 16.9 | 0.684 | 0.2790 | 1.9 |
| 114 | 13.42 | 16.8 | 0.698 | 0.3422 | 1.7 |
| 115 | 13.57 | 16.7 | 0.508 | 0.2636 | 1.1 |
| 116 | 13.66 | 16.6 | 0.374 | 0.2490 | 0.7 |
| 117 | 13.73 | 16.5 | 0.333 | 0.2701 | 0.5 |
| 118 | 13.93 | 16.3 | 0.799 | 0.3117 | 2.2 |
| 119 | 14.01 | 16.3 | 0.747 | 0.2995 | 2.0 |
| 120 | 14.09 | 16.2 | 0.854 | 0.3166 | 2.4 |
| 121 | 14.32 | 16.0 | 0.402 | 0.2783 | 0.7 |
| 122 | 14.37 | 15.9 | 0.482 | 0.2750 | 1.0 |
| 123 | 14.43 | 15.9 | 0.473 | 0.2646 | 1.0 |
| 124 | 14.53 | 15.8 | 0.485 | 0.2673 | 0.9 |
| 125 | 14.58 | 15.8 | 0.520 | 0.2599 | 1.1 |
| 126 | 14.62 | 15.7 | 0.572 | 0.2454 | 1.4 |
| 127 | 15.38 | 15.0 | 0.823 | 0.2852 | 2.4 |
| 128 | 15.49 | 14.9 | 0.767 | 0.2840 | 2.2 |
| 129 | 15.57 | 14.9 | 0.705 | 0.2789 | 2.1 |
| 130 | 15.81 | 14.6 | 0.845 | 0.2430 | 2.9 |
| 131 | 15.90 | 14.6 | 0.909 | 0.2521 | 3.2 |
| 132 | 15.98 | 14.5 | 0.842 | 0.2539 | 2.7 |
| 133 | 16.18 | 14.3 | 0.771 | 0.2205 | 2.7 |
| 134 | 16.28 | 14.2 | 0.719 | 0.2258 | 2.3 |
| 135 | 16.35 | 14.2 | 0.721 | 0.2378 | 2.2 |
| 136 | 16.45 | 14.1 | 0.655 | 0.2576 | 1.9 |
| 137 | 16.57 | 14.0 | 0.818 | 0.2953 | 2.7 |
| 138 | 16.68 | 13.9 | 0.827 | 0.3341 | 2.2 |
| 139 | 16.83 | 13.7 | 0.434 | 0.3038 | 0.6 |
| 140 | 16.92 | 13.7 | 0.342 | 0.3356 | 0.3 |
| 141 | 16.99 | 13.6 | 0.327 | 0.3294 | 0.3 |
| 142 | 17.14 | 13.5 | 0.172 | 0.2535 | 0.1 |
| 143 | 17.21 | 13.4 | 0.184 | 0.2577 | 0.1 |
| 144 | 17.28 | 13.3 | 0.133 | 0.2624 | 0.1 |
| 145 | 18.39 | 12.4 | 0.451 | 0.2015 | 0.7 |
| 146 | 18.47 | 12.3 | 0.550 | 0.1984 | 1.1 |
| 147 | 18.55 | 12.3 | 0.512 | 0.2020 | 0.9 |
| 148 | 18.65 | 12.2 | 0.656 | 0.2013 | 1.6 |
| 149 | 18.72 | 12.1 | 0.620 | 0.2029 | 1.4 |
| 150 | 18.77 | 12.1 | 0.612 | 0.2021 | 1.4 |
| 151 | 19.45 | 11.5 | 0.759 | 0.1977 | 2.8 |
| 152 | 19.50 | 11.4 | 0.816 | 0.2042 | 2.7 |
| 153 | 19.55 | 11.4 | 0.726 | 0.2023 | 2.2 |
| 154 | 19.83 | 11.2 | 0.261 | 0.2114 | 0.2 |
| 155 | 19.89 | 11.1 | 0.322 | 0.1986 | 0.4 |
| 156 | 19.94 | 11.1 | 0.285 | 0.1892 | 0.3 |
| 157 | 20.09 | 11.0 | 0.533 | 0.1910 | 1.3 |
| 158 | 20.15 | 10.9 | 0.546 | 0.1782 | 1.3 |
| 159 | 20.20 | 10.9 | 0.539 | 0.1675 | 1.4 |
| 160 | 20.66 | 10.5 | 0.693 | 0.1578 | 1.9 |
| 161 | 20.77 | 10.4 | 0.878 | 0.1504 | 3.2 |
| 162 | 20.87 | 10.3 | 0.841 | 0.1577 | 2.9 |

The heat capacity comes to 3.11 MJ/(m³ K), and the last column to 5.42 W/(m K). The mean mode moves at 0.74 km/s and has a width of 0.20 THz, against a mean spacing between branches of 21.43/162 = 0.13 THz. Weighted by the particle conductivity, the median speed is 2.98 km/s, the median lifetime 18 ps and the median mean free path 48 nm.

#### The conductivity

Conductivities are in W/(m K). x, y and z are the Cartesian axes in which the conventional cell's unit vectors are a = (0.500, 0.866, 0.000), b = (0.500, −0.866, 0.000), c = (−0.070, 0.000, −0.998).

| T (K) | xx | yy | zz | yz | xz | xy | Mean as particles | Mean between branches | Mean in total | Width ÷ frequency, capped at 100%, mean by heat capacity |
| --- | --- | --- | --- | --- | --- | --- | --- | --- | --- | --- |
| 50 | 61.140 | 61.580 | 134.169 | 0.068 | 0.515 | −0.173 | 85.577 | 0.053 | 85.630 | 0.0% |
| 100 | 17.661 | 17.741 | 40.840 | −0.016 | 0.241 | −0.053 | 25.099 | 0.315 | 25.414 | 0.4% |
| 150 | 9.597 | 9.620 | 22.401 | −0.009 | 0.111 | −0.032 | 13.281 | 0.592 | 13.873 | 0.9% |
| 200 | 6.790 | 6.795 | 15.484 | −0.002 | 0.066 | −0.024 | 8.914 | 0.776 | 9.689 | 1.3% |
| 300 | 4.601 | 4.597 | 9.922 | 0.003 | 0.036 | −0.015 | 5.416 | 0.957 | 6.374 | 2.1% |
| 400 | 3.649 | 3.644 | 7.555 | 0.005 | 0.026 | −0.010 | 3.924 | 1.026 | 4.949 | 2.8% |
| 500 | 3.096 | 3.090 | 6.231 | 0.005 | 0.021 | −0.007 | 3.089 | 1.050 | 4.139 | 3.5% |
| 600 | 2.726 | 2.721 | 5.378 | 0.004 | 0.018 | −0.006 | 2.552 | 1.056 | 3.608 | 4.2% |
| 750 | 2.350 | 2.347 | 4.539 | 0.004 | 0.015 | −0.004 | 2.028 | 1.051 | 3.079 | 5.3% |
| 900 | 2.094 | 2.092 | 3.983 | 0.003 | 0.013 | −0.003 | 1.684 | 1.039 | 2.723 | 6.3% |

At 300 K the principal values are 4.58, 4.61 and 9.92, and the terms between branches give 15% of the mean. From 300 to 600 K the mean goes as T to the power −0.82, where particles with a classical heat capacity would give −1. The value at 50 K hangs on few modes, and is the least sure.

With the heat capacity C, the mean conductivity gives the diffusivity κ/C, which sets how fast a change of temperature spreads, and the effusivity √(κC), which sets how much heat a surface takes up.

| T (K) | κ (W/(m K)) | C (MJ/(m³ K)) | Diffusivity (mm²/s) | Effusivity (W √s/(m² K)) |
| --- | --- | --- | --- | --- |
| 100 | 25.4 | 1.34 | 18.9 | 5840 |
| 300 | 6.37 | 3.11 | 2.05 | 4450 |
| 600 | 3.61 | 3.69 | 0.979 | 3650 |

#### Which phonons carry it

| Frequency (THz) | Particle conductivity at 300 K (mW/(m K)) |
| --- | --- |
| 0.00 to 1.07 | 689.5 |
| 1.07 to 2.15 | 2425.6 |
| 2.15 to 3.22 | 1157.2 |
| 3.22 to 4.29 | 437.5 |
| 4.29 to 5.36 | 183.0 |
| 5.36 to 6.44 | 155.3 |
| 6.44 to 7.51 | 169.8 |
| 7.51 to 8.58 | 32.7 |
| 8.58 to 9.65 | 27.7 |
| 9.65 to 10.73 | 33.9 |
| 10.73 to 11.80 | 8.9 |
| 11.80 to 12.87 | 13.0 |
| 12.87 to 13.94 | 13.9 |
| 13.94 to 15.02 | 9.9 |
| 15.02 to 16.09 | 18.9 |
| 16.09 to 17.16 | 11.5 |
| 17.16 to 18.23 | 0.2 |
| 18.23 to 19.31 | 8.8 |
| 19.31 to 20.38 | 11.0 |
| 20.38 to 21.45 | 8.1 |

| Mean free path up to (nm) | Share of the particle conductivity |
| --- | --- |
| 0.48 | 1.0% |
| 0.96 | 3.1% |
| 1.9 | 6.8% |
| 3.9 | 12.9% |
| 7.7 | 18.6% |
| 15 | 28.0% |
| 31 | 37.5% |
| 62 | 57.5% |
| 124 | 63.6% |
| 247 | 70.7% |
| 495 | 70.7% |

Walls a distance L apart add a rate of about v/L to each mode. This is the mean conductivity with them, taking the terms between branches as unchanged, beside that of an isotopically pure crystal.

| T (K) | Large crystal | L = 10 nm | L = 30 nm | L = 100 nm | L = 1,000 nm | No isotopes |
| --- | --- | --- | --- | --- | --- | --- |
| 100 | 25.4 | 2.31 | 4.34 | 7.88 | 16.4 | 26.7 |
| 300 | 6.37 | 2.43 | 3.17 | 4.03 | 5.48 | 6.44 |
| 600 | 3.61 | 2.03 | 2.39 | 2.77 | 3.36 | 3.62 |

#### Convergence

At 300 K, as means over directions in W/(m K):

| Run | Wave vectors | Range of the constants (Å) | As particles | Between branches | Total |
| --- | --- | --- | --- | --- | --- |
| Main | 108 | 4.87 | 5.416 | 0.957 | 6.374 |
| Coarser mesh | 36 | 4.87 | 3.252 | 1.005 | 4.257 |
| Coarser mesh and shorter range | 36 | 3.99 | 3.394 | 1.006 | 4.400 |

The runs' differences give an error bar on the mean at 300 K. Where the finer mesh gives more, what a mesh misses is taken to go as its spacing.

| Source | Arithmetic | Change (W/(m K)) |
| --- | --- | --- |
| Mesh, carried on to an endless one | (6.374 − 4.257)/(∛(108/36) − 1) | 4.787 |
| Range of the constants | 4.400 − 4.257 | 0.143 |

The root of the sum of their squares is 4.789 W/(m K).

A finite mesh misses the longest sound waves, and relaxation times treat collisions that keep the crystal momentum as if they resisted the flow. Both tend to make the value too low, and leaving out four-phonon scattering and defects makes it too high.

### Ordering F3-514

The structure (54 atoms in the primitive cell) is at rest in the potential, and its harmonic constants come from a supercell of 3348 atoms.

#### How anharmonic it is

Six supercells were drawn at each temperature from the harmonic phonons' own distribution of displacements, with zero-point motion and without modes under 0.3 THz. The measure is the rms of the force that the harmonic constants miss, over the rms of the whole force. The test's supercell is smaller than the phonons', and has harmonic constants of its own. Perturbation theory is taken here to be rough where that passes 0.4.

| T (K) | All atoms | Ni | Cu | O | Fe |
| --- | --- | --- | --- | --- | --- |
| 100 | 0.192 | 0.212 | 0.186 | 0.179 | 0.226 |
| 300 | 0.231 | 0.240 | 0.206 | 0.224 | 0.263 |
| 600 | 0.324 | 0.318 | 0.277 | 0.318 | 0.368 |

#### Third-order force constants

Each atom of the primitive cell was moved by ±0.03 Å along each axis, together with each atom within 4.87 Å of it, in a supercell of 378 atoms. That took 91,368 supercells. From the force F on a third atom, Φ = −[F(+,+) − F(+,−) − F(−,+) + F(−,−)]/(4h²), where h is the step. The constants were kept for the 57,186 ordered sets of three atoms, the first in the primitive cell, that all lie within that range of one another. They should not depend on the order of the three, and averaging over the orders changed them by 0.70%. They should also sum to zero over any one atom, since moving the whole crystal costs nothing. The cut-off breaks that rule slightly, and restoring it changed them by 0.97%.

#### Widths

A mode decays into two others, or merges with one, at a rate given by the golden rule, and its width is that rate over 2π. The sum runs over a mesh of 108 wave vectors, of which 56 are distinct, with tetrahedra for the conservation of energy. Natural isotopes add a width that doesn't depend on temperature. Widths here are full widths in THz, and a lifetime is τ = 1/(2π × width). These are the optical modes at Γ. The rule fails for a mode that is wider than its frequency, and overstates the isotopes' width in a flat branch. No separate long-range electric term is added to the phonons, so the splitting of longitudinal from transverse optical modes is missing at Γ and rough near it.

| Mode | THz | Width at 100 K | 300 K | 600 K | From isotopes | Lifetime at 300 K (ps) |
| --- | --- | --- | --- | --- | --- | --- |
| 4 | 0.82 | 0.0008 | 0.0042 | 0.0092 | 0.0000 | 38.3 |
| 5 | 0.82 | 0.0007 | 0.0042 | 0.0092 | 0.0000 | 38.2 |
| 6 | 0.85 | 0.0003 | 0.0017 | 0.0037 | 0.0000 | 94.3 |
| 7 | 0.85 | 0.0004 | 0.0018 | 0.0038 | 0.0000 | 90.2 |
| 8 | 1.66 | 0.0104 | 0.0678 | 0.1521 | 0.0000 | 2.35 |
| 9 | 1.67 | 0.0106 | 0.0719 | 0.1620 | 0.0000 | 2.21 |
| 10 | 2.36 | 0.0070 | 0.0454 | 0.1010 | 0.0001 | 3.49 |
| 11 | 2.36 | 0.0069 | 0.0467 | 0.1044 | 0.0001 | 3.40 |
| 12 | 2.70 | 0.0098 | 0.0641 | 0.1427 | 0.0007 | 2.46 |
| 13 | 2.73 | 0.0079 | 0.0480 | 0.1063 | 0.0016 | 3.21 |
| 14 | 2.78 | 0.0067 | 0.0414 | 0.0922 | 0.0016 | 3.70 |
| 15 | 2.82 | 0.0032 | 0.0195 | 0.0434 | 0.0033 | 6.97 |
| 16 | 2.89 | 0.0014 | 0.0084 | 0.0189 | 0.0090 | 9.14 |
| 17 | 2.89 | 0.0017 | 0.0111 | 0.0247 | 0.0075 | 8.60 |
| 18 | 2.91 | 0.0014 | 0.0090 | 0.0202 | 0.0083 | 9.19 |
| 19 | 2.92 | 0.0017 | 0.0116 | 0.0262 | 0.0094 | 7.57 |
| 20 | 2.93 | 0.0015 | 0.0098 | 0.0221 | 0.0092 | 8.39 |
| 21 | 2.95 | 0.0018 | 0.0126 | 0.0285 | 0.0057 | 8.68 |
| 22 | 2.95 | 0.0016 | 0.0099 | 0.0221 | 0.0061 | 9.96 |
| 23 | 2.96 | 0.0025 | 0.0165 | 0.0372 | 0.0085 | 6.38 |
| 24 | 2.99 | 0.0010 | 0.0065 | 0.0147 | 0.0050 | 13.9 |
| 25 | 2.99 | 0.0011 | 0.0076 | 0.0172 | 0.0048 | 12.8 |
| 26 | 3.33 | 0.0021 | 0.0111 | 0.0247 | 0.0002 | 14.0 |
| 27 | 3.38 | 0.0020 | 0.0107 | 0.0242 | 0.0002 | 14.6 |
| 28 | 3.67 | 0.0016 | 0.0119 | 0.0275 | 0.0003 | 13.1 |
| 29 | 3.67 | 0.0016 | 0.0119 | 0.0274 | 0.0002 | 13.2 |
| 30 | 3.80 | 0.0069 | 0.0423 | 0.0938 | 0.0004 | 3.73 |
| 31 | 3.81 | 0.0073 | 0.0439 | 0.0970 | 0.0004 | 3.60 |
| 32 | 3.96 | 0.0108 | 0.0678 | 0.1508 | 0.0008 | 2.32 |
| 33 | 4.02 | 0.0183 | 0.1138 | 0.2530 | 0.0013 | 1.38 |
| 34 | 4.04 | 0.0070 | 0.0454 | 0.1014 | 0.0005 | 3.47 |
| 35 | 4.34 | 0.0093 | 0.0718 | 0.1643 | 0.0017 | 2.16 |
| 36 | 4.52 | 0.0180 | 0.1085 | 0.2394 | 0.0018 | 1.44 |
| 37 | 4.59 | 0.0129 | 0.0857 | 0.1924 | 0.0013 | 1.83 |
| 38 | 4.61 | 0.0155 | 0.1069 | 0.2412 | 0.0013 | 1.47 |
| 39 | 4.65 | 0.0129 | 0.0670 | 0.1455 | 0.0016 | 2.32 |
| 40 | 4.67 | 0.0128 | 0.0662 | 0.1440 | 0.0014 | 2.36 |
| 41 | 4.86 | 0.0143 | 0.0833 | 0.1827 | 0.0016 | 1.87 |
| 42 | 4.93 | 0.0145 | 0.0839 | 0.1841 | 0.0024 | 1.85 |
| 43 | 4.94 | 0.0213 | 0.1284 | 0.2829 | 0.0012 | 1.23 |
| 44 | 5.04 | 0.0176 | 0.0948 | 0.2059 | 0.0021 | 1.64 |
| 45 | 5.10 | 0.0169 | 0.0905 | 0.1963 | 0.0023 | 1.71 |
| 46 | 5.39 | 0.0115 | 0.0732 | 0.1637 | 0.0063 | 2.00 |
| 47 | 5.44 | 0.0136 | 0.0892 | 0.2006 | 0.0038 | 1.71 |
| 48 | 5.46 | 0.0126 | 0.0743 | 0.1642 | 0.0059 | 1.99 |
| 49 | 5.53 | 0.0136 | 0.0784 | 0.1726 | 0.0039 | 1.93 |
| 50 | 6.01 | 0.0578 | 0.2701 | 0.5777 | 0.0012 | 0.587 |
| 51 | 6.13 | 0.0626 | 0.2721 | 0.5785 | 0.0011 | 0.583 |
| 52 | 6.14 | 0.0605 | 0.2611 | 0.5539 | 0.0010 | 0.607 |
| 53 | 6.17 | 0.0485 | 0.2326 | 0.4986 | 0.0013 | 0.681 |
| 54 | 6.33 | 0.0153 | 0.0695 | 0.1495 | 0.0018 | 2.23 |
| 55 | 6.36 | 0.0139 | 0.0606 | 0.1300 | 0.0013 | 2.57 |
| 56 | 6.52 | 0.0304 | 0.1434 | 0.3087 | 0.0021 | 1.09 |
| 57 | 6.53 | 0.0211 | 0.0944 | 0.2023 | 0.0018 | 1.65 |
| 58 | 6.55 | 0.0260 | 0.1240 | 0.2674 | 0.0021 | 1.26 |
| 59 | 6.84 | 0.0221 | 0.0885 | 0.1867 | 0.0040 | 1.72 |
| 60 | 7.54 | 0.1205 | 0.4906 | 1.0340 | 0.0012 | 0.324 |
| 61 | 7.62 | 0.0777 | 0.3045 | 0.6414 | 0.0013 | 0.520 |
| 62 | 7.68 | 0.0610 | 0.2332 | 0.4903 | 0.0017 | 0.678 |
| 63 | 7.68 | 0.0652 | 0.2543 | 0.5361 | 0.0036 | 0.617 |
| 64 | 7.80 | 0.0618 | 0.2417 | 0.5093 | 0.0015 | 0.654 |
| 65 | 7.86 | 0.0987 | 0.3854 | 0.8091 | 0.0014 | 0.411 |
| 66 | 7.90 | 0.0592 | 0.2234 | 0.4688 | 0.0021 | 0.706 |
| 67 | 8.09 | 0.0588 | 0.2146 | 0.4491 | 0.0023 | 0.733 |
| 68 | 8.09 | 0.0561 | 0.1981 | 0.4127 | 0.0026 | 0.793 |
| 69 | 8.20 | 0.0939 | 0.3504 | 0.7326 | 0.0013 | 0.452 |
| 70 | 8.29 | 0.0770 | 0.2745 | 0.5701 | 0.0044 | 0.571 |
| 71 | 8.35 | 0.0663 | 0.2301 | 0.4773 | 0.0010 | 0.689 |
| 72 | 8.36 | 0.0884 | 0.3361 | 0.7047 | 0.0007 | 0.473 |
| 73 | 8.43 | 0.0899 | 0.3529 | 0.7421 | 0.0019 | 0.449 |
| 74 | 8.57 | 0.0685 | 0.2415 | 0.5014 | 0.0024 | 0.653 |
| 75 | 8.60 | 0.0552 | 0.1962 | 0.4095 | 0.0020 | 0.803 |
| 76 | 8.63 | 0.0721 | 0.2560 | 0.5320 | 0.0014 | 0.618 |
| 77 | 8.72 | 0.0187 | 0.0940 | 0.2058 | 0.0057 | 1.60 |
| 78 | 8.87 | 0.1437 | 0.4488 | 0.9163 | 0.0007 | 0.354 |
| 79 | 8.87 | 0.1363 | 0.4373 | 0.8962 | 0.0007 | 0.363 |
| 80 | 9.20 | 0.0475 | 0.1991 | 0.4252 | 0.0051 | 0.779 |
| 81 | 9.26 | 0.0439 | 0.2058 | 0.4448 | 0.0042 | 0.758 |
| 82 | 9.32 | 0.0481 | 0.1897 | 0.4015 | 0.0045 | 0.820 |
| 83 | 9.33 | 0.0475 | 0.1952 | 0.4148 | 0.0040 | 0.799 |
| 84 | 9.38 | 0.0541 | 0.2079 | 0.4384 | 0.0034 | 0.753 |
| 85 | 9.41 | 0.0491 | 0.1978 | 0.4194 | 0.0033 | 0.791 |
| 86 | 9.84 | 0.0727 | 0.2134 | 0.4345 | 0.0017 | 0.740 |
| 87 | 10.10 | 0.0617 | 0.2021 | 0.4189 | 0.0029 | 0.776 |
| 88 | 10.88 | 0.1618 | 0.4492 | 0.9021 | 0.0004 | 0.354 |
| 89 | 10.88 | 0.1656 | 0.4582 | 0.9195 | 0.0006 | 0.347 |
| 90 | 11.30 | 0.1490 | 0.3791 | 0.7533 | 0.0017 | 0.418 |
| 91 | 11.32 | 0.1686 | 0.4224 | 0.8374 | 0.0011 | 0.376 |
| 92 | 11.37 | 0.1626 | 0.4052 | 0.8017 | 0.0020 | 0.391 |
| 93 | 11.40 | 0.1661 | 0.4116 | 0.8148 | 0.0021 | 0.385 |
| 94 | 11.43 | 0.1791 | 0.4413 | 0.8720 | 0.0013 | 0.360 |
| 95 | 11.54 | 0.1666 | 0.4202 | 0.8352 | 0.0074 | 0.372 |
| 96 | 11.56 | 0.1579 | 0.4004 | 0.7964 | 0.0075 | 0.390 |
| 97 | 11.63 | 0.1857 | 0.4662 | 0.9240 | 0.0008 | 0.341 |
| 98 | 11.65 | 0.1798 | 0.4549 | 0.9031 | 0.0007 | 0.349 |
| 99 | 11.75 | 0.2278 | 0.5275 | 1.0295 | 0.0008 | 0.301 |
| 100 | 11.77 | 0.2121 | 0.4969 | 0.9722 | 0.0001 | 0.320 |
| 101 | 12.11 | 0.1440 | 0.3573 | 0.7068 | 0.0007 | 0.445 |
| 102 | 12.13 | 0.1158 | 0.2832 | 0.5588 | 0.0005 | 0.561 |
| 103 | 12.13 | 0.1441 | 0.3553 | 0.7018 | 0.0007 | 0.447 |
| 104 | 12.16 | 0.1869 | 0.4545 | 0.8943 | 0.0008 | 0.350 |
| 105 | 12.25 | 0.0876 | 0.2371 | 0.4775 | 0.0009 | 0.669 |
| 106 | 12.25 | 0.0909 | 0.2489 | 0.5020 | 0.0008 | 0.637 |
| 107 | 12.30 | 0.1436 | 0.3649 | 0.7229 | 0.0017 | 0.434 |
| 108 | 12.50 | 0.0835 | 0.2295 | 0.4644 | 0.0006 | 0.692 |
| 109 | 12.50 | 0.0823 | 0.2261 | 0.4575 | 0.0006 | 0.702 |
| 110 | 12.69 | 0.0892 | 0.2295 | 0.4581 | 0.0012 | 0.690 |
| 111 | 12.70 | 0.0879 | 0.2301 | 0.4608 | 0.0010 | 0.689 |
| 112 | 13.48 | 0.0922 | 0.2163 | 0.4249 | 0.0050 | 0.719 |
| 113 | 13.49 | 0.0946 | 0.2252 | 0.4439 | 0.0075 | 0.684 |
| 114 | 13.69 | 0.1189 | 0.2620 | 0.5071 | 0.0066 | 0.593 |
| 115 | 13.73 | 0.1137 | 0.2542 | 0.4936 | 0.0045 | 0.615 |
| 116 | 13.88 | 0.0928 | 0.2048 | 0.3976 | 0.0026 | 0.767 |
| 117 | 13.93 | 0.0983 | 0.2135 | 0.4128 | 0.0031 | 0.735 |
| 118 | 14.14 | 0.4133 | 0.8616 | 1.6433 | 0.0004 | 0.185 |
| 119 | 14.34 | 0.1079 | 0.2281 | 0.4371 | 0.0031 | 0.688 |
| 120 | 14.63 | 0.1297 | 0.2747 | 0.5267 | 0.0014 | 0.576 |
| 121 | 14.64 | 0.1263 | 0.2642 | 0.5050 | 0.0012 | 0.600 |
| 122 | 14.64 | 0.1316 | 0.2862 | 0.5522 | 0.0009 | 0.554 |
| 123 | 14.68 | 0.1238 | 0.2638 | 0.5064 | 0.0008 | 0.601 |
| 124 | 14.79 | 0.1087 | 0.2267 | 0.4333 | 0.0012 | 0.698 |
| 125 | 14.85 | 0.0992 | 0.2062 | 0.3935 | 0.0010 | 0.768 |
| 126 | 14.88 | 0.1157 | 0.2394 | 0.4563 | 0.0002 | 0.664 |
| 127 | 14.94 | 0.1160 | 0.2458 | 0.4712 | 0.0014 | 0.644 |
| 128 | 15.04 | 0.1060 | 0.2307 | 0.4455 | 0.0004 | 0.689 |
| 129 | 15.04 | 0.1069 | 0.2305 | 0.4440 | 0.0004 | 0.689 |
| 130 | 15.13 | 0.0957 | 0.2009 | 0.3846 | 0.0004 | 0.791 |
| 131 | 15.40 | 0.3298 | 0.6452 | 1.2107 | 0.0009 | 0.246 |
| 132 | 15.64 | 0.1953 | 0.3901 | 0.7361 | 0.0010 | 0.407 |
| 133 | 15.67 | 0.1178 | 0.2475 | 0.4732 | 0.0007 | 0.641 |
| 134 | 15.71 | 0.1425 | 0.2904 | 0.5509 | 0.0017 | 0.545 |
| 135 | 15.76 | 0.0746 | 0.1663 | 0.3225 | 0.0007 | 0.953 |
| 136 | 15.80 | 0.0801 | 0.1753 | 0.3387 | 0.0010 | 0.903 |
| 137 | 15.86 | 0.0669 | 0.1518 | 0.2958 | 0.0017 | 1.04 |
| 138 | 15.92 | 0.0670 | 0.1442 | 0.2774 | 0.0015 | 1.09 |
| 139 | 16.35 | 0.1675 | 0.3237 | 0.6056 | 0.0035 | 0.486 |
| 140 | 16.66 | 0.2168 | 0.4133 | 0.7702 | 0.0028 | 0.383 |
| 141 | 16.75 | 0.2141 | 0.4048 | 0.7534 | 0.0038 | 0.390 |
| 142 | 17.14 | 0.0808 | 0.1646 | 0.3114 | 0.0059 | 0.934 |
| 143 | 17.26 | 0.0996 | 0.2148 | 0.4119 | 0.0118 | 0.703 |
| 144 | 17.29 | 0.0738 | 0.1615 | 0.3106 | 0.0070 | 0.944 |
| 145 | 18.13 | 0.0710 | 0.1307 | 0.2412 | 0.0000 | 1.22 |
| 146 | 18.16 | 0.0986 | 0.1769 | 0.3243 | 0.0003 | 0.898 |
| 147 | 18.19 | 0.0986 | 0.1766 | 0.3236 | 0.0017 | 0.893 |
| 148 | 18.32 | 0.1073 | 0.1916 | 0.3506 | 0.0026 | 0.820 |
| 149 | 18.34 | 0.1141 | 0.2029 | 0.3709 | 0.0038 | 0.770 |
| 150 | 18.42 | 0.0876 | 0.1589 | 0.2918 | 0.0028 | 0.985 |
| 151 | 19.58 | 0.1187 | 0.2173 | 0.3979 | 0.0043 | 0.718 |
| 152 | 19.64 | 0.0987 | 0.1709 | 0.3094 | 0.0058 | 0.901 |
| 153 | 19.67 | 0.1026 | 0.1830 | 0.3335 | 0.0052 | 0.845 |
| 154 | 19.79 | 0.1060 | 0.1784 | 0.3210 | 0.0102 | 0.844 |
| 155 | 19.81 | 0.1141 | 0.1995 | 0.3619 | 0.0125 | 0.751 |
| 156 | 19.93 | 0.1034 | 0.1838 | 0.3344 | 0.0098 | 0.822 |
| 157 | 20.40 | 0.0926 | 0.1523 | 0.2721 | 0.0020 | 1.03 |
| 158 | 20.49 | 0.1064 | 0.1709 | 0.3036 | 0.0041 | 0.910 |
| 159 | 20.59 | 0.1192 | 0.1911 | 0.3391 | 0.0044 | 0.814 |
| 160 | 20.96 | 0.0896 | 0.1407 | 0.2483 | 0.0029 | 1.11 |
| 161 | 21.30 | 0.0920 | 0.1476 | 0.2615 | 0.0008 | 1.07 |
| 162 | 21.37 | 0.1154 | 0.1869 | 0.3316 | 0.0006 | 0.849 |

Over the whole mesh at 300 K, with the branches numbered by frequency and the means weighted by heat capacity:

| Branch | Mean THz | Heat capacity (kJ/(m³ K)) | Mean speed (km/s) | Mean width (THz) | Particle conductivity (mW/(m K)) |
| --- | --- | --- | --- | --- | --- |
| 1 | 2.03 | 23.9 | 1.973 | 0.0241 | 660.0 |
| 2 | 2.13 | 23.9 | 1.729 | 0.0198 | 671.4 |
| 3 | 2.21 | 23.8 | 1.659 | 0.0231 | 299.4 |
| 4 | 2.30 | 24.0 | 1.451 | 0.0196 | 351.9 |
| 5 | 2.39 | 24.0 | 1.312 | 0.0200 | 226.7 |
| 6 | 2.48 | 24.0 | 0.875 | 0.0218 | 91.7 |
| 7 | 2.55 | 24.0 | 0.992 | 0.0249 | 1155.4 |
| 8 | 2.63 | 24.0 | 0.754 | 0.0216 | 235.4 |
| 9 | 2.71 | 23.9 | 0.644 | 0.0251 | 50.3 |
| 10 | 2.78 | 23.9 | 0.715 | 0.0213 | 318.6 |
| 11 | 2.81 | 23.9 | 0.422 | 0.0208 | 50.1 |
| 12 | 2.84 | 23.9 | 0.230 | 0.0215 | 5.0 |
| 13 | 2.87 | 23.9 | 0.278 | 0.0221 | 8.7 |
| 14 | 2.88 | 23.9 | 0.224 | 0.0215 | 4.1 |
| 15 | 2.90 | 23.9 | 0.220 | 0.0214 | 4.3 |
| 16 | 2.92 | 23.9 | 0.183 | 0.0198 | 3.0 |
| 17 | 2.93 | 23.9 | 0.171 | 0.0187 | 2.9 |
| 18 | 2.96 | 23.9 | 0.202 | 0.0199 | 4.7 |
| 19 | 3.03 | 23.9 | 0.584 | 0.0218 | 35.3 |
| 20 | 3.17 | 23.8 | 1.069 | 0.0378 | 58.5 |
| 21 | 3.26 | 23.8 | 1.044 | 0.0447 | 44.8 |
| 22 | 3.35 | 23.7 | 1.076 | 0.0476 | 63.8 |
| 23 | 3.46 | 23.7 | 1.030 | 0.0534 | 31.2 |
| 24 | 3.58 | 23.7 | 1.096 | 0.0510 | 58.0 |
| 25 | 3.71 | 23.6 | 0.992 | 0.0649 | 50.3 |
| 26 | 3.83 | 23.6 | 0.876 | 0.0551 | 78.3 |
| 27 | 3.96 | 23.5 | 0.698 | 0.0579 | 77.6 |
| 28 | 4.04 | 23.5 | 0.648 | 0.0618 | 15.5 |
| 29 | 4.12 | 23.5 | 0.472 | 0.0714 | 6.2 |
| 30 | 4.17 | 23.4 | 0.568 | 0.0698 | 18.6 |
| 31 | 4.23 | 23.4 | 0.582 | 0.0704 | 19.2 |
| 32 | 4.29 | 23.4 | 0.697 | 0.0698 | 13.9 |
| 33 | 4.36 | 23.4 | 0.735 | 0.0682 | 14.3 |
| 34 | 4.44 | 23.3 | 0.552 | 0.0715 | 7.0 |
| 35 | 4.51 | 23.3 | 0.811 | 0.0689 | 48.2 |
| 36 | 4.58 | 23.3 | 0.590 | 0.0776 | 7.8 |
| 37 | 4.64 | 23.2 | 0.637 | 0.0789 | 9.3 |
| 38 | 4.71 | 23.2 | 0.639 | 0.0820 | 9.1 |
| 39 | 4.78 | 23.2 | 0.535 | 0.0798 | 6.7 |
| 40 | 4.85 | 23.1 | 0.872 | 0.0804 | 21.2 |
| 41 | 4.90 | 23.1 | 0.715 | 0.0810 | 12.8 |
| 42 | 4.97 | 23.1 | 0.489 | 0.0811 | 4.6 |
| 43 | 5.03 | 23.1 | 0.684 | 0.0806 | 11.1 |
| 44 | 5.08 | 23.0 | 0.692 | 0.0840 | 10.4 |
| 45 | 5.15 | 23.0 | 0.566 | 0.0887 | 6.0 |
| 46 | 5.21 | 23.0 | 0.704 | 0.0888 | 11.8 |
| 47 | 5.28 | 22.9 | 0.661 | 0.0873 | 8.4 |
| 48 | 5.34 | 22.9 | 0.775 | 0.0898 | 13.7 |
| 49 | 5.41 | 22.9 | 0.768 | 0.0908 | 15.8 |
| 50 | 5.48 | 22.8 | 0.861 | 0.0995 | 13.4 |
| 51 | 5.56 | 22.8 | 0.859 | 0.1087 | 12.2 |
| 52 | 5.63 | 22.7 | 0.601 | 0.1058 | 5.8 |
| 53 | 5.73 | 22.7 | 0.609 | 0.1055 | 6.1 |
| 54 | 5.83 | 22.6 | 0.645 | 0.1066 | 6.3 |
| 55 | 6.02 | 22.5 | 0.967 | 0.1075 | 13.0 |
| 56 | 6.13 | 22.5 | 1.309 | 0.1179 | 25.6 |
| 57 | 6.32 | 22.4 | 1.200 | 0.1272 | 19.6 |
| 58 | 6.44 | 22.3 | 1.542 | 0.1285 | 30.4 |
| 59 | 6.55 | 22.2 | 1.927 | 0.1343 | 44.2 |
| 60 | 6.68 | 22.1 | 1.726 | 0.1559 | 30.3 |
| 61 | 6.81 | 22.1 | 1.422 | 0.1531 | 21.9 |
| 62 | 6.96 | 22.0 | 1.415 | 0.1559 | 24.2 |
| 63 | 7.07 | 21.9 | 1.146 | 0.1596 | 17.5 |
| 64 | 7.20 | 21.8 | 1.221 | 0.1682 | 17.1 |
| 65 | 7.32 | 21.7 | 0.975 | 0.1785 | 10.3 |
| 66 | 7.61 | 21.5 | 0.761 | 0.2429 | 4.0 |
| 67 | 7.74 | 21.4 | 0.893 | 0.2298 | 9.4 |
| 68 | 7.92 | 21.3 | 0.637 | 0.2950 | 2.3 |
| 69 | 8.06 | 21.2 | 0.891 | 0.2816 | 5.8 |
| 70 | 8.25 | 21.1 | 0.783 | 0.3269 | 4.1 |
| 71 | 8.42 | 21.0 | 0.806 | 0.3128 | 4.8 |
| 72 | 8.59 | 20.8 | 0.447 | 0.3423 | 0.9 |
| 73 | 8.69 | 20.8 | 0.584 | 0.2904 | 2.3 |
| 74 | 8.78 | 20.7 | 0.578 | 0.3261 | 1.5 |
| 75 | 8.85 | 20.6 | 0.547 | 0.3043 | 1.4 |
| 76 | 8.97 | 20.6 | 0.691 | 0.3028 | 2.1 |
| 77 | 9.06 | 20.5 | 0.669 | 0.2906 | 2.6 |
| 78 | 9.15 | 20.4 | 0.841 | 0.2858 | 3.8 |
| 79 | 9.24 | 20.3 | 0.743 | 0.2700 | 3.6 |
| 80 | 9.33 | 20.3 | 0.638 | 0.2941 | 2.1 |
| 81 | 9.40 | 20.2 | 0.546 | 0.2963 | 1.5 |
| 82 | 9.48 | 20.2 | 0.778 | 0.3196 | 2.5 |
| 83 | 9.57 | 20.1 | 0.849 | 0.3184 | 3.1 |
| 84 | 9.68 | 20.0 | 0.901 | 0.3108 | 4.0 |
| 85 | 9.79 | 19.9 | 0.959 | 0.3482 | 3.9 |
| 86 | 9.88 | 19.8 | 0.888 | 0.3033 | 4.7 |
| 87 | 10.03 | 19.7 | 0.837 | 0.3283 | 2.9 |
| 88 | 10.26 | 19.5 | 1.292 | 0.3588 | 5.9 |
| 89 | 10.38 | 19.4 | 1.102 | 0.2977 | 6.3 |
| 90 | 10.48 | 19.3 | 1.164 | 0.2913 | 7.6 |
| 91 | 10.95 | 19.0 | 0.247 | 0.5181 | 0.3 |
| 92 | 11.01 | 18.9 | 0.412 | 0.5153 | 0.5 |
| 93 | 11.16 | 18.8 | 0.792 | 0.5725 | 2.1 |
| 94 | 11.22 | 18.7 | 0.685 | 0.5449 | 1.4 |
| 95 | 11.38 | 18.6 | 0.710 | 0.4528 | 1.9 |
| 96 | 11.53 | 18.5 | 0.161 | 0.5304 | 0.1 |
| 97 | 11.55 | 18.4 | 0.221 | 0.5319 | 0.2 |
| 98 | 11.65 | 18.4 | 0.186 | 0.5361 | 0.1 |
| 99 | 11.68 | 18.3 | 0.312 | 0.5513 | 0.3 |
| 100 | 11.90 | 18.1 | 1.200 | 0.5176 | 3.7 |
| 101 | 12.01 | 18.0 | 0.715 | 0.5045 | 1.4 |
| 102 | 12.10 | 18.0 | 0.517 | 0.4846 | 0.7 |
| 103 | 12.30 | 17.8 | 0.656 | 0.3893 | 1.6 |
| 104 | 12.34 | 17.8 | 0.720 | 0.4115 | 1.7 |
| 105 | 12.43 | 17.7 | 0.702 | 0.3805 | 1.9 |
| 106 | 12.59 | 17.5 | 0.441 | 0.3177 | 0.8 |
| 107 | 12.69 | 17.4 | 0.482 | 0.3080 | 0.8 |
| 108 | 12.79 | 17.4 | 0.591 | 0.3480 | 1.2 |
| 109 | 12.86 | 17.3 | 0.497 | 0.3252 | 0.9 |
| 110 | 12.92 | 17.2 | 0.509 | 0.3131 | 0.9 |
| 111 | 13.02 | 17.2 | 0.537 | 0.3497 | 0.9 |
| 112 | 13.26 | 16.9 | 0.608 | 0.3075 | 1.7 |
| 113 | 13.38 | 16.8 | 0.566 | 0.3221 | 1.2 |
| 114 | 13.45 | 16.8 | 0.545 | 0.2794 | 1.4 |
| 115 | 13.55 | 16.7 | 0.617 | 0.2579 | 2.0 |
| 116 | 13.66 | 16.6 | 0.584 | 0.2778 | 1.7 |
| 117 | 13.75 | 16.5 | 0.526 | 0.2646 | 1.1 |
| 118 | 13.86 | 16.4 | 0.726 | 0.2955 | 2.0 |
| 119 | 14.00 | 16.3 | 0.765 | 0.2991 | 2.1 |
| 120 | 14.12 | 16.2 | 0.805 | 0.3061 | 2.3 |
| 121 | 14.30 | 16.0 | 0.472 | 0.2930 | 0.9 |
| 122 | 14.41 | 15.9 | 0.449 | 0.2717 | 0.8 |
| 123 | 14.46 | 15.9 | 0.474 | 0.2723 | 0.9 |
| 124 | 14.57 | 15.8 | 0.447 | 0.2396 | 1.0 |
| 125 | 14.64 | 15.7 | 0.413 | 0.2396 | 0.8 |
| 126 | 14.74 | 15.6 | 0.444 | 0.2496 | 0.9 |
| 127 | 15.21 | 15.2 | 0.913 | 0.3218 | 2.7 |
| 128 | 15.50 | 14.9 | 0.741 | 0.2834 | 2.1 |
| 129 | 15.64 | 14.8 | 0.680 | 0.2683 | 2.0 |
| 130 | 15.74 | 14.7 | 0.801 | 0.2923 | 2.0 |
| 131 | 15.89 | 14.6 | 0.798 | 0.2548 | 2.6 |
| 132 | 16.07 | 14.4 | 0.760 | 0.2442 | 2.7 |
| 133 | 16.19 | 14.3 | 0.662 | 0.2472 | 1.8 |
| 134 | 16.27 | 14.2 | 0.658 | 0.2447 | 2.0 |
| 135 | 16.35 | 14.2 | 0.738 | 0.2410 | 2.3 |
| 136 | 16.45 | 14.1 | 0.720 | 0.2555 | 2.1 |
| 137 | 16.54 | 14.0 | 0.773 | 0.2659 | 2.1 |
| 138 | 16.68 | 13.9 | 0.605 | 0.3059 | 1.1 |
| 139 | 16.81 | 13.8 | 0.583 | 0.3069 | 1.1 |
| 140 | 16.92 | 13.7 | 0.434 | 0.3201 | 0.6 |
| 141 | 17.01 | 13.6 | 0.401 | 0.3042 | 0.6 |
| 142 | 17.19 | 13.4 | 0.098 | 0.2390 | 0.0 |
| 143 | 17.26 | 13.4 | 0.130 | 0.2624 | 0.1 |
| 144 | 17.42 | 13.2 | 0.127 | 0.2009 | 0.1 |
| 145 | 18.40 | 12.4 | 0.467 | 0.1949 | 0.8 |
| 146 | 18.47 | 12.3 | 0.535 | 0.2074 | 1.0 |
| 147 | 18.54 | 12.2 | 0.516 | 0.1882 | 1.0 |
| 148 | 18.66 | 12.1 | 0.634 | 0.2095 | 1.5 |
| 149 | 18.71 | 12.1 | 0.628 | 0.2073 | 1.5 |
| 150 | 18.82 | 12.0 | 0.629 | 0.1881 | 1.6 |
| 151 | 19.45 | 11.5 | 0.776 | 0.2135 | 2.8 |
| 152 | 19.51 | 11.4 | 0.831 | 0.1991 | 2.8 |
| 153 | 19.57 | 11.4 | 0.602 | 0.1827 | 1.9 |
| 154 | 19.81 | 11.2 | 0.354 | 0.1945 | 0.7 |
| 155 | 19.87 | 11.1 | 0.291 | 0.1867 | 0.3 |
| 156 | 19.94 | 11.1 | 0.372 | 0.1821 | 0.7 |
| 157 | 20.08 | 11.0 | 0.496 | 0.1763 | 1.1 |
| 158 | 20.13 | 10.9 | 0.532 | 0.1878 | 1.3 |
| 159 | 20.25 | 10.8 | 0.569 | 0.1833 | 1.5 |
| 160 | 20.61 | 10.5 | 0.651 | 0.1620 | 1.6 |
| 161 | 20.74 | 10.4 | 0.827 | 0.1497 | 2.9 |
| 162 | 20.86 | 10.4 | 0.843 | 0.1569 | 2.8 |

The heat capacity comes to 3.10 MJ/(m³ K), and the last column to 5.42 W/(m K). The mean mode moves at 0.74 km/s and has a width of 0.20 THz, against a mean spacing between branches of 21.40/162 = 0.13 THz. Weighted by the particle conductivity, the median speed is 2.99 km/s, the median lifetime 16 ps and the median mean free path 49 nm.

#### The conductivity

Conductivities are in W/(m K). x, y and z are the Cartesian axes in which the conventional cell's unit vectors are a = (1.000, 0.000, 0.000), b = (−0.500, 0.866, 0.000), c = (−0.035, −0.062, 0.997).

| T (K) | xx | yy | zz | yz | xz | xy | Mean as particles | Mean between branches | Mean in total | Width ÷ frequency, capped at 100%, mean by heat capacity |
| --- | --- | --- | --- | --- | --- | --- | --- | --- | --- | --- |
| 50 | 61.507 | 60.838 | 132.414 | −0.691 | −0.690 | −0.004 | 84.865 | 0.055 | 84.920 | 0.0% |
| 100 | 18.095 | 17.927 | 40.433 | −0.227 | −0.155 | 0.032 | 25.165 | 0.320 | 25.485 | 0.4% |
| 150 | 9.861 | 9.798 | 22.150 | −0.111 | −0.065 | 0.015 | 13.346 | 0.590 | 13.936 | 0.8% |
| 200 | 6.967 | 6.939 | 15.247 | −0.071 | −0.039 | 0.004 | 8.950 | 0.768 | 9.718 | 1.3% |
| 300 | 4.704 | 4.696 | 9.706 | −0.040 | −0.022 | −0.005 | 5.424 | 0.945 | 6.369 | 2.0% |
| 400 | 3.720 | 3.717 | 7.373 | −0.028 | −0.016 | −0.006 | 3.923 | 1.014 | 4.936 | 2.8% |
| 500 | 3.148 | 3.146 | 6.082 | −0.020 | −0.013 | −0.006 | 3.085 | 1.041 | 4.126 | 3.5% |
| 600 | 2.767 | 2.766 | 5.256 | −0.016 | −0.011 | −0.005 | 2.547 | 1.049 | 3.596 | 4.2% |
| 750 | 2.381 | 2.380 | 4.446 | −0.011 | −0.010 | −0.004 | 2.023 | 1.046 | 3.069 | 5.2% |
| 900 | 2.118 | 2.117 | 3.910 | −0.008 | −0.008 | −0.003 | 1.679 | 1.036 | 2.715 | 6.2% |

At 300 K the principal values are 4.69, 4.71 and 9.71, and the terms between branches give 15% of the mean. From 300 to 600 K the mean goes as T to the power −0.82, where particles with a classical heat capacity would give −1. The value at 50 K hangs on few modes, and is the least sure.

With the heat capacity C, the mean conductivity gives the diffusivity κ/C, which sets how fast a change of temperature spreads, and the effusivity √(κC), which sets how much heat a surface takes up.

| T (K) | κ (W/(m K)) | C (MJ/(m³ K)) | Diffusivity (mm²/s) | Effusivity (W √s/(m² K)) |
| --- | --- | --- | --- | --- |
| 100 | 25.5 | 1.34 | 19.0 | 5850 |
| 300 | 6.37 | 3.10 | 2.05 | 4450 |
| 600 | 3.60 | 3.69 | 0.976 | 3640 |

#### Which phonons carry it

| Frequency (THz) | Particle conductivity at 300 K (mW/(m K)) |
| --- | --- |
| 0.00 to 1.07 | 679.2 |
| 1.07 to 2.14 | 2425.5 |
| 2.14 to 3.21 | 1184.7 |
| 3.21 to 4.29 | 425.7 |
| 4.29 to 5.36 | 190.5 |
| 5.36 to 6.43 | 158.0 |
| 6.43 to 7.50 | 167.2 |
| 7.50 to 8.57 | 31.0 |
| 8.57 to 9.64 | 28.3 |
| 9.64 to 10.71 | 32.6 |
| 10.71 to 11.79 | 9.0 |
| 11.79 to 12.86 | 13.0 |
| 12.86 to 13.93 | 13.7 |
| 13.93 to 15.00 | 10.7 |
| 15.00 to 16.07 | 14.9 |
| 16.07 to 17.14 | 12.1 |
| 17.14 to 18.21 | 0.3 |
| 18.21 to 19.29 | 8.7 |
| 19.29 to 20.36 | 11.6 |
| 20.36 to 21.43 | 7.3 |

| Mean free path up to (nm) | Share of the particle conductivity |
| --- | --- |
| 0.48 | 0.9% |
| 0.96 | 3.0% |
| 1.9 | 6.6% |
| 3.9 | 12.8% |
| 7.7 | 19.0% |
| 15 | 27.6% |
| 31 | 38.5% |
| 62 | 57.7% |
| 124 | 64.2% |
| 247 | 71.1% |
| 495 | 71.1% |

Walls a distance L apart add a rate of about v/L to each mode. This is the mean conductivity with them, taking the terms between branches as unchanged, beside that of an isotopically pure crystal.

| T (K) | Large crystal | L = 10 nm | L = 30 nm | L = 100 nm | L = 1,000 nm | No isotopes |
| --- | --- | --- | --- | --- | --- | --- |
| 100 | 25.5 | 2.32 | 4.37 | 7.90 | 16.5 | 26.8 |
| 300 | 6.37 | 2.42 | 3.17 | 4.04 | 5.49 | 6.43 |
| 600 | 3.60 | 2.02 | 2.39 | 2.77 | 3.36 | 3.61 |

#### Convergence

At 300 K, as means over directions in W/(m K):

| Run | Wave vectors | Range of the constants (Å) | As particles | Between branches | Total |
| --- | --- | --- | --- | --- | --- |
| Main | 108 | 4.87 | 5.424 | 0.945 | 6.369 |
| Coarser mesh | 36 | 4.87 | 3.301 | 0.968 | 4.269 |
| Coarser mesh and shorter range | 36 | 4.00 | 3.433 | 0.968 | 4.401 |

The runs' differences give an error bar on the mean at 300 K. Where the finer mesh gives more, what a mesh misses is taken to go as its spacing.

| Source | Arithmetic | Change (W/(m K)) |
| --- | --- | --- |
| Mesh, carried on to an endless one | (6.369 − 4.269)/(∛(108/36) − 1) | 4.748 |
| Range of the constants | 4.401 − 4.269 | 0.132 |

The root of the sum of their squares is 4.750 W/(m K).

A finite mesh misses the longest sound waves, and relaxation times treat collisions that keep the crystal momentum as if they resisted the flow. Both tend to make the value too low, and leaving out four-phonon scattering and defects makes it too high.

### The polymorph's values

| T (K) | Mean over directions (W/(m K)) | Share from coherence between branches | Spread among orderings |
| --- | --- | --- | --- |
| 100 | 24.6 | 1% | 0.82 |
| 200 | 9.49 | 8% | 0.20 |
| 300 | 6.27 | 15% | 0.11 |
| 600 | 3.56 | 30% | 0.042 |
| 900 | 2.69 | 38% | 0.028 |

At 300 K the mean is 6 ± 5 W/(m K). That bar is the mean's alone, and covers the mesh and the range of the third-order constants, but those constants weren't tested against DFT for ordering F3-1, ordering F3-126 or ordering F3-514. It doesn't cover the harmonic supercell's size, four-phonon scattering, the shift of frequencies with temperature or defects, which may matter more.

At 300 K ordering F3-1 conducts 4.46, 4.46 and 9.55 W/(m K) along its conventional axes a, b and c. Half of its particle part comes from mean free paths under 47 nm, and grains of 30 nm would bring the average over the orderings down to 3.14 W/(m K).

The error bar is the weighted mean of the orderings' own, which are 4.689 for ordering F3-1, 4.789 for ordering F3-126 and 4.750 for ordering F3-514. Along the cell's longest repeat ordering F3-1 conducts 9.58 W/(m K) at 300 K on the main mesh, and 3.32 on the coarser one. The main mesh is fine along that line and coarse across it, which can overstate the sound waves that run that way. So that value and the anisotropy aren't converged. The cell of ordering F3-1 nearly repeats one of 18 atoms. In such a cell this method tends to give too low a conductivity and too high a share from coherence, which the bar doesn't cover. In ordering F3-1 a coarser mesh changes the value at 300 K by −34%, so it isn't converged to better than that. In ordering F3-1 a single mode and its images carry 21% of the particle part, which a finer mesh may change. Along the cell's longest repeat ordering F3-126 conducts 9.92 W/(m K) at 300 K on the main mesh, and 3.37 on the coarser one. The main mesh is fine along that line and coarse across it, which can overstate the sound waves that run that way. So that value and the anisotropy aren't converged. In ordering F3-126 a coarser mesh changes the value at 300 K by −33%, so it isn't converged to better than that. In ordering F3-126 a single mode and its images carry 20% of the particle part, which a finer mesh may change. Along the cell's longest repeat ordering F3-514 conducts 9.71 W/(m K) at 300 K on the main mesh, and 3.13 on the coarser one. The main mesh is fine along that line and coarse across it, which can overstate the sound waves that run that way. So that value and the anisotropy aren't converged. In ordering F3-514 a coarser mesh changes the value at 300 K by −33%, so it isn't converged to better than that. In ordering F3-514 a single mode and its images carry 20% of the particle part, which a finer mesh may change. The potential has no spins, so magnetic order, its heat capacity and its coupling to the lattice are left out. No separate long-range electric term is added to the phonons, so the splitting of longitudinal from transverse optical modes is missing at Γ and rough near it. The values are for a perfect crystal, and assume that the phase survives at each temperature.

## Inelastic neutron scattering of polymorph F3

The phonons here are calculated in the learned interatomic potential that was used for the structure search.

A neutron that creates a phonon loses that phonon's energy, so the scattering at each momentum transfer Q maps the spectrum. For one mode of angular frequency ω and eigenvector e, the strength is |Σ b·exp(−Q·U·Q/2)·(Q·e)/√m|²·(n + 1)·ħ/(2ω). Σ runs over the primitive cell's N atoms, b is the natural element's coherent scattering length in pymatgen's table, U the atom's mean square displacement, m its mass and n the mode's occupation. The dynamical matrix is taken at Q with the atoms' positions in its phases, so e already holds the phase factor through which the atoms interfere. S(Q, E) is the sum of the strengths in an energy bin, averaged over the directions of Q, and divided by N and by the bin's width. Modes under 0.1 THz are left out.

Polymorph F3 is an ensemble of orderings. This covers ordering F3-1 (P1, 54 atoms), ordering F3-126 (P1, 54 atoms) and ordering F3-514 (P1, 54 atoms), which stand for 50%, 39% and 10% of its weight at 300 K, each for itself and for any uncalculated orderings that are assigned to it.

### Ordering F3-1

The phonons are the learned potential's, from a supercell of 3348 atoms. In each of 40 shells of Q, 0.25 1/Å thick, 100 vectors were drawn at random. The table gives S(Q, E) in thousandths of fm² per meV and atom, averaged over ranges of Q in 1/Å. Empty rows are skipped. Below the optical modes the scattering comes from few of the vectors, and is the least sure. Warming fills the low modes, but its thermal factor also weakens every one-phonon line, so the warm spectrum can lie under the cold one at high energies.

| Energy (meV) | 20 K, Q 0 to 2 | 20 K, Q 2 to 4 | 20 K, Q 4 to 6 | 20 K, Q 6 to 8 | 20 K, Q 8 to 10 | 300 K, Q 2 to 10 |
| --- | --- | --- | --- | --- | --- | --- |
| 0.0 to 2.3 | 0.1 | 0.4 | 5.4 | 19.5 | 3.8 | 57.9 |
| 2.3 to 4.6 | 0.1 | 3.0 | 9.0 | 45.2 | 41.0 | 135.6 |
| 4.6 to 6.9 | 0.2 | 7.6 | 19.0 | 60.2 | 52.2 | 137.6 |
| 6.9 to 9.2 | 0.3 | 10.8 | 39.5 | 87.7 | 101.3 | 173.5 |
| 9.2 to 11.5 | 3.4 | 39.0 | 98.3 | 195.2 | 287.2 | 330.0 |
| 11.5 to 13.8 | 7.7 | 55.8 | 140.1 | 266.3 | 391.5 | 388.2 |
| 13.8 to 16.1 | 0.7 | 19.7 | 63.3 | 116.7 | 181.4 | 169.1 |
| 16.1 to 18.4 | 1.3 | 34.2 | 100.9 | 199.6 | 267.2 | 245.3 |
| 18.4 to 20.7 | 1.6 | 37.5 | 95.8 | 196.8 | 275.1 | 229.3 |
| 20.7 to 23.0 | 1.9 | 30.8 | 76.5 | 158.4 | 204.9 | 168.7 |
| 23.0 to 25.3 | 2.0 | 20.1 | 41.7 | 101.9 | 144.9 | 103.4 |
| 25.3 to 27.6 | 1.8 | 13.9 | 30.1 | 67.3 | 96.2 | 65.8 |
| 27.6 to 29.9 | 2.5 | 14.5 | 33.7 | 69.9 | 97.7 | 65.3 |
| 29.9 to 32.3 | 1.6 | 8.6 | 20.8 | 41.1 | 58.8 | 37.6 |
| 32.3 to 34.6 | 1.6 | 9.2 | 24.7 | 44.7 | 71.2 | 42.3 |
| 34.6 to 36.9 | 2.1 | 12.0 | 28.7 | 57.2 | 85.4 | 49.9 |
| 36.9 to 39.2 | 2.5 | 13.9 | 34.2 | 62.5 | 97.7 | 55.2 |
| 39.2 to 41.5 | 1.8 | 14.4 | 33.9 | 63.7 | 94.1 | 54.1 |
| 41.5 to 43.8 | 0.8 | 6.8 | 15.7 | 31.0 | 43.2 | 24.9 |
| 43.8 to 46.1 | 0.7 | 8.7 | 22.0 | 42.2 | 62.3 | 34.5 |
| 46.1 to 48.4 | 1.0 | 12.3 | 32.5 | 55.8 | 91.7 | 48.5 |
| 48.4 to 50.7 | 1.1 | 8.5 | 21.5 | 39.7 | 62.1 | 32.7 |
| 50.7 to 53.0 | 1.5 | 10.7 | 30.2 | 52.5 | 82.1 | 42.6 |
| 53.0 to 55.3 | 1.1 | 9.4 | 27.1 | 42.5 | 64.4 | 34.4 |
| 55.3 to 57.6 | 1.2 | 8.0 | 25.3 | 42.8 | 68.6 | 34.0 |
| 57.6 to 59.9 | 1.5 | 9.6 | 28.0 | 44.5 | 75.8 | 36.5 |
| 59.9 to 62.2 | 1.2 | 4.4 | 13.3 | 22.8 | 37.7 | 18.0 |
| 62.2 to 64.5 | 0.7 | 3.0 | 8.2 | 14.0 | 22.9 | 11.0 |
| 64.5 to 66.8 | 1.9 | 7.4 | 19.2 | 30.4 | 52.0 | 24.7 |
| 66.8 to 69.1 | 1.5 | 5.9 | 15.9 | 23.1 | 43.2 | 19.8 |
| 69.1 to 71.4 | 2.8 | 10.7 | 28.1 | 41.9 | 74.8 | 34.7 |
| 71.4 to 73.7 | 0.2 | 0.9 | 2.1 | 3.3 | 6.1 | 2.8 |
| 73.7 to 76.0 | 0.4 | 1.0 | 4.9 | 6.1 | 10.9 | 5.1 |
| 76.0 to 78.3 | 1.3 | 5.2 | 17.4 | 30.7 | 47.0 | 22.4 |
| 78.3 to 80.6 | 0.5 | 2.9 | 6.1 | 10.5 | 19.2 | 8.6 |
| 80.6 to 82.9 | 0.9 | 6.3 | 14.9 | 29.4 | 50.5 | 22.1 |
| 82.9 to 85.2 | 0.9 | 4.9 | 10.7 | 19.4 | 29.0 | 14.1 |
| 85.2 to 87.5 | 0.6 | 1.9 | 4.8 | 8.4 | 14.9 | 6.5 |
| 87.5 to 89.8 | 0.0 | 0.4 | 0.9 | 1.8 | 1.1 | 0.9 |

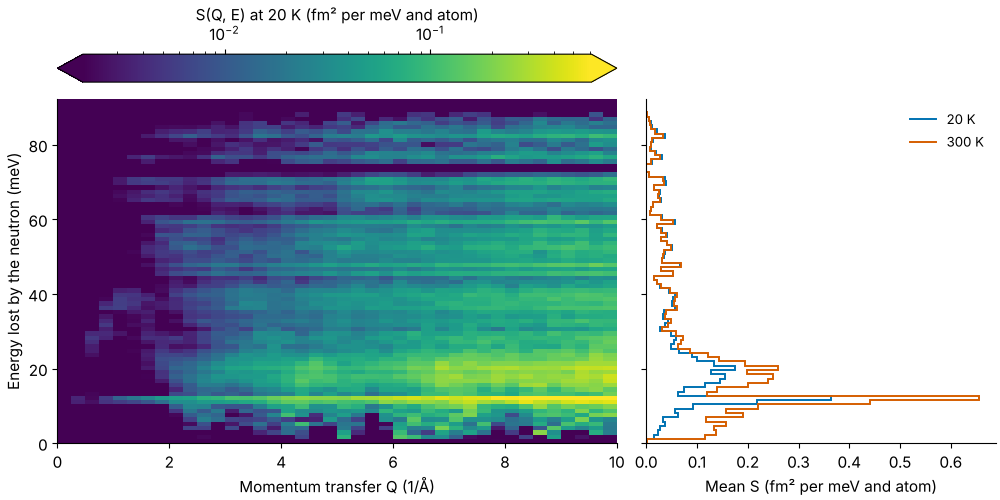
The coherent one-phonon scattering by a powder of ordering F3-1 at 20 K (left, on a logarithmic scale), and its mean over Q from 2 to 10 1/Å at two temperatures (right). The speckle comes from sampling 100 vectors in each shell of Q.

These are the peaks of the mean spectrum at 20 K. A peak is a bin, 1.15 meV wide, that stands over three combined standard errors above the dip between it and any higher one. The search starts after the first bin that lies wholly above 0.1 THz, and at most the ten highest are listed.

| Energy (meV) | THz | S (fm² per meV and atom) | Standard error of S over ten batches of directions |
| --- | --- | --- | --- |
| 12.1 | 2.92 | 0.3645 | ±0.0060 |
| 17.9 | 4.32 | 0.1562 | ±0.0065 |
| 20.2 | 4.87 | 0.1744 | ±0.0028 |
| 28.2 | 6.82 | 0.0585 | ±0.0021 |
| 32.8 | 7.94 | 0.0427 | ±0.0014 |
| 39.7 | 9.61 | 0.0574 | ±0.0010 |
| 45.5 | 11.00 | 0.0521 | ±0.0011 |
| 47.8 | 11.56 | 0.0674 | ±0.0016 |
| 52.4 | 12.67 | 0.0511 | ±0.0009 |
| 59.3 | 14.34 | 0.0570 | ±0.0009 |

### Ordering F3-126

The phonons are the learned potential's, from a supercell of 3132 atoms. In each of 40 shells of Q, 0.25 1/Å thick, 100 vectors were drawn at random. The table gives S(Q, E) in thousandths of fm² per meV and atom, averaged over ranges of Q in 1/Å. Empty rows are skipped. Below the optical modes the scattering comes from few of the vectors, and is the least sure. Warming fills the low modes, but its thermal factor also weakens every one-phonon line, so the warm spectrum can lie under the cold one at high energies.

| Energy (meV) | 20 K, Q 0 to 2 | 20 K, Q 2 to 4 | 20 K, Q 4 to 6 | 20 K, Q 6 to 8 | 20 K, Q 8 to 10 | 300 K, Q 2 to 10 |
| --- | --- | --- | --- | --- | --- | --- |
| 0.0 to 2.3 | 0.1 | 0.8 | 5.8 | 19.9 | 4.1 | 61.4 |
| 2.3 to 4.6 | 0.1 | 2.9 | 10.0 | 46.1 | 41.2 | 138.1 |
| 4.6 to 6.9 | 0.2 | 7.3 | 18.4 | 58.9 | 50.9 | 133.7 |
| 6.9 to 9.2 | 0.3 | 10.9 | 40.0 | 89.2 | 100.8 | 175.6 |
| 9.2 to 11.5 | 3.2 | 38.1 | 95.8 | 193.3 | 282.1 | 325.7 |
| 11.5 to 13.8 | 7.8 | 56.7 | 142.4 | 268.2 | 397.0 | 392.9 |
| 13.8 to 16.1 | 0.7 | 19.2 | 61.9 | 114.5 | 173.3 | 163.9 |
| 16.1 to 18.4 | 1.2 | 34.9 | 101.9 | 203.4 | 275.2 | 250.6 |
| 18.4 to 20.7 | 1.6 | 37.1 | 95.6 | 194.9 | 269.4 | 226.4 |
| 20.7 to 23.0 | 2.0 | 30.7 | 76.4 | 161.4 | 211.8 | 172.0 |
| 23.0 to 25.3 | 2.1 | 20.4 | 41.2 | 98.5 | 142.0 | 101.2 |
| 25.3 to 27.7 | 1.7 | 12.6 | 28.2 | 66.1 | 87.3 | 61.8 |
| 27.7 to 30.0 | 2.5 | 14.7 | 34.2 | 69.1 | 97.6 | 65.2 |
| 30.0 to 32.3 | 1.6 | 8.6 | 20.8 | 40.0 | 60.5 | 37.8 |
| 32.3 to 34.6 | 1.7 | 9.6 | 25.6 | 48.2 | 74.3 | 44.6 |
| 34.6 to 36.9 | 2.1 | 12.8 | 30.8 | 60.7 | 91.6 | 53.2 |
| 36.9 to 39.2 | 2.7 | 15.4 | 39.4 | 71.9 | 107.4 | 62.3 |
| 39.2 to 41.5 | 1.6 | 12.8 | 29.5 | 54.0 | 84.3 | 47.4 |
| 41.5 to 43.8 | 0.8 | 6.8 | 15.8 | 32.5 | 41.7 | 25.0 |
| 43.8 to 46.1 | 0.6 | 8.2 | 20.0 | 38.2 | 59.6 | 32.2 |
| 46.1 to 48.4 | 1.0 | 12.3 | 32.5 | 56.4 | 90.7 | 48.5 |
| 48.4 to 50.7 | 1.1 | 8.6 | 21.4 | 39.7 | 63.4 | 33.0 |
| 50.7 to 53.0 | 1.5 | 10.1 | 29.0 | 50.5 | 76.8 | 40.5 |
| 53.0 to 55.3 | 1.2 | 9.4 | 26.7 | 43.1 | 67.1 | 35.1 |
| 55.3 to 57.6 | 1.2 | 9.2 | 28.3 | 47.9 | 77.2 | 38.1 |
| 57.6 to 59.9 | 1.5 | 8.9 | 26.6 | 41.4 | 70.1 | 34.0 |
| 59.9 to 62.2 | 1.1 | 4.2 | 12.6 | 22.4 | 36.6 | 17.4 |
| 62.2 to 64.5 | 0.8 | 3.4 | 8.8 | 14.6 | 26.2 | 12.1 |
| 64.5 to 66.8 | 1.8 | 6.8 | 18.0 | 27.9 | 47.8 | 22.8 |
| 66.8 to 69.1 | 1.7 | 7.3 | 18.9 | 27.5 | 51.1 | 23.5 |
| 69.1 to 71.4 | 2.5 | 9.7 | 25.6 | 38.8 | 69.5 | 32.0 |
| 71.4 to 73.7 | 0.2 | 0.9 | 2.4 | 3.5 | 6.0 | 2.9 |
| 73.7 to 76.0 | 0.4 | 1.1 | 4.9 | 6.4 | 11.2 | 5.3 |
| 76.0 to 78.4 | 1.3 | 5.1 | 17.8 | 30.3 | 47.0 | 22.4 |
| 78.4 to 80.7 | 0.5 | 2.8 | 5.6 | 10.3 | 18.4 | 8.3 |
| 80.7 to 83.0 | 1.0 | 6.6 | 15.9 | 29.5 | 52.1 | 22.8 |
| 83.0 to 85.3 | 0.8 | 4.6 | 9.9 | 19.1 | 27.1 | 13.3 |
| 85.3 to 87.6 | 0.6 | 2.0 | 4.9 | 8.7 | 15.5 | 6.8 |
| 87.6 to 89.9 | 0.0 | 0.4 | 0.8 | 1.7 | 1.1 | 0.9 |

These are the peaks of the mean spectrum at 20 K. A peak is a bin, 1.15 meV wide, that stands over three combined standard errors above the dip between it and any higher one. The search starts after the first bin that lies wholly above 0.1 THz, and at most the ten highest are listed.

| Energy (meV) | THz | S (fm² per meV and atom) | Standard error of S over ten batches of directions |
| --- | --- | --- | --- |
| 12.1 | 2.93 | 0.3712 | ±0.0055 |
| 17.9 | 4.32 | 0.1594 | ±0.0061 |
| 20.2 | 4.88 | 0.1646 | ±0.0038 |
| 28.2 | 6.83 | 0.0562 | ±0.0016 |
| 32.8 | 7.94 | 0.0453 | ±0.0012 |
| 36.3 | 8.78 | 0.0606 | ±0.0018 |
| 45.5 | 11.00 | 0.0516 | ±0.0007 |
| 47.8 | 11.56 | 0.0677 | ±0.0017 |
| 52.4 | 12.68 | 0.0485 | ±0.0009 |
| 59.3 | 14.35 | 0.0584 | ±0.0007 |

### Ordering F3-514

The phonons are the learned potential's, from a supercell of 3348 atoms. In each of 40 shells of Q, 0.25 1/Å thick, 100 vectors were drawn at random. The table gives S(Q, E) in thousandths of fm² per meV and atom, averaged over ranges of Q in 1/Å. Empty rows are skipped. Below the optical modes the scattering comes from few of the vectors, and is the least sure. Warming fills the low modes, but its thermal factor also weakens every one-phonon line, so the warm spectrum can lie under the cold one at high energies.

| Energy (meV) | 20 K, Q 0 to 2 | 20 K, Q 2 to 4 | 20 K, Q 4 to 6 | 20 K, Q 6 to 8 | 20 K, Q 8 to 10 | 300 K, Q 2 to 10 |
| --- | --- | --- | --- | --- | --- | --- |
| 0.0 to 2.3 | 0.1 | 0.5 | 5.3 | 18.2 | 3.9 | 56.0 |
| 2.3 to 4.6 | 0.1 | 2.9 | 10.2 | 44.8 | 43.2 | 139.4 |
| 4.6 to 6.9 | 0.2 | 7.5 | 18.1 | 59.9 | 51.8 | 135.5 |
| 6.9 to 9.2 | 0.3 | 10.9 | 41.4 | 89.9 | 101.3 | 177.5 |
| 9.2 to 11.5 | 3.2 | 38.1 | 96.4 | 193.7 | 283.3 | 326.4 |
| 11.5 to 13.8 | 7.8 | 56.9 | 141.6 | 269.8 | 399.0 | 394.4 |
| 13.8 to 16.1 | 0.7 | 20.0 | 64.9 | 118.7 | 178.3 | 169.9 |
| 16.1 to 18.4 | 1.2 | 33.6 | 97.7 | 195.2 | 269.5 | 242.4 |
| 18.4 to 20.7 | 1.6 | 37.2 | 95.3 | 194.5 | 265.9 | 225.2 |
| 20.7 to 23.0 | 2.0 | 32.0 | 79.8 | 164.7 | 219.6 | 177.7 |
| 23.0 to 25.3 | 2.0 | 19.1 | 40.2 | 99.5 | 137.1 | 99.1 |
| 25.3 to 27.6 | 1.8 | 13.6 | 29.2 | 65.3 | 91.8 | 63.5 |
| 27.6 to 29.9 | 2.4 | 14.1 | 32.9 | 68.1 | 96.3 | 64.0 |
| 29.9 to 32.2 | 1.7 | 9.3 | 23.0 | 44.4 | 64.8 | 41.2 |
| 32.2 to 34.5 | 1.6 | 9.4 | 22.8 | 43.3 | 70.3 | 41.2 |
| 34.5 to 36.8 | 2.1 | 12.6 | 31.1 | 61.2 | 89.6 | 52.9 |
| 36.8 to 39.1 | 2.6 | 14.7 | 39.3 | 70.3 | 108.5 | 61.9 |
| 39.1 to 41.4 | 1.7 | 13.2 | 29.6 | 57.1 | 85.4 | 48.6 |
| 41.4 to 43.7 | 0.9 | 7.0 | 16.2 | 31.4 | 43.2 | 25.2 |
| 43.7 to 46.0 | 0.6 | 8.1 | 20.2 | 38.3 | 58.1 | 31.9 |
| 46.0 to 48.3 | 1.0 | 12.0 | 31.6 | 54.6 | 87.5 | 46.9 |
| 48.3 to 50.6 | 1.1 | 8.8 | 22.4 | 41.5 | 65.8 | 34.3 |
| 50.6 to 52.9 | 1.5 | 10.7 | 30.7 | 54.1 | 80.7 | 42.9 |
| 52.9 to 55.2 | 1.2 | 9.3 | 26.1 | 40.4 | 65.2 | 33.9 |
| 55.2 to 57.5 | 1.2 | 8.8 | 27.4 | 45.9 | 73.1 | 36.4 |
| 57.5 to 59.8 | 1.3 | 7.4 | 22.3 | 35.7 | 61.2 | 29.3 |
| 59.8 to 62.1 | 1.3 | 6.3 | 18.2 | 30.9 | 51.0 | 24.4 |
| 62.1 to 64.4 | 0.8 | 3.4 | 8.4 | 14.7 | 24.0 | 11.6 |
| 64.4 to 66.7 | 1.6 | 6.0 | 16.0 | 25.4 | 44.3 | 20.8 |
| 66.7 to 69.0 | 1.9 | 7.9 | 21.3 | 31.6 | 56.7 | 26.3 |
| 69.0 to 71.3 | 2.2 | 8.0 | 21.9 | 31.9 | 56.6 | 26.4 |
| 71.3 to 73.6 | 0.6 | 2.4 | 5.5 | 8.5 | 17.2 | 7.4 |
| 73.6 to 76.0 | 0.3 | 0.8 | 3.9 | 5.4 | 8.9 | 4.3 |
| 76.0 to 78.3 | 1.3 | 5.1 | 17.7 | 29.9 | 46.2 | 22.1 |
| 78.3 to 80.6 | 0.5 | 2.9 | 6.4 | 10.7 | 19.1 | 8.7 |
| 80.6 to 82.9 | 1.0 | 6.6 | 15.7 | 29.7 | 52.1 | 22.8 |
| 82.9 to 85.2 | 0.8 | 4.8 | 10.2 | 20.1 | 29.9 | 14.3 |
| 85.2 to 87.5 | 0.6 | 2.0 | 5.1 | 8.5 | 15.1 | 6.7 |
| 87.5 to 89.8 | 0.0 | 0.4 | 0.8 | 1.9 | 1.2 | 1.0 |

These are the peaks of the mean spectrum at 20 K. A peak is a bin, 1.15 meV wide, that stands over three combined standard errors above the dip between it and any higher one. The search starts after the first bin that lies wholly above 0.1 THz, and at most the ten highest are listed.

| Energy (meV) | THz | S (fm² per meV and atom) | Standard error of S over ten batches of directions |
| --- | --- | --- | --- |
| 12.1 | 2.92 | 0.3712 | ±0.0060 |
| 17.8 | 4.31 | 0.1583 | ±0.0066 |
| 31.6 | 7.65 | 0.0387 | ±0.0008 |
| 36.2 | 8.77 | 0.0623 | ±0.0017 |
| 38.6 | 9.32 | 0.0625 | ±0.0009 |
| 45.5 | 10.99 | 0.0514 | ±0.0010 |
| 47.8 | 11.55 | 0.0649 | ±0.0016 |
| 52.4 | 12.66 | 0.0457 | ±0.0008 |
| 57.0 | 13.77 | 0.0418 | ±0.0010 |
| 59.3 | 14.33 | 0.0431 | ±0.0009 |

### Limits

The bars cover the sampling alone. Incoherent scattering, absorption, scattering by several phonons and the modes' widths are left out, as is which Q and E an instrument can reach. No separate long-range electric term is added to the phonons, so the splitting of longitudinal from transverse optical modes is missing at Γ and rough near it. The potential has no spins, and magnetic scattering is left out.

## Powder patterns and thermal motion of polymorph F3

DFT here is VASP in r²SCAN+rVV10.

The phonons here are calculated in the learned interatomic potential that was used for the structure search.

A powder pattern is how a laboratory would recognise the phase. The lines' places follow from the cell by Bragg's law, λ = 2d sin θ, and their strengths from the structure factor F = Σ f·exp(−2π² g·U·g)·exp(2πi g·r), summed over the atoms. Here g is the reciprocal vector of length 1/d, r an atom's place, U its tensor of mean square displacements, and f its scattering strength. For X-rays f starts at the atomic number and falls with sin θ/λ, and for neutrons it's a fixed length, which doesn't grow with the atomic number. Both come from standard tables for neutral, natural atoms. The wavelength is set to λ = 1.5406 Å (copper Kα₁) throughout.

Polymorph F3 is an ensemble of orderings. Patterns were simulated for ordering F3-1 (P1, 54 atoms), ordering F3-126 (P1, 54 atoms) and ordering F3-514 (P1, 54 atoms), which stand for 50%, 39% and 10% of its weight at 300 K, each for itself and for any uncalculated orderings that are assigned to it. The drawn pattern is their sum with those weights. Each is a periodic ordering, so disorder within a crystal isn't included.

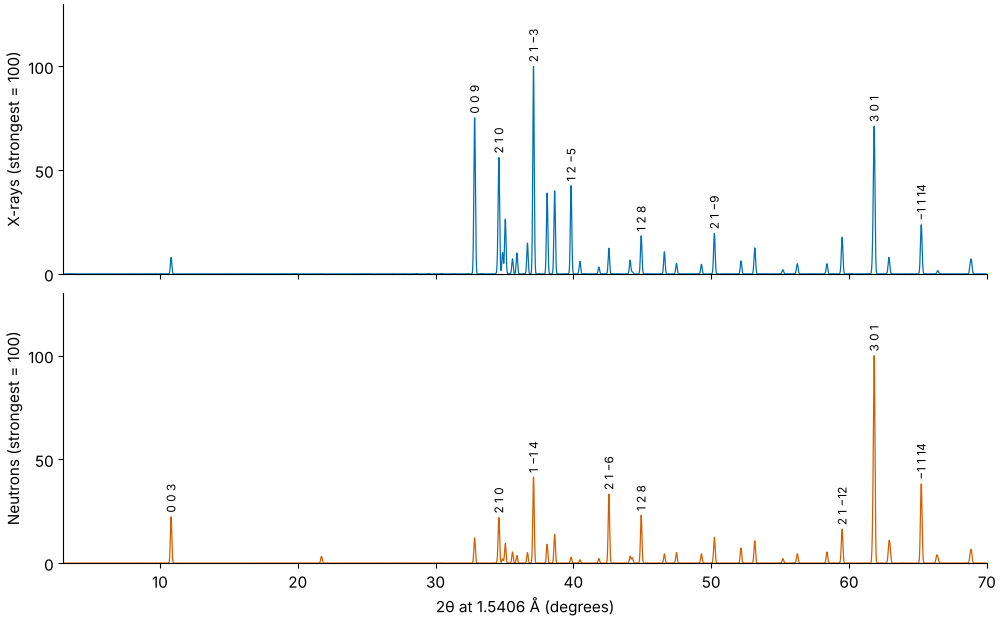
The calculated powder pattern of ordering F3-1, ordering F3-126 and ordering F3-514, added by their weights as separate crystallites, for X-rays (top) and neutrons (bottom). Lines are given a full width of 0.12°, and some strong peaks are labelled, in the conventional cell of ordering F3-1, by the reflection that adds the most at their top.

### Ordering F3-1

DFT's static cell, in P1, has a = 5.172, b = 5.172 and c = 24.505 Å, with α = 88.0°, β = 86.0° and γ = 60.0°. The thermal strain comes from the learned potential's phonons in twelve strained cells. To first order it is the elastic compliance times Σ E·γ/V, where E is a mode's energy with its zero-point part, γ its Grüneisen tensor and V the volume. At 300 K that gives 0.42%, 0.42% and 0.29% along a, b and c. The cell then has a = 5.193, b = 5.194 and c = 24.575 Å, with α = 88.0°, β = 86.0° and γ = 60.0°, which is 1.1% larger in volume. The fractional coordinates are left as DFT's.

#### Thermal motion

An atom of mass m has U = Σ E·e·e*/(m·ω²), averaged over the mesh's wave vectors and summed over the branches, where E is a mode's energy with its zero-point part and e the atom's part of its eigenvector. These come from the learned potential's harmonic phonons, on a mesh of 12×12×2. A finite mesh misses a little of the longest waves' motion. At 300 K the distinct sites have the following, in Å², with B = 8π²U for the mean.

| Element and Wyckoff letter | x | y | z | Least U | Middle | Greatest | Mean U | B |
| --- | --- | --- | --- | --- | --- | --- | --- | --- |
| O a | 0.7749 | 0.6688 | 0.6921 | 0.0054 | 0.0058 | 0.0066 | 0.0059 | 0.47 |
| O a | 0.0715 | 0.6687 | 0.7859 | 0.0048 | 0.0067 | 0.0068 | 0.0061 | 0.48 |
| O a | 0.1337 | 0.6689 | 0.6007 | 0.0047 | 0.0062 | 0.0064 | 0.0058 | 0.45 |
| O a | 0.8684 | 0.6650 | 0.3587 | 0.0051 | 0.0060 | 0.0064 | 0.0058 | 0.46 |
| O a | 0.2431 | 0.3294 | 0.2682 | 0.0046 | 0.0057 | 0.0060 | 0.0054 | 0.43 |
| O a | 0.8537 | 0.3308 | 0.4518 | 0.0047 | 0.0063 | 0.0063 | 0.0058 | 0.46 |
| O a | 0.9986 | 0.3249 | 0.0256 | 0.0050 | 0.0058 | 0.0069 | 0.0059 | 0.47 |
| O a | 0.0281 | 0.6664 | 0.9351 | 0.0046 | 0.0057 | 0.0060 | 0.0054 | 0.43 |
| O a | 0.2984 | 0.3289 | 0.1190 | 0.0047 | 0.0062 | 0.0064 | 0.0058 | 0.46 |
| O a | 0.4380 | 0.3331 | 0.6922 | 0.0054 | 0.0058 | 0.0065 | 0.0059 | 0.47 |
| O a | 0.7406 | 0.3352 | 0.7856 | 0.0048 | 0.0066 | 0.0067 | 0.0060 | 0.48 |
| O a | 0.8045 | 0.3333 | 0.6009 | 0.0047 | 0.0060 | 0.0064 | 0.0057 | 0.45 |
| O a | 0.5545 | 0.3297 | 0.3584 | 0.0050 | 0.0058 | 0.0069 | 0.0059 | 0.47 |
| O a | 0.9089 | 0.9995 | 0.2682 | 0.0046 | 0.0056 | 0.0061 | 0.0054 | 0.43 |
| O a | 0.5192 | 0.0001 | 0.4518 | 0.0047 | 0.0062 | 0.0064 | 0.0058 | 0.46 |
| O a | 0.6633 | 0.0112 | 0.0258 | 0.0051 | 0.0060 | 0.0063 | 0.0058 | 0.46 |
| O a | 0.6939 | 0.3293 | 0.9346 | 0.0045 | 0.0059 | 0.0062 | 0.0055 | 0.44 |
| O a | 0.9685 | 0.9928 | 0.1191 | 0.0047 | 0.0063 | 0.0063 | 0.0058 | 0.46 |
| O a | 0.1026 | 0.0043 | 0.6923 | 0.0054 | 0.0057 | 0.0065 | 0.0059 | 0.47 |
| O a | 0.4071 | 0.0024 | 0.7858 | 0.0048 | 0.0066 | 0.0067 | 0.0061 | 0.48 |
| O a | 0.4690 | 0.0043 | 0.6009 | 0.0047 | 0.0061 | 0.0064 | 0.0057 | 0.45 |
| O a | 0.2195 | 0.9999 | 0.3585 | 0.0050 | 0.0057 | 0.0070 | 0.0059 | 0.47 |
| O a | 0.5805 | 0.6651 | 0.2675 | 0.0045 | 0.0059 | 0.0062 | 0.0055 | 0.44 |
| O a | 0.1852 | 0.6653 | 0.4514 | 0.0048 | 0.0059 | 0.0062 | 0.0056 | 0.44 |
| O a | 0.3278 | 0.6606 | 0.0254 | 0.0050 | 0.0057 | 0.0070 | 0.0059 | 0.47 |
| O a | 0.3580 | 0.0024 | 0.9350 | 0.0046 | 0.0056 | 0.0061 | 0.0054 | 0.43 |
| O a | 0.6326 | 0.6625 | 0.1182 | 0.0047 | 0.0058 | 0.0062 | 0.0056 | 0.44 |
| Fe a | 0.1228 | 0.3360 | 0.6397 | 0.0056 | 0.0056 | 0.0057 | 0.0056 | 0.45 |
| Fe a | 0.8967 | 0.3316 | 0.3074 | 0.0048 | 0.0050 | 0.0057 | 0.0051 | 0.40 |
| Fe a | 0.7899 | 0.0017 | 0.6397 | 0.0056 | 0.0056 | 0.0057 | 0.0056 | 0.45 |
| Fe a | 0.5637 | 0.9983 | 0.3073 | 0.0048 | 0.0049 | 0.0056 | 0.0051 | 0.40 |
| Fe a | 0.3468 | 0.3335 | 0.9743 | 0.0048 | 0.0049 | 0.0057 | 0.0051 | 0.41 |
| Fe a | 0.6454 | 0.3261 | 0.0845 | 0.0050 | 0.0058 | 0.0060 | 0.0056 | 0.44 |
| Fe a | 0.4168 | 0.6691 | 0.7514 | 0.0055 | 0.0068 | 0.0069 | 0.0064 | 0.50 |
| Fe a | 0.5314 | 0.6656 | 0.4174 | 0.0051 | 0.0058 | 0.0060 | 0.0056 | 0.44 |
| Fe a | 0.0144 | 0.9993 | 0.9743 | 0.0048 | 0.0050 | 0.0056 | 0.0051 | 0.40 |
| Ni a | 0.0870 | 0.3353 | 0.7451 | 0.0053 | 0.0054 | 0.0054 | 0.0054 | 0.42 |
| Ni a | 0.1993 | 0.3319 | 0.4111 | 0.0047 | 0.0050 | 0.0052 | 0.0050 | 0.39 |
| Ni a | 0.6793 | 0.6653 | 0.9772 | 0.0044 | 0.0045 | 0.0051 | 0.0047 | 0.37 |
| Ni a | 0.9801 | 0.6618 | 0.0782 | 0.0047 | 0.0050 | 0.0052 | 0.0049 | 0.39 |
| Ni a | 0.7535 | 0.0020 | 0.7451 | 0.0053 | 0.0054 | 0.0054 | 0.0054 | 0.42 |
| Ni a | 0.8660 | 0.9986 | 0.4111 | 0.0047 | 0.0049 | 0.0052 | 0.0050 | 0.39 |
| Ni a | 0.4549 | 0.6689 | 0.6437 | 0.0048 | 0.0049 | 0.0052 | 0.0050 | 0.39 |
| Ni a | 0.2310 | 0.6646 | 0.3102 | 0.0044 | 0.0045 | 0.0051 | 0.0047 | 0.37 |
| Ni a | 0.3130 | 0.9957 | 0.0782 | 0.0047 | 0.0049 | 0.0052 | 0.0049 | 0.39 |
| Cu a | 0.0423 | 0.6676 | 0.8603 | 0.0042 | 0.0127 | 0.0129 | 0.0099 | 0.78 |
| Cu a | 0.1604 | 0.6671 | 0.5259 | 0.0041 | 0.0126 | 0.0128 | 0.0098 | 0.78 |
| Cu a | 0.2668 | 0.3334 | 0.1935 | 0.0041 | 0.0125 | 0.0128 | 0.0098 | 0.77 |
| Cu a | 0.7206 | 0.3329 | 0.8600 | 0.0041 | 0.0127 | 0.0129 | 0.0099 | 0.78 |
| Cu a | 0.8284 | 0.3326 | 0.5262 | 0.0041 | 0.0125 | 0.0130 | 0.0099 | 0.78 |
| Cu a | 0.9469 | 0.9880 | 0.1936 | 0.0041 | 0.0125 | 0.0128 | 0.0098 | 0.77 |
| Cu a | 0.3865 | 0.0019 | 0.8603 | 0.0041 | 0.0126 | 0.0130 | 0.0099 | 0.78 |
| Cu a | 0.4941 | 0.0016 | 0.5262 | 0.0041 | 0.0126 | 0.0129 | 0.0099 | 0.78 |
| Cu a | 0.6022 | 0.6676 | 0.1928 | 0.0040 | 0.0125 | 0.0127 | 0.0097 | 0.77 |

| T (K) | Mean U of O | Mean U of Fe | Mean U of Ni | Mean U of Cu |
| --- | --- | --- | --- | --- |
| 0 | 0.0028 | 0.0017 | 0.0016 | 0.0023 |
| 100 | 0.0033 | 0.0024 | 0.0022 | 0.0038 |
| 200 | 0.0044 | 0.0038 | 0.0035 | 0.0067 |
| 300 | 0.0058 | 0.0055 | 0.0050 | 0.0098 |
| 400 | 0.0072 | 0.0072 | 0.0065 | 0.0130 |
| 600 | 0.0104 | 0.0106 | 0.0096 | 0.0194 |
| 900 | 0.0152 | 0.0158 | 0.0144 | 0.0290 |

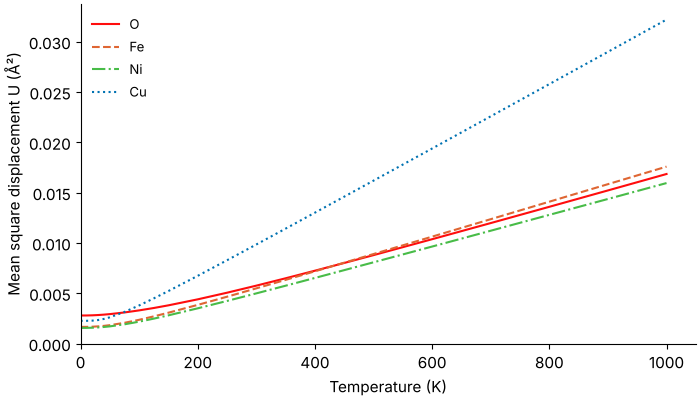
The harmonic mean square displacement along one direction in ordering F3-1, averaged over directions and over each element's atoms. What remains at 0 K is zero-point motion.

#### The strongest X-ray line, worked through

For 0 0 9, d = 2.7238 Å, so 2θ = 32.85° and sin θ/λ = 0.1836 per Å. Each element's sum is over its atoms in the calculated cell of 54, and holds their phases and thermal factors.

| Element | f (electrons) | Sum, real part | Imaginary part |
| --- | --- | --- | --- |
| O | 5.90 | 1.695 | 17.218 |
| Fe | 20.62 | 0.697 | −8.837 |
| Ni | 22.73 | −0.929 | −8.512 |
| Cu | 24.13 | −0.624 | −8.878 |

Adding f times each sum gives |F| = 488.5 electrons. The line's strength is |F|² times the number of equivalent reflections, 2, times the Lorentz and polarisation factor (1 + cos²2θ)/(sin²θ·cos θ) = 22.2. Neutrons have the same form without the factor 1 + cos²2θ.

#### Lines

From 2θ = 3.1° to 70°, 111 distinct reflections reach 1% of the strongest for X-rays or for neutrons. Reflections that overlap are listed apart.

| h k l | d (Å) | 2θ (°) | Equivalents | X-ray F (electrons) | X-ray strength (strongest = 100) | Neutron F (fm) | Neutron strength (strongest = 100) |
| --- | --- | --- | --- | --- | --- | --- | --- |
| 0 0 3 | 8.1715 | 10.82 | 2 | 49.3 | 10.2 | 62.7 | 69.8 |
| 0 0 6 | 4.0857 | 21.73 | 2 | 10.8 | 0.1 | 47.9 | 10.3 |
| 0 0 9 | 2.7238 | 32.85 | 2 | 488.5 | 100.0 | 139.8 | 40.1 |
| 1 −1 0 | 2.5961 | 34.52 | 2 | 92.4 | 3.2 | 35.4 | 2.3 |
| 1 2 0 | 2.5953 | 34.53 | 2 | 94.6 | 3.4 | 36.4 | 2.5 |
| 2 1 1 | 2.5951 | 34.53 | 2 | 93.9 | 3.3 | 35.6 | 2.4 |
| 1 −1 1 | 2.5912 | 34.59 | 2 | 243.3 | 22.2 | 108.2 | 21.8 |
| 1 2 1 | 2.5904 | 34.60 | 2 | 240.9 | 21.7 | 107.6 | 21.5 |
| 2 1 0 | 2.5903 | 34.60 | 2 | 245.5 | 22.6 | 109.1 | 22.1 |
| −1 1 1 | 2.5722 | 34.85 | 2 | 106.9 | 4.2 | 33.9 | 2.1 |
| 1 2 −1 | 2.5714 | 34.86 | 2 | 109.1 | 4.4 | 34.2 | 2.1 |
| 2 1 2 | 2.5711 | 34.87 | 2 | 107.6 | 4.3 | 34.7 | 2.2 |
| 1 −1 2 | 2.5581 | 35.05 | 2 | 169.8 | 10.5 | 71.9 | 9.4 |
| 2 1 −1 | 2.5573 | 35.06 | 2 | 172.8 | 10.9 | 73.4 | 9.8 |
| 1 2 2 | 2.5572 | 35.06 | 2 | 179.7 | 11.8 | 75.7 | 10.4 |
| −1 1 2 | 2.5218 | 35.57 | 2 | 92.6 | 3.0 | 54.9 | 5.3 |
| 1 2 −2 | 2.5211 | 35.58 | 2 | 89.8 | 2.8 | 54.9 | 5.3 |
| 2 1 3 | 2.5207 | 35.59 | 2 | 90.5 | 2.9 | 54.9 | 5.3 |
| 1 −1 3 | 2.4998 | 35.90 | 2 | 113.8 | 4.5 | 47.9 | 4.0 |
| 2 1 −2 | 2.4991 | 35.90 | 2 | 113.0 | 4.4 | 48.1 | 4.0 |
| 1 2 3 | 2.4990 | 35.91 | 2 | 109.6 | 4.1 | 47.2 | 3.9 |
| −1 1 3 | 2.4495 | 36.66 | 2 | 131.9 | 5.7 | 54.6 | 5.0 |
| 1 2 −3 | 2.4488 | 36.67 | 2 | 134.4 | 6.0 | 55.5 | 5.1 |
| 2 1 4 | 2.4484 | 36.68 | 2 | 138.3 | 6.3 | 55.3 | 5.1 |
| 1 −1 4 | 2.4213 | 37.10 | 2 | 367.0 | 43.3 | 165.3 | 44.8 |
| 2 1 −3 | 2.4208 | 37.11 | 2 | 364.7 | 42.7 | 163.8 | 43.9 |
| 1 2 4 | 2.4205 | 37.11 | 2 | 364.5 | 42.7 | 162.9 | 43.5 |
| −1 1 4 | 2.3608 | 38.09 | 2 | 233.2 | 16.5 | 77.4 | 9.4 |
| 1 2 −4 | 2.3602 | 38.10 | 2 | 230.9 | 16.2 | 76.3 | 9.1 |
| 2 1 5 | 2.3598 | 38.10 | 2 | 229.2 | 15.9 | 76.9 | 9.2 |
| 1 −1 5 | 2.3285 | 38.64 | 2 | 240.6 | 17.0 | 98.2 | 14.7 |
| 2 1 −4 | 2.3281 | 38.64 | 2 | 232.5 | 15.9 | 93.4 | 13.3 |
| 1 2 5 | 2.3278 | 38.65 | 2 | 237.6 | 16.6 | 97.0 | 14.3 |
| −1 1 5 | 2.2616 | 39.83 | 2 | 254.6 | 17.8 | 45.7 | 3.0 |
| 1 2 −5 | 2.2611 | 39.84 | 2 | 255.8 | 18.0 | 48.7 | 3.4 |
| 2 1 6 | 2.2606 | 39.84 | 2 | 254.1 | 17.7 | 46.0 | 3.0 |
| 1 −1 6 | 2.2269 | 40.47 | 2 | 92.9 | 2.3 | 32.0 | 1.4 |
| 2 1 −5 | 2.2267 | 40.48 | 2 | 104.2 | 2.9 | 36.3 | 1.8 |
| 1 2 6 | 2.2263 | 40.48 | 2 | 97.0 | 2.5 | 35.4 | 1.8 |
| −1 1 6 | 2.1571 | 41.84 | 2 | 75.8 | 1.4 | 41.2 | 2.2 |
| 1 2 −6 | 2.1567 | 41.85 | 2 | 68.4 | 1.2 | 38.8 | 2.0 |
| 2 1 7 | 2.1562 | 41.86 | 2 | 74.6 | 1.4 | 41.2 | 2.2 |
| 1 −1 7 | 2.1216 | 42.58 | 2 | 154.0 | 5.6 | 167.2 | 35.8 |
| 2 1 −6 | 2.1214 | 42.58 | 2 | 155.0 | 5.7 | 168.4 | 36.3 |
| 1 2 7 | 2.1211 | 42.59 | 2 | 148.3 | 5.2 | 164.5 | 34.6 |
| −1 1 7 | 2.0513 | 44.11 | 2 | 105.2 | 2.4 | 50.8 | 3.1 |
| 1 2 −7 | 2.0509 | 44.12 | 2 | 113.3 | 2.8 | 52.6 | 3.3 |
| 2 1 8 | 2.0504 | 44.13 | 2 | 105.6 | 2.4 | 49.6 | 3.0 |
| 0 0 12 | 2.0429 | 44.30 | 2 | 77.7 | 1.3 | 84.9 | 8.6 |
| 1 −1 8 | 2.0161 | 44.92 | 2 | 189.2 | 7.5 | 143.0 | 23.8 |
| 2 1 −7 | 2.0160 | 44.93 | 2 | 187.2 | 7.4 | 141.0 | 23.2 |
| 1 2 8 | 2.0156 | 44.94 | 2 | 194.6 | 7.9 | 146.9 | 25.1 |
| −1 1 8 | 1.9473 | 46.60 | 2 | 158.5 | 4.9 | 68.8 | 5.2 |
| 1 2 −8 | 1.9470 | 46.61 | 2 | 155.6 | 4.7 | 68.0 | 5.1 |
| 2 1 9 | 1.9465 | 46.62 | 2 | 159.4 | 4.9 | 68.8 | 5.2 |
| 1 −1 9 | 1.9132 | 47.49 | 2 | 104.6 | 2.0 | 69.3 | 5.1 |
| 2 1 −8 | 1.9132 | 47.49 | 2 | 109.9 | 2.2 | 74.2 | 5.8 |
| 1 2 9 | 1.9128 | 47.50 | 2 | 106.5 | 2.1 | 70.0 | 5.2 |
| −1 1 9 | 1.8471 | 49.30 | 2 | 109.2 | 2.0 | 69.9 | 4.9 |
| 1 2 −9 | 1.8468 | 49.30 | 2 | 109.1 | 2.0 | 68.9 | 4.7 |
| 2 1 10 | 1.8464 | 49.32 | 2 | 111.3 | 2.1 | 71.0 | 5.0 |
| 2 1 −9 | 1.8146 | 50.24 | 2 | 231.3 | 8.7 | 119.2 | 13.7 |
| 1 −1 10 | 1.8145 | 50.24 | 2 | 228.0 | 8.5 | 117.0 | 13.2 |
| 1 2 10 | 1.8142 | 50.25 | 2 | 224.9 | 8.2 | 115.1 | 12.8 |
| −1 1 10 | 1.7519 | 52.17 | 2 | 136.6 | 2.8 | 93.4 | 7.9 |
| 1 2 −10 | 1.7517 | 52.18 | 2 | 140.3 | 2.9 | 96.3 | 8.4 |
| 2 1 11 | 1.7512 | 52.19 | 2 | 136.6 | 2.8 | 93.3 | 7.9 |
| 2 1 −10 | 1.7212 | 53.17 | 2 | 196.3 | 5.5 | 115.6 | 11.7 |
| 1 −1 11 | 1.7212 | 53.17 | 2 | 194.6 | 5.4 | 114.9 | 11.6 |
| 1 2 11 | 1.7209 | 53.18 | 2 | 204.5 | 6.0 | 120.7 | 12.8 |
| −1 1 11 | 1.6623 | 55.21 | 2 | 79.3 | 0.8 | 54.7 | 2.5 |
| 1 2 −11 | 1.6621 | 55.22 | 2 | 73.6 | 0.7 | 50.5 | 2.1 |
| 2 1 12 | 1.6618 | 55.23 | 2 | 76.4 | 0.8 | 53.7 | 2.4 |
| 0 0 15 | 1.6343 | 56.24 | 2 | 117.9 | 1.7 | 51.5 | 2.1 |
| 2 1 −11 | 1.6337 | 56.27 | 2 | 122.7 | 1.9 | 75.8 | 4.6 |
| 1 −1 12 | 1.6336 | 56.27 | 2 | 123.1 | 1.9 | 76.2 | 4.6 |
| 1 2 12 | 1.6333 | 56.28 | 2 | 117.0 | 1.7 | 71.8 | 4.1 |
| −1 1 12 | 1.5786 | 58.41 | 2 | 133.3 | 2.1 | 86.3 | 5.6 |
| 1 2 −12 | 1.5785 | 58.42 | 2 | 135.6 | 2.1 | 87.6 | 5.8 |
| 2 1 13 | 1.5781 | 58.43 | 2 | 143.3 | 2.4 | 93.4 | 6.6 |
| 2 1 −12 | 1.5520 | 59.52 | 2 | 273.3 | 8.3 | 159.0 | 18.6 |
| 1 −1 13 | 1.5519 | 59.52 | 2 | 274.6 | 8.4 | 159.6 | 18.7 |
| 1 2 13 | 1.5517 | 59.53 | 2 | 276.0 | 8.4 | 161.4 | 19.1 |
| −1 1 13 | 1.5008 | 61.76 | 2 | 260.3 | 6.9 | 180.9 | 22.7 |
| 1 2 −13 | 1.5007 | 61.77 | 2 | 260.9 | 6.9 | 182.1 | 23.0 |
| 2 1 14 | 1.5003 | 61.78 | 2 | 255.0 | 6.6 | 177.1 | 21.8 |
| 0 3 0 | 1.4996 | 61.82 | 2 | 530.0 | 28.6 | 379.5 | 100.0 |
| 3 0 1 | 1.4996 | 61.82 | 2 | 530.0 | 28.6 | 379.5 | 100.0 |
| 3 3 1 | 1.4991 | 61.84 | 2 | 530.2 | 28.6 | 379.6 | 100.0 |
| 2 1 −13 | 1.4761 | 62.91 | 2 | 189.8 | 3.5 | 122.0 | 10.1 |
| 1 −1 14 | 1.4760 | 62.92 | 2 | 194.5 | 3.7 | 124.8 | 10.5 |
| 1 2 14 | 1.4758 | 62.93 | 2 | 190.4 | 3.5 | 121.6 | 10.0 |
| 0 3 −3 | 1.4750 | 62.96 | 2 | 23.6 | 0.1 | 60.5 | 2.5 |
| 3 0 −2 | 1.4750 | 62.96 | 2 | 30.5 | 0.1 | 66.1 | 3.0 |
| 0 3 3 | 1.4750 | 62.96 | 2 | 31.5 | 0.1 | 66.9 | 3.0 |
| 3 0 4 | 1.4749 | 62.97 | 2 | 25.0 | 0.1 | 61.5 | 2.6 |
| 3 3 −2 | 1.4745 | 62.99 | 2 | 26.2 | 0.1 | 62.6 | 2.7 |
| 3 3 4 | 1.4744 | 62.99 | 2 | 28.7 | 0.1 | 64.4 | 2.8 |
| −1 1 14 | 1.4286 | 65.26 | 2 | 350.7 | 11.1 | 262.5 | 44.2 |
| 1 2 −14 | 1.4285 | 65.27 | 2 | 348.8 | 11.0 | 261.0 | 43.7 |
| 2 1 15 | 1.4282 | 65.28 | 2 | 351.0 | 11.1 | 263.3 | 44.5 |
| 3 0 −5 | 1.4079 | 66.34 | 2 | 10.7 | 0.0 | 48.7 | 1.5 |
| 0 3 −6 | 1.4078 | 66.34 | 2 | 6.0 | 0.0 | 51.4 | 1.7 |
| 0 3 6 | 1.4078 | 66.35 | 2 | 11.9 | 0.0 | 48.0 | 1.4 |
| 3 0 7 | 1.4077 | 66.35 | 2 | 6.7 | 0.0 | 51.0 | 1.6 |
| 3 3 −5 | 1.4075 | 66.36 | 2 | 7.7 | 0.0 | 50.6 | 1.6 |
| 3 3 7 | 1.4072 | 66.38 | 2 | 9.7 | 0.0 | 49.4 | 1.5 |
| 2 1 −14 | 1.4056 | 66.46 | 2 | 99.5 | 0.9 | 72.0 | 3.2 |
| 1 −1 15 | 1.4055 | 66.47 | 2 | 92.9 | 0.8 | 67.9 | 2.9 |
| 1 2 15 | 1.4054 | 66.48 | 2 | 95.6 | 0.8 | 70.1 | 3.1 |
| 0 0 18 | 1.3619 | 68.89 | 2 | 389.0 | 12.2 | 213.0 | 27.0 |

### Ordering F3-126

DFT's static cell, in P1, has a = 5.170, b = 5.170 and c = 24.533 Å, with α = 92.0°, β = 92.0° and γ = 120.0°. The thermal strain comes from the learned potential's phonons in twelve strained cells. To first order it is the elastic compliance times Σ E·γ/V, where E is a mode's energy with its zero-point part, γ its Grüneisen tensor and V the volume. At 300 K that gives 0.43%, 0.42% and 0.28% along a, b and c. The cell then has a = 5.192, b = 5.192 and c = 24.603 Å, with α = 92.0°, β = 92.0° and γ = 120.0°, which is 1.1% larger in volume. The fractional coordinates are left as DFT's.

#### Thermal motion

An atom of mass m has U = Σ E·e·e*/(m·ω²), averaged over the mesh's wave vectors and summed over the branches, where E is a mode's energy with its zero-point part and e the atom's part of its eigenvector. These come from the learned potential's harmonic phonons, on a mesh of 12×12×2. A finite mesh misses a little of the longest waves' motion. At 300 K the distinct sites have the following, in Å², with B = 8π²U for the mean.

| Element and Wyckoff letter | x | y | z | Least U | Middle | Greatest | Mean U | B |
| --- | --- | --- | --- | --- | --- | --- | --- | --- |
| Fe a | 0.8758 | 0.5401 | 0.6342 | 0.0057 | 0.0065 | 0.0066 | 0.0063 | 0.50 |
| Fe a | 0.9136 | 0.5771 | 0.7483 | 0.0055 | 0.0056 | 0.0057 | 0.0056 | 0.44 |
| Cu a | 0.9591 | 0.2792 | 0.8607 | 0.0041 | 0.0126 | 0.0128 | 0.0099 | 0.78 |
| O a | 0.2232 | 0.5661 | 0.6945 | 0.0055 | 0.0059 | 0.0062 | 0.0059 | 0.46 |
| O a | 0.9248 | 0.2543 | 0.7861 | 0.0047 | 0.0062 | 0.0064 | 0.0057 | 0.45 |
| O a | 0.8648 | 0.1923 | 0.6008 | 0.0048 | 0.0067 | 0.0067 | 0.0061 | 0.48 |
| Ni a | 0.0985 | 0.7697 | 0.3087 | 0.0047 | 0.0049 | 0.0052 | 0.0049 | 0.39 |
| Fe a | 0.8020 | 0.4708 | 0.4125 | 0.0048 | 0.0050 | 0.0057 | 0.0051 | 0.41 |
| Cu a | 0.8422 | 0.1672 | 0.5264 | 0.0041 | 0.0127 | 0.0128 | 0.0098 | 0.78 |
| O a | 0.1120 | 0.4550 | 0.3612 | 0.0050 | 0.0058 | 0.0069 | 0.0059 | 0.47 |
| O a | 0.7514 | 0.4249 | 0.2680 | 0.0046 | 0.0063 | 0.0063 | 0.0058 | 0.45 |
| O a | 0.1484 | 0.8151 | 0.4514 | 0.0046 | 0.0056 | 0.0061 | 0.0054 | 0.43 |
| Ni a | 0.3231 | 0.6544 | 0.9758 | 0.0047 | 0.0050 | 0.0052 | 0.0050 | 0.39 |
| Fe a | 0.0240 | 0.3576 | 0.0797 | 0.0048 | 0.0049 | 0.0056 | 0.0051 | 0.40 |
| Cu a | 0.7274 | 0.4048 | 0.1938 | 0.0040 | 0.0125 | 0.0128 | 0.0098 | 0.77 |
| O a | 0.0084 | 0.6683 | 0.0284 | 0.0050 | 0.0058 | 0.0069 | 0.0059 | 0.47 |
| O a | 0.9782 | 0.3071 | 0.9351 | 0.0047 | 0.0062 | 0.0064 | 0.0058 | 0.46 |
| O a | 0.7036 | 0.3685 | 0.1193 | 0.0045 | 0.0058 | 0.0062 | 0.0055 | 0.43 |
| Ni a | 0.2115 | 0.2083 | 0.6412 | 0.0051 | 0.0056 | 0.0057 | 0.0055 | 0.44 |
| Ni a | 0.2464 | 0.2431 | 0.7438 | 0.0050 | 0.0051 | 0.0051 | 0.0051 | 0.40 |
| Cu a | 0.2826 | 0.9496 | 0.8607 | 0.0041 | 0.0126 | 0.0129 | 0.0099 | 0.78 |
| O a | 0.5753 | 0.2326 | 0.6946 | 0.0055 | 0.0059 | 0.0062 | 0.0059 | 0.46 |
| O a | 0.2617 | 0.9228 | 0.7861 | 0.0047 | 0.0061 | 0.0065 | 0.0058 | 0.45 |
| O a | 0.2003 | 0.8645 | 0.6005 | 0.0048 | 0.0066 | 0.0068 | 0.0061 | 0.48 |
| Ni a | 0.4312 | 0.4362 | 0.3087 | 0.0047 | 0.0050 | 0.0052 | 0.0049 | 0.39 |
| Ni a | 0.1333 | 0.1364 | 0.4094 | 0.0044 | 0.0045 | 0.0051 | 0.0047 | 0.37 |
| Cu a | 0.1783 | 0.8477 | 0.5261 | 0.0041 | 0.0126 | 0.0129 | 0.0099 | 0.78 |
| O a | 0.4634 | 0.1203 | 0.3610 | 0.0051 | 0.0060 | 0.0063 | 0.0058 | 0.46 |
| O a | 0.0856 | 0.0891 | 0.2683 | 0.0047 | 0.0058 | 0.0062 | 0.0056 | 0.44 |
| O a | 0.4831 | 0.4854 | 0.4515 | 0.0046 | 0.0057 | 0.0060 | 0.0054 | 0.43 |
| Fe a | 0.6553 | 0.3185 | 0.9697 | 0.0051 | 0.0059 | 0.0059 | 0.0056 | 0.44 |
| Fe a | 0.3573 | 0.0246 | 0.0797 | 0.0048 | 0.0049 | 0.0056 | 0.0051 | 0.40 |
| Cu a | 0.0629 | 0.0605 | 0.1938 | 0.0040 | 0.0124 | 0.0127 | 0.0097 | 0.77 |
| O a | 0.3386 | 0.3336 | 0.0285 | 0.0050 | 0.0058 | 0.0069 | 0.0059 | 0.47 |
| O a | 0.3091 | 0.9737 | 0.9351 | 0.0047 | 0.0062 | 0.0064 | 0.0058 | 0.46 |
| O a | 0.0396 | 0.0398 | 0.1191 | 0.0046 | 0.0057 | 0.0060 | 0.0054 | 0.43 |
| Ni a | 0.5445 | 0.8750 | 0.6416 | 0.0053 | 0.0054 | 0.0054 | 0.0054 | 0.42 |
| Fe a | 0.5802 | 0.9103 | 0.7464 | 0.0056 | 0.0056 | 0.0057 | 0.0056 | 0.44 |
| Cu a | 0.6137 | 0.6177 | 0.8610 | 0.0041 | 0.0125 | 0.0128 | 0.0098 | 0.77 |
| O a | 0.8894 | 0.8799 | 0.6945 | 0.0055 | 0.0058 | 0.0062 | 0.0059 | 0.46 |
| O a | 0.5937 | 0.5931 | 0.7863 | 0.0047 | 0.0062 | 0.0064 | 0.0058 | 0.45 |
| O a | 0.5279 | 0.5280 | 0.6006 | 0.0048 | 0.0067 | 0.0068 | 0.0061 | 0.48 |
| Fe a | 0.7622 | 0.1012 | 0.3023 | 0.0050 | 0.0058 | 0.0060 | 0.0056 | 0.44 |
| Fe a | 0.4686 | 0.8039 | 0.4123 | 0.0048 | 0.0049 | 0.0056 | 0.0051 | 0.40 |
| Cu a | 0.4979 | 0.5030 | 0.5261 | 0.0041 | 0.0127 | 0.0128 | 0.0099 | 0.78 |
| O a | 0.7773 | 0.7851 | 0.3612 | 0.0050 | 0.0057 | 0.0070 | 0.0059 | 0.47 |
| O a | 0.4172 | 0.7548 | 0.2679 | 0.0047 | 0.0062 | 0.0064 | 0.0058 | 0.46 |
| O a | 0.8119 | 0.1500 | 0.4519 | 0.0045 | 0.0059 | 0.0062 | 0.0055 | 0.44 |
| Ni a | 0.9900 | 0.9875 | 0.9759 | 0.0047 | 0.0050 | 0.0052 | 0.0049 | 0.39 |
| Ni a | 0.6899 | 0.6898 | 0.0769 | 0.0044 | 0.0046 | 0.0051 | 0.0047 | 0.37 |
| Cu a | 0.3921 | 0.7250 | 0.1936 | 0.0041 | 0.0125 | 0.0128 | 0.0098 | 0.77 |
| O a | 0.6737 | 0.0191 | 0.0284 | 0.0051 | 0.0059 | 0.0064 | 0.0058 | 0.46 |
| O a | 0.6428 | 0.6416 | 0.9356 | 0.0047 | 0.0059 | 0.0061 | 0.0056 | 0.44 |
| O a | 0.3675 | 0.7038 | 0.1189 | 0.0046 | 0.0057 | 0.0060 | 0.0054 | 0.43 |

| T (K) | Mean U of Fe | Mean U of Cu | Mean U of O | Mean U of Ni |
| --- | --- | --- | --- | --- |
| 0 | 0.0017 | 0.0023 | 0.0028 | 0.0016 |
| 100 | 0.0024 | 0.0038 | 0.0033 | 0.0022 |
| 200 | 0.0038 | 0.0067 | 0.0044 | 0.0035 |
| 300 | 0.0055 | 0.0098 | 0.0057 | 0.0050 |
| 400 | 0.0072 | 0.0130 | 0.0072 | 0.0066 |
| 600 | 0.0106 | 0.0193 | 0.0104 | 0.0097 |
| 900 | 0.0158 | 0.0289 | 0.0152 | 0.0144 |

#### The strongest X-ray line, worked through

For 0 0 9, d = 2.7270 Å, so 2θ = 32.82° and sin θ/λ = 0.1834 per Å. Each element's sum is over its atoms in the calculated cell of 54, and holds their phases and thermal factors.

| Element | f (electrons) | Sum, real part | Imaginary part |
| --- | --- | --- | --- |
| Fe | 20.62 | −1.748 | −8.683 |
| Cu | 24.14 | −0.433 | −8.888 |
| O | 5.91 | 0.348 | 17.359 |
| Ni | 22.74 | −0.062 | −8.579 |

Adding f times each sum gives |F| = 488.3 electrons. The line's strength is |F|² times the number of equivalent reflections, 2, times the Lorentz and polarisation factor (1 + cos²2θ)/(sin²θ·cos θ) = 22.3. Neutrons have the same form without the factor 1 + cos²2θ.

#### Lines

From 2θ = 3.1° to 70°, 111 distinct reflections reach 1% of the strongest for X-rays or for neutrons. Reflections that overlap are listed apart.

| h k l | d (Å) | 2θ (°) | Equivalents | X-ray F (electrons) | X-ray strength (strongest = 100) | Neutron F (fm) | Neutron strength (strongest = 100) |
| --- | --- | --- | --- | --- | --- | --- | --- |
| 0 0 3 | 8.1809 | 10.81 | 2 | 48.1 | 9.7 | 62.2 | 68.7 |
| 0 0 6 | 4.0904 | 21.71 | 2 | 9.2 | 0.1 | 48.6 | 10.6 |
| 0 0 9 | 2.7270 | 32.82 | 2 | 488.3 | 100.0 | 139.5 | 39.9 |
| 1 1 −1 | 2.5957 | 34.53 | 2 | 93.7 | 3.3 | 35.7 | 2.4 |
| 2 −1 0 | 2.5945 | 34.54 | 2 | 93.5 | 3.3 | 35.2 | 2.3 |
| 1 −2 0 | 2.5945 | 34.54 | 2 | 95.2 | 3.4 | 36.9 | 2.5 |
| 1 1 0 | 2.5911 | 34.59 | 2 | 242.8 | 22.1 | 108.2 | 21.8 |
| −2 1 1 | 2.5896 | 34.61 | 2 | 246.3 | 22.7 | 109.9 | 22.4 |
| 1 −2 1 | 2.5896 | 34.61 | 2 | 236.6 | 20.9 | 105.9 | 20.8 |
| 1 1 −2 | 2.5717 | 34.86 | 2 | 108.0 | 4.3 | 34.0 | 2.1 |
| 2 −1 1 | 2.5708 | 34.87 | 2 | 107.6 | 4.3 | 34.0 | 2.1 |
| −1 2 1 | 2.5707 | 34.87 | 2 | 111.2 | 4.5 | 34.6 | 2.2 |
| 1 1 1 | 2.5582 | 35.05 | 2 | 172.7 | 10.8 | 72.6 | 9.6 |
| −2 1 2 | 2.5565 | 35.07 | 2 | 170.4 | 10.5 | 71.5 | 9.3 |
| 1 −2 2 | 2.5565 | 35.07 | 2 | 180.9 | 11.9 | 76.4 | 10.6 |
| 1 1 −3 | 2.5213 | 35.58 | 2 | 96.8 | 3.3 | 57.9 | 5.9 |
| 2 −1 2 | 2.5206 | 35.59 | 2 | 96.1 | 3.2 | 57.7 | 5.9 |
| −1 2 2 | 2.5206 | 35.59 | 2 | 95.4 | 3.2 | 57.9 | 5.9 |
| 1 1 2 | 2.5002 | 35.89 | 2 | 108.0 | 4.0 | 45.4 | 3.6 |
| −2 1 3 | 2.4983 | 35.92 | 2 | 110.8 | 4.2 | 46.7 | 3.8 |
| 1 −2 3 | 2.4983 | 35.92 | 2 | 108.1 | 4.0 | 45.3 | 3.6 |
| 1 1 −4 | 2.4489 | 36.67 | 2 | 138.9 | 6.4 | 57.2 | 5.5 |
| 2 −1 3 | 2.4486 | 36.67 | 2 | 141.0 | 6.5 | 57.8 | 5.6 |
| −1 2 3 | 2.4486 | 36.67 | 2 | 134.8 | 6.0 | 56.6 | 5.3 |
| 1 1 3 | 2.4220 | 37.09 | 2 | 360.6 | 41.7 | 161.9 | 42.9 |
| 1 −2 4 | 2.4201 | 37.12 | 2 | 355.9 | 40.6 | 159.4 | 41.5 |
| −2 1 4 | 2.4201 | 37.12 | 2 | 359.7 | 41.5 | 161.3 | 42.5 |
| 1 1 −5 | 2.3604 | 38.09 | 2 | 233.2 | 16.5 | 79.4 | 9.8 |
| 2 −1 4 | 2.3603 | 38.10 | 2 | 230.1 | 16.0 | 78.6 | 9.6 |
| −1 2 4 | 2.3602 | 38.10 | 2 | 238.0 | 17.1 | 80.4 | 10.1 |
| 1 1 4 | 2.3295 | 38.62 | 2 | 242.5 | 17.3 | 98.8 | 14.9 |
| 1 −2 5 | 2.3276 | 38.65 | 2 | 249.1 | 18.2 | 102.6 | 16.0 |
| −2 1 5 | 2.3276 | 38.65 | 2 | 238.1 | 16.6 | 96.7 | 14.2 |
| 2 −1 5 | 2.2614 | 39.83 | 2 | 252.8 | 17.5 | 40.7 | 2.4 |
| −1 2 5 | 2.2614 | 39.83 | 2 | 250.9 | 17.3 | 42.1 | 2.6 |
| 1 1 −6 | 2.2613 | 39.83 | 2 | 252.8 | 17.5 | 41.0 | 2.4 |
| 1 1 5 | 2.2282 | 40.45 | 2 | 102.2 | 2.8 | 36.5 | 1.9 |
| 1 −2 6 | 2.2264 | 40.48 | 2 | 95.8 | 2.4 | 36.0 | 1.8 |
| −2 1 6 | 2.2264 | 40.48 | 2 | 104.6 | 2.9 | 36.6 | 1.9 |
| 2 −1 6 | 2.1572 | 41.84 | 2 | 79.2 | 1.5 | 43.5 | 2.5 |
| −1 2 6 | 2.1571 | 41.84 | 2 | 74.0 | 1.3 | 40.6 | 2.2 |
| 1 1 −7 | 2.1569 | 41.85 | 2 | 75.6 | 1.4 | 42.0 | 2.3 |
| 1 1 6 | 2.1230 | 42.55 | 2 | 148.7 | 5.2 | 166.1 | 35.3 |
| 1 −2 7 | 2.1213 | 42.59 | 2 | 141.0 | 4.7 | 161.3 | 33.3 |
| −2 1 7 | 2.1213 | 42.59 | 2 | 150.7 | 5.4 | 167.5 | 35.9 |
| 2 −1 7 | 2.0516 | 44.11 | 2 | 114.2 | 2.8 | 55.4 | 3.7 |
| −1 2 7 | 2.0516 | 44.11 | 2 | 120.4 | 3.2 | 57.1 | 3.9 |
| 1 1 −8 | 2.0513 | 44.11 | 2 | 115.9 | 2.9 | 56.0 | 3.8 |
| 0 0 12 | 2.0452 | 44.25 | 2 | 79.9 | 1.4 | 85.9 | 8.8 |
| 1 1 7 | 2.0176 | 44.89 | 2 | 194.7 | 7.9 | 145.0 | 24.5 |
| 1 −2 8 | 2.0160 | 44.93 | 2 | 203.2 | 8.6 | 151.8 | 26.8 |
| −2 1 8 | 2.0160 | 44.93 | 2 | 192.5 | 7.8 | 143.1 | 23.8 |
| 2 −1 8 | 1.9478 | 46.59 | 2 | 148.3 | 4.2 | 60.3 | 4.0 |
| −1 2 8 | 1.9478 | 46.59 | 2 | 141.5 | 3.9 | 58.6 | 3.8 |
| 1 1 −9 | 1.9474 | 46.60 | 2 | 146.3 | 4.1 | 60.1 | 3.9 |
| 1 1 8 | 1.9148 | 47.44 | 2 | 112.2 | 2.3 | 73.5 | 5.7 |
| 1 −2 9 | 1.9133 | 47.48 | 2 | 111.3 | 2.3 | 71.8 | 5.5 |
| −2 1 9 | 1.9133 | 47.48 | 2 | 113.5 | 2.4 | 75.1 | 6.0 |
| 2 −1 9 | 1.8477 | 49.28 | 2 | 106.2 | 1.9 | 68.4 | 4.7 |
| −1 2 9 | 1.8477 | 49.28 | 2 | 104.6 | 1.9 | 67.1 | 4.5 |
| 1 1 −10 | 1.8473 | 49.29 | 2 | 104.9 | 1.9 | 67.5 | 4.5 |
| 1 1 9 | 1.8162 | 50.19 | 2 | 234.6 | 9.0 | 121.6 | 14.3 |
| 1 −2 10 | 1.8149 | 50.23 | 2 | 226.8 | 8.4 | 116.7 | 13.1 |
| −2 1 10 | 1.8148 | 50.23 | 2 | 237.8 | 9.2 | 123.4 | 14.7 |
| 2 −1 10 | 1.7527 | 52.14 | 2 | 131.1 | 2.6 | 91.0 | 7.5 |
| −1 2 10 | 1.7526 | 52.15 | 2 | 135.2 | 2.7 | 93.6 | 7.9 |
| 1 1 −11 | 1.7522 | 52.16 | 2 | 131.5 | 2.6 | 91.3 | 7.5 |
| 1 1 10 | 1.7229 | 53.12 | 2 | 194.2 | 5.4 | 114.7 | 11.5 |
| 1 −2 11 | 1.7216 | 53.16 | 2 | 201.9 | 5.8 | 118.8 | 12.4 |
| −2 1 11 | 1.7216 | 53.16 | 2 | 192.3 | 5.3 | 113.9 | 11.4 |
| 2 −1 11 | 1.6632 | 55.18 | 2 | 88.4 | 1.0 | 55.3 | 2.5 |
| −1 2 11 | 1.6632 | 55.18 | 2 | 83.6 | 0.9 | 50.5 | 2.1 |
| 1 1 −12 | 1.6627 | 55.20 | 2 | 88.5 | 1.0 | 54.9 | 2.5 |
| 0 0 15 | 1.6362 | 56.17 | 2 | 114.9 | 1.7 | 50.1 | 2.0 |
| 1 1 11 | 1.6353 | 56.21 | 2 | 116.2 | 1.7 | 73.3 | 4.3 |
| 1 −2 12 | 1.6342 | 56.25 | 2 | 115.7 | 1.7 | 73.2 | 4.3 |
| −2 1 12 | 1.6341 | 56.25 | 2 | 118.5 | 1.8 | 74.6 | 4.5 |
| 2 −1 12 | 1.5796 | 58.37 | 2 | 140.5 | 2.3 | 89.2 | 6.0 |
| −1 2 12 | 1.5796 | 58.37 | 2 | 133.0 | 2.0 | 84.0 | 5.3 |
| 1 1 −13 | 1.5791 | 58.39 | 2 | 137.9 | 2.2 | 87.4 | 5.8 |
| 1 1 12 | 1.5536 | 59.45 | 2 | 268.8 | 8.0 | 159.7 | 18.8 |
| 1 −2 13 | 1.5525 | 59.49 | 2 | 266.7 | 7.9 | 158.9 | 18.6 |
| −2 1 13 | 1.5525 | 59.49 | 2 | 268.3 | 8.0 | 159.5 | 18.7 |
| 2 −1 13 | 1.5018 | 61.72 | 2 | 247.2 | 6.2 | 169.7 | 20.0 |
| −1 2 13 | 1.5018 | 61.72 | 2 | 259.0 | 6.8 | 178.4 | 22.1 |
| 1 1 −14 | 1.5013 | 61.74 | 2 | 250.9 | 6.4 | 172.4 | 20.7 |
| 3 0 −1 | 1.4994 | 61.83 | 2 | 530.4 | 28.6 | 379.7 | 100.0 |
| 0 3 −1 | 1.4993 | 61.83 | 2 | 529.6 | 28.5 | 379.2 | 99.7 |
| 3 −3 0 | 1.4986 | 61.86 | 2 | 528.5 | 28.3 | 378.6 | 99.3 |
| 1 1 13 | 1.4776 | 62.84 | 2 | 196.4 | 3.8 | 122.6 | 10.2 |
| 1 −2 14 | 1.4767 | 62.89 | 2 | 199.2 | 3.9 | 124.0 | 10.4 |
| −2 1 14 | 1.4766 | 62.89 | 2 | 193.4 | 3.7 | 120.9 | 9.9 |
| 3 0 2 | 1.4749 | 62.97 | 2 | 25.2 | 0.1 | 61.8 | 2.6 |
| 0 3 2 | 1.4749 | 62.97 | 2 | 25.2 | 0.1 | 61.8 | 2.6 |
| 3 0 −4 | 1.4746 | 62.98 | 2 | 28.8 | 0.1 | 64.6 | 2.8 |
| 0 3 −4 | 1.4746 | 62.98 | 2 | 28.7 | 0.1 | 64.4 | 2.8 |
| 3 −3 3 | 1.4741 | 63.01 | 2 | 27.1 | 0.1 | 62.9 | 2.7 |
| −3 3 3 | 1.4740 | 63.01 | 2 | 27.3 | 0.1 | 63.1 | 2.7 |
| 2 −1 14 | 1.4296 | 65.21 | 2 | 359.0 | 11.7 | 270.8 | 47.1 |
| −1 2 14 | 1.4296 | 65.21 | 2 | 353.8 | 11.3 | 266.5 | 45.6 |
| 1 1 −15 | 1.4292 | 65.23 | 2 | 358.2 | 11.6 | 270.1 | 46.8 |
| 3 0 5 | 1.4080 | 66.33 | 2 | 5.8 | 0.0 | 51.7 | 1.7 |
| 0 3 5 | 1.4080 | 66.33 | 2 | 5.9 | 0.0 | 51.6 | 1.7 |
| 3 0 −7 | 1.4075 | 66.36 | 2 | 8.8 | 0.0 | 49.9 | 1.6 |
| 0 3 −7 | 1.4075 | 66.36 | 2 | 8.8 | 0.0 | 49.9 | 1.6 |
| 1 1 14 | 1.4071 | 66.38 | 2 | 95.5 | 0.8 | 67.1 | 2.8 |
| 3 −3 6 | 1.4071 | 66.38 | 2 | 6.8 | 0.0 | 51.0 | 1.6 |
| −3 3 6 | 1.4071 | 66.38 | 2 | 7.0 | 0.0 | 51.0 | 1.6 |
| 1 −2 15 | 1.4063 | 66.43 | 2 | 90.4 | 0.7 | 63.8 | 2.5 |
| −2 1 15 | 1.4063 | 66.43 | 2 | 97.5 | 0.8 | 68.6 | 2.9 |
| 0 0 18 | 1.3635 | 68.80 | 2 | 390.0 | 12.3 | 213.8 | 27.3 |

### Ordering F3-514

DFT's static cell, in P1, has a = 5.170, b = 5.171 and c = 24.529 Å, with α = 92.1°, β = 92.0° and γ = 120.0°. The thermal strain comes from the learned potential's phonons in twelve strained cells. To first order it is the elastic compliance times Σ E·γ/V, where E is a mode's energy with its zero-point part, γ its Grüneisen tensor and V the volume. At 300 K that gives 0.42%, 0.44% and 0.28% along a, b and c. The cell then has a = 5.191, b = 5.194 and c = 24.599 Å, with α = 92.1°, β = 92.0° and γ = 120.0°, which is 1.1% larger in volume. The fractional coordinates are left as DFT's.

#### Thermal motion

An atom of mass m has U = Σ E·e·e*/(m·ω²), averaged over the mesh's wave vectors and summed over the branches, where E is a mode's energy with its zero-point part and e the atom's part of its eigenvector. These come from the learned potential's harmonic phonons, on a mesh of 12×12×2. A finite mesh misses a little of the longest waves' motion. At 300 K the distinct sites have the following, in Å², with B = 8π²U for the mean.

| Element and Wyckoff letter | x | y | z | Least U | Middle | Greatest | Mean U | B |
| --- | --- | --- | --- | --- | --- | --- | --- | --- |
| Ni a | 0.8774 | 0.5431 | 0.6430 | 0.0050 | 0.0051 | 0.0051 | 0.0051 | 0.40 |
| Ni a | 0.9130 | 0.5784 | 0.7457 | 0.0052 | 0.0057 | 0.0058 | 0.0056 | 0.44 |
| Cu a | 0.9419 | 0.2829 | 0.8603 | 0.0041 | 0.0126 | 0.0129 | 0.0099 | 0.78 |
| O a | 0.2342 | 0.5540 | 0.6921 | 0.0055 | 0.0059 | 0.0062 | 0.0059 | 0.46 |
| O a | 0.9220 | 0.2580 | 0.7859 | 0.0048 | 0.0067 | 0.0068 | 0.0061 | 0.48 |
| O a | 0.8614 | 0.1934 | 0.6006 | 0.0047 | 0.0062 | 0.0064 | 0.0057 | 0.45 |
| Fe a | 0.0984 | 0.7670 | 0.3009 | 0.0052 | 0.0060 | 0.0061 | 0.0058 | 0.46 |
| Ni a | 0.7989 | 0.4683 | 0.4093 | 0.0044 | 0.0046 | 0.0051 | 0.0047 | 0.37 |
| Cu a | 0.8345 | 0.1762 | 0.5260 | 0.0041 | 0.0125 | 0.0129 | 0.0098 | 0.78 |
| O a | 0.1228 | 0.4565 | 0.3614 | 0.0050 | 0.0058 | 0.0069 | 0.0059 | 0.47 |
| O a | 0.7506 | 0.4201 | 0.2682 | 0.0047 | 0.0060 | 0.0061 | 0.0056 | 0.44 |
| O a | 0.1489 | 0.8179 | 0.4519 | 0.0045 | 0.0058 | 0.0062 | 0.0055 | 0.43 |
| Fe a | 0.3225 | 0.6544 | 0.9748 | 0.0048 | 0.0049 | 0.0056 | 0.0051 | 0.40 |
| Fe a | 0.0283 | 0.3595 | 0.0853 | 0.0052 | 0.0059 | 0.0061 | 0.0057 | 0.45 |
| Cu a | 0.7191 | 0.3910 | 0.1935 | 0.0041 | 0.0124 | 0.0126 | 0.0097 | 0.77 |
| O a | 0.0131 | 0.6734 | 0.0256 | 0.0050 | 0.0058 | 0.0069 | 0.0059 | 0.47 |
| O a | 0.9787 | 0.3078 | 0.9348 | 0.0045 | 0.0059 | 0.0061 | 0.0055 | 0.44 |
| O a | 0.7035 | 0.3697 | 0.1188 | 0.0047 | 0.0059 | 0.0062 | 0.0056 | 0.44 |
| Fe a | 0.2100 | 0.2090 | 0.6391 | 0.0055 | 0.0056 | 0.0056 | 0.0056 | 0.44 |
| Fe a | 0.2488 | 0.2474 | 0.7532 | 0.0057 | 0.0066 | 0.0067 | 0.0063 | 0.50 |
| Cu a | 0.2869 | 0.9458 | 0.8606 | 0.0041 | 0.0126 | 0.0129 | 0.0099 | 0.78 |
| O a | 0.5483 | 0.2200 | 0.6920 | 0.0055 | 0.0059 | 0.0062 | 0.0059 | 0.46 |
| O a | 0.2603 | 0.9219 | 0.7861 | 0.0048 | 0.0067 | 0.0068 | 0.0061 | 0.48 |
| O a | 0.1991 | 0.8626 | 0.6007 | 0.0046 | 0.0061 | 0.0065 | 0.0057 | 0.45 |
| Ni a | 0.4334 | 0.4360 | 0.3084 | 0.0047 | 0.0051 | 0.0052 | 0.0050 | 0.39 |
| Fe a | 0.1323 | 0.1349 | 0.4118 | 0.0048 | 0.0049 | 0.0056 | 0.0051 | 0.40 |
| Cu a | 0.1672 | 0.8315 | 0.5262 | 0.0040 | 0.0125 | 0.0131 | 0.0098 | 0.78 |
| O a | 0.4367 | 0.1061 | 0.3612 | 0.0051 | 0.0059 | 0.0065 | 0.0058 | 0.46 |
| O a | 0.0870 | 0.0914 | 0.2679 | 0.0047 | 0.0063 | 0.0064 | 0.0058 | 0.46 |
| O a | 0.4767 | 0.4820 | 0.4515 | 0.0046 | 0.0057 | 0.0060 | 0.0054 | 0.43 |
| Ni a | 0.6571 | 0.3219 | 0.9772 | 0.0044 | 0.0045 | 0.0051 | 0.0047 | 0.37 |
| Ni a | 0.3592 | 0.0232 | 0.0784 | 0.0047 | 0.0049 | 0.0052 | 0.0050 | 0.39 |
| Cu a | 0.0632 | 0.0636 | 0.1934 | 0.0042 | 0.0126 | 0.0127 | 0.0098 | 0.78 |
| O a | 0.3278 | 0.3386 | 0.0256 | 0.0051 | 0.0060 | 0.0064 | 0.0058 | 0.46 |
| O a | 0.3063 | 0.9713 | 0.9352 | 0.0046 | 0.0056 | 0.0061 | 0.0054 | 0.43 |
| O a | 0.0395 | 0.0357 | 0.1190 | 0.0047 | 0.0062 | 0.0064 | 0.0058 | 0.46 |
| Fe a | 0.5437 | 0.8758 | 0.6406 | 0.0055 | 0.0056 | 0.0057 | 0.0056 | 0.44 |
| Ni a | 0.5791 | 0.9110 | 0.7451 | 0.0053 | 0.0054 | 0.0055 | 0.0054 | 0.43 |
| Cu a | 0.6246 | 0.6206 | 0.8606 | 0.0041 | 0.0126 | 0.0129 | 0.0099 | 0.78 |
| O a | 0.8999 | 0.9054 | 0.6920 | 0.0055 | 0.0058 | 0.0063 | 0.0059 | 0.46 |
| O a | 0.5964 | 0.5949 | 0.7861 | 0.0048 | 0.0067 | 0.0068 | 0.0061 | 0.48 |
| O a | 0.5296 | 0.5310 | 0.6005 | 0.0047 | 0.0062 | 0.0064 | 0.0058 | 0.45 |
| Ni a | 0.7672 | 0.1031 | 0.3084 | 0.0047 | 0.0050 | 0.0052 | 0.0050 | 0.39 |
| Fe a | 0.4657 | 0.8017 | 0.4116 | 0.0048 | 0.0049 | 0.0055 | 0.0051 | 0.40 |
| Cu a | 0.5119 | 0.5085 | 0.5260 | 0.0041 | 0.0125 | 0.0130 | 0.0098 | 0.78 |
| O a | 0.7873 | 0.7923 | 0.3615 | 0.0050 | 0.0058 | 0.0069 | 0.0059 | 0.47 |
| O a | 0.4238 | 0.7565 | 0.2679 | 0.0047 | 0.0063 | 0.0064 | 0.0058 | 0.46 |
| O a | 0.8118 | 0.1459 | 0.4515 | 0.0046 | 0.0057 | 0.0060 | 0.0054 | 0.43 |
| Fe a | 0.9893 | 0.9883 | 0.9748 | 0.0048 | 0.0049 | 0.0056 | 0.0051 | 0.40 |
| Ni a | 0.6928 | 0.6899 | 0.0784 | 0.0047 | 0.0050 | 0.0052 | 0.0050 | 0.39 |
| Cu a | 0.4076 | 0.7349 | 0.1934 | 0.0042 | 0.0126 | 0.0127 | 0.0098 | 0.78 |
| O a | 0.6780 | 0.0034 | 0.0255 | 0.0050 | 0.0057 | 0.0070 | 0.0059 | 0.47 |
| O a | 0.6432 | 0.6446 | 0.9352 | 0.0046 | 0.0057 | 0.0060 | 0.0054 | 0.43 |
| O a | 0.3753 | 0.7056 | 0.1190 | 0.0047 | 0.0063 | 0.0064 | 0.0058 | 0.46 |

| T (K) | Mean U of Ni | Mean U of Cu | Mean U of O | Mean U of Fe |
| --- | --- | --- | --- | --- |
| 0 | 0.0016 | 0.0023 | 0.0028 | 0.0017 |
| 100 | 0.0022 | 0.0038 | 0.0033 | 0.0024 |
| 200 | 0.0035 | 0.0067 | 0.0044 | 0.0038 |
| 300 | 0.0050 | 0.0098 | 0.0058 | 0.0055 |
| 400 | 0.0066 | 0.0130 | 0.0073 | 0.0072 |
| 600 | 0.0097 | 0.0194 | 0.0104 | 0.0106 |
| 900 | 0.0145 | 0.0289 | 0.0152 | 0.0158 |

#### The strongest X-ray line, worked through

For 0 0 9, d = 2.7264 Å, so 2θ = 32.82° and sin θ/λ = 0.1834 per Å. Each element's sum is over its atoms in the calculated cell of 54, and holds their phases and thermal factors.

| Element | f (electrons) | Sum, real part | Imaginary part |
| --- | --- | --- | --- |
| Ni | 22.74 | −0.631 | −8.559 |
| Cu | 24.14 | −0.556 | −8.882 |
| O | 5.91 | 1.239 | 17.309 |
| Fe | 20.62 | −0.125 | −8.709 |

Adding f times each sum gives |F| = 487.0 electrons. The line's strength is |F|² times the number of equivalent reflections, 2, times the Lorentz and polarisation factor (1 + cos²2θ)/(sin²θ·cos θ) = 22.3. Neutrons have the same form without the factor 1 + cos²2θ.

#### Lines

From 2θ = 3.1° to 70°, 111 distinct reflections reach 1% of the strongest for X-rays or for neutrons. Reflections that overlap are listed apart.

| h k l | d (Å) | 2θ (°) | Equivalents | X-ray F (electrons) | X-ray strength (strongest = 100) | Neutron F (fm) | Neutron strength (strongest = 100) |
| --- | --- | --- | --- | --- | --- | --- | --- |
| 0 0 3 | 8.1791 | 10.81 | 2 | 47.2 | 9.4 | 62.0 | 68.5 |
| 0 0 6 | 4.0895 | 21.71 | 2 | 8.1 | 0.1 | 48.5 | 10.6 |
| 0 0 9 | 2.7264 | 32.82 | 2 | 487.0 | 100.0 | 138.7 | 39.5 |
| 1 −2 0 | 2.5952 | 34.53 | 2 | 94.7 | 3.4 | 36.7 | 2.5 |
| 1 1 −1 | 2.5952 | 34.53 | 2 | 93.5 | 3.3 | 35.7 | 2.4 |
| 2 −1 0 | 2.5942 | 34.55 | 2 | 94.1 | 3.3 | 36.1 | 2.4 |
| 1 −2 1 | 2.5905 | 34.60 | 2 | 236.5 | 21.0 | 105.5 | 20.7 |
| 1 1 0 | 2.5903 | 34.60 | 2 | 240.9 | 21.8 | 107.4 | 21.5 |
| −2 1 1 | 2.5893 | 34.61 | 2 | 242.5 | 22.1 | 108.1 | 21.7 |
| 1 1 −2 | 2.5714 | 34.86 | 2 | 106.9 | 4.2 | 33.7 | 2.1 |
| −1 2 1 | 2.5712 | 34.87 | 2 | 108.8 | 4.4 | 34.2 | 2.1 |
| 2 −1 1 | 2.5704 | 34.88 | 2 | 107.5 | 4.3 | 34.0 | 2.1 |
| 1 −2 2 | 2.5576 | 35.06 | 2 | 180.3 | 11.9 | 76.6 | 10.7 |
| 1 1 1 | 2.5572 | 35.06 | 2 | 177.0 | 11.4 | 75.1 | 10.3 |
| −2 1 2 | 2.5562 | 35.08 | 2 | 177.2 | 11.5 | 75.0 | 10.2 |
| 1 1 −3 | 2.5212 | 35.58 | 2 | 91.9 | 3.0 | 54.6 | 5.3 |
| −1 2 2 | 2.5208 | 35.59 | 2 | 91.5 | 3.0 | 54.8 | 5.3 |
| 2 −1 2 | 2.5203 | 35.59 | 2 | 90.9 | 2.9 | 54.4 | 5.2 |
| 1 −2 3 | 2.4996 | 35.90 | 2 | 110.1 | 4.2 | 46.3 | 3.7 |
| 1 1 2 | 2.4990 | 35.91 | 2 | 112.4 | 4.4 | 47.6 | 3.9 |
| −2 1 3 | 2.4980 | 35.92 | 2 | 106.4 | 3.9 | 45.3 | 3.6 |
| 1 1 −4 | 2.4490 | 36.66 | 2 | 141.7 | 6.6 | 58.9 | 5.8 |
| −1 2 3 | 2.4485 | 36.67 | 2 | 138.0 | 6.3 | 58.3 | 5.7 |
| 2 −1 3 | 2.4483 | 36.68 | 2 | 142.8 | 6.7 | 58.7 | 5.8 |
| 1 −2 4 | 2.4214 | 37.10 | 2 | 363.6 | 42.7 | 163.5 | 43.8 |
| 1 1 3 | 2.4207 | 37.11 | 2 | 362.9 | 42.5 | 163.4 | 43.7 |
| −2 1 4 | 2.4198 | 37.12 | 2 | 366.2 | 43.2 | 164.5 | 44.3 |
| 1 1 −5 | 2.3606 | 38.09 | 2 | 223.4 | 15.2 | 73.3 | 8.4 |
| −1 2 4 | 2.3599 | 38.10 | 2 | 226.4 | 15.6 | 73.9 | 8.5 |
| 2 −1 4 | 2.3599 | 38.10 | 2 | 218.7 | 14.6 | 72.2 | 8.1 |
| 1 −2 5 | 2.3289 | 38.63 | 2 | 246.4 | 17.9 | 100.6 | 15.4 |
| 1 1 4 | 2.3280 | 38.64 | 2 | 241.6 | 17.2 | 97.7 | 14.5 |
| −2 1 5 | 2.3273 | 38.66 | 2 | 235.9 | 16.4 | 95.1 | 13.8 |
| 1 1 −6 | 2.2617 | 39.83 | 2 | 256.7 | 18.2 | 45.2 | 2.9 |
| 2 −1 5 | 2.2611 | 39.84 | 2 | 259.7 | 18.6 | 46.8 | 3.2 |
| −1 2 5 | 2.2609 | 39.84 | 2 | 258.1 | 18.4 | 46.9 | 3.2 |
| 1 −2 6 | 2.2276 | 40.46 | 2 | 88.0 | 2.1 | 32.8 | 1.5 |
| 1 1 5 | 2.2267 | 40.48 | 2 | 93.3 | 2.3 | 33.2 | 1.5 |
| −2 1 6 | 2.2260 | 40.49 | 2 | 97.1 | 2.5 | 35.4 | 1.8 |
| 1 1 −7 | 2.1573 | 41.84 | 2 | 74.6 | 1.4 | 44.5 | 2.6 |
| 2 −1 6 | 2.1568 | 41.85 | 2 | 69.0 | 1.2 | 43.5 | 2.5 |
| −1 2 6 | 2.1565 | 41.86 | 2 | 71.4 | 1.3 | 43.1 | 2.5 |
| 1 −2 7 | 2.1225 | 42.56 | 2 | 140.4 | 4.7 | 161.4 | 33.4 |
| 1 1 6 | 2.1216 | 42.58 | 2 | 145.3 | 5.0 | 164.0 | 34.4 |
| −2 1 7 | 2.1209 | 42.59 | 2 | 146.2 | 5.1 | 165.3 | 35.0 |
| 1 1 −8 | 2.0517 | 44.10 | 2 | 114.5 | 2.9 | 55.1 | 3.7 |
| 2 −1 7 | 2.0513 | 44.11 | 2 | 117.1 | 3.0 | 56.1 | 3.8 |
| −1 2 7 | 2.0509 | 44.12 | 2 | 117.3 | 3.0 | 56.1 | 3.8 |
| 0 0 12 | 2.0448 | 44.26 | 2 | 78.8 | 1.4 | 85.7 | 8.8 |
| 1 −2 8 | 2.0171 | 44.90 | 2 | 204.7 | 8.8 | 151.0 | 26.6 |
| 1 1 7 | 2.0162 | 44.92 | 2 | 200.4 | 8.5 | 147.6 | 25.4 |
| −2 1 8 | 2.0157 | 44.93 | 2 | 198.8 | 8.3 | 145.7 | 24.7 |
| 1 1 −9 | 1.9478 | 46.59 | 2 | 157.1 | 4.8 | 66.3 | 4.8 |
| 2 −1 8 | 1.9475 | 46.60 | 2 | 158.0 | 4.8 | 67.1 | 4.9 |
| −1 2 8 | 1.9470 | 46.61 | 2 | 154.1 | 4.6 | 65.9 | 4.8 |
| 1 −2 9 | 1.9143 | 47.46 | 2 | 103.5 | 2.0 | 68.1 | 4.9 |
| 1 1 8 | 1.9135 | 47.48 | 2 | 104.7 | 2.0 | 70.1 | 5.2 |
| −2 1 9 | 1.9130 | 47.49 | 2 | 105.3 | 2.1 | 70.5 | 5.3 |
| 1 1 −10 | 1.8477 | 49.28 | 2 | 110.5 | 2.1 | 70.5 | 5.0 |
| 2 −1 9 | 1.8474 | 49.29 | 2 | 110.2 | 2.1 | 70.0 | 4.9 |
| −1 2 9 | 1.8470 | 49.30 | 2 | 110.1 | 2.1 | 70.0 | 4.9 |
| 1 −2 10 | 1.8157 | 50.20 | 2 | 217.2 | 7.7 | 112.4 | 12.2 |
| 1 1 9 | 1.8149 | 50.23 | 2 | 221.9 | 8.1 | 115.2 | 12.8 |
| −2 1 10 | 1.8145 | 50.24 | 2 | 224.2 | 8.2 | 116.7 | 13.1 |
| 1 1 −11 | 1.7526 | 52.15 | 2 | 128.9 | 2.5 | 90.9 | 7.5 |
| 2 −1 10 | 1.7523 | 52.15 | 2 | 129.8 | 2.5 | 91.3 | 7.6 |
| −1 2 10 | 1.7519 | 52.17 | 2 | 130.6 | 2.6 | 91.8 | 7.6 |
| 1 −2 11 | 1.7224 | 53.13 | 2 | 202.0 | 5.9 | 116.3 | 11.9 |
| 1 1 10 | 1.7217 | 53.16 | 2 | 199.0 | 5.7 | 114.9 | 11.6 |
| −2 1 11 | 1.7213 | 53.17 | 2 | 198.8 | 5.7 | 115.0 | 11.6 |
| 1 1 −12 | 1.6631 | 55.18 | 2 | 84.4 | 0.9 | 56.7 | 2.7 |
| 2 −1 11 | 1.6629 | 55.19 | 2 | 84.4 | 0.9 | 57.1 | 2.7 |
| −1 2 11 | 1.6624 | 55.21 | 2 | 82.0 | 0.9 | 54.6 | 2.5 |
| 0 0 15 | 1.6358 | 56.18 | 2 | 115.4 | 1.7 | 50.4 | 2.0 |
| 1 −2 12 | 1.6349 | 56.22 | 2 | 122.9 | 1.9 | 77.3 | 4.8 |
| 1 1 11 | 1.6342 | 56.25 | 2 | 124.5 | 2.0 | 77.9 | 4.9 |
| −2 1 12 | 1.6339 | 56.26 | 2 | 119.7 | 1.8 | 75.0 | 4.5 |
| 1 1 −13 | 1.5795 | 58.38 | 2 | 148.9 | 2.6 | 93.7 | 6.7 |
| 2 −1 12 | 1.5793 | 58.39 | 2 | 150.8 | 2.6 | 95.2 | 6.9 |
| −1 2 12 | 1.5789 | 58.40 | 2 | 144.2 | 2.4 | 90.5 | 6.2 |
| 1 −2 13 | 1.5532 | 59.47 | 2 | 267.4 | 8.0 | 155.0 | 17.7 |
| 1 1 12 | 1.5525 | 59.49 | 2 | 265.8 | 7.9 | 153.9 | 17.4 |
| −2 1 13 | 1.5522 | 59.50 | 2 | 269.6 | 8.1 | 156.5 | 18.0 |
| 1 1 −14 | 1.5017 | 61.72 | 2 | 242.6 | 6.0 | 171.8 | 20.6 |
| 2 −1 13 | 1.5015 | 61.73 | 2 | 236.9 | 5.8 | 168.0 | 19.6 |
| −1 2 13 | 1.5011 | 61.75 | 2 | 247.3 | 6.3 | 175.3 | 21.4 |
| 0 3 −1 | 1.4995 | 61.82 | 2 | 529.9 | 28.7 | 379.4 | 100.0 |
| 3 −3 0 | 1.4989 | 61.85 | 2 | 529.7 | 28.7 | 379.4 | 100.0 |
| 3 0 −1 | 1.4988 | 61.85 | 2 | 528.8 | 28.6 | 378.8 | 99.6 |
| 1 −2 14 | 1.4772 | 62.86 | 2 | 207.6 | 4.2 | 133.5 | 12.1 |
| 1 1 13 | 1.4766 | 62.89 | 2 | 205.7 | 4.2 | 132.8 | 11.9 |
| −2 1 14 | 1.4764 | 62.90 | 2 | 201.5 | 4.0 | 130.1 | 11.5 |
| 0 3 −4 | 1.4750 | 62.96 | 2 | 25.7 | 0.1 | 62.7 | 2.7 |
| 0 3 2 | 1.4748 | 62.98 | 2 | 26.7 | 0.1 | 63.2 | 2.7 |
| 3 −3 3 | 1.4745 | 62.99 | 2 | 25.2 | 0.1 | 62.3 | 2.6 |
| 3 0 2 | 1.4743 | 63.00 | 2 | 26.1 | 0.1 | 62.6 | 2.6 |
| 3 0 −4 | 1.4743 | 63.00 | 2 | 27.6 | 0.1 | 63.7 | 2.7 |
| −3 3 3 | 1.4742 | 63.00 | 2 | 27.7 | 0.1 | 63.9 | 2.8 |
| 1 1 −15 | 1.4294 | 65.22 | 2 | 355.0 | 11.5 | 264.4 | 45.0 |
| 2 −1 14 | 1.4293 | 65.22 | 2 | 357.5 | 11.6 | 266.4 | 45.6 |
| −1 2 14 | 1.4289 | 65.24 | 2 | 354.4 | 11.4 | 263.6 | 44.6 |
| 0 3 −7 | 1.4080 | 66.33 | 2 | 6.9 | 0.0 | 50.8 | 1.6 |
| 0 3 5 | 1.4076 | 66.36 | 2 | 7.6 | 0.0 | 50.5 | 1.6 |
| 3 −3 6 | 1.4076 | 66.36 | 2 | 6.2 | 0.0 | 51.2 | 1.6 |
| 3 0 5 | 1.4073 | 66.37 | 2 | 6.0 | 0.0 | 51.4 | 1.7 |
| 3 0 −7 | 1.4073 | 66.37 | 2 | 6.8 | 0.0 | 50.9 | 1.6 |
| −3 3 6 | 1.4071 | 66.38 | 2 | 7.8 | 0.0 | 50.3 | 1.6 |
| 1 −2 15 | 1.4068 | 66.40 | 2 | 75.3 | 0.5 | 54.1 | 1.8 |
| 1 1 14 | 1.4062 | 66.43 | 2 | 79.5 | 0.6 | 56.8 | 2.0 |
| −2 1 15 | 1.4060 | 66.44 | 2 | 81.4 | 0.6 | 58.0 | 2.1 |
| 0 0 18 | 1.3632 | 68.82 | 2 | 386.8 | 12.2 | 211.9 | 26.8 |

### Limits

Texture, absorption, anomalous scattering and diffuse scattering are left out. Each ordering is periodic, so lines that come only from its order would be weaker, broader or absent in a disordered sample. The neutron pattern is the nuclei's alone, with no magnetic lines. No separate long-range electric term is added to the phonons, so the splitting of longitudinal from transverse optical modes is missing at Γ and rough near it. Fluorescence from Fe would raise the background at this wavelength (copper Kα₁).

## Local structure and the atoms' vibrations of polymorph F3

The phonons here are calculated in the learned interatomic potential that was used for the structure search.

Total scattering and X-ray absorption fine structure see distances between atoms, blurred by vibration. Neighbours tend to move together, so the blur is less than their separate motions would give. For two atoms joined by the unit vector d, the mean square relative displacement is σ² = d·U₁·d + d·U₂·d − 2⟨(d·u₁)(d·u₂)⟩, where U is an atom's own mean square displacement and the last term is summed over all the phonons with their phases.

Polymorph F3 is an ensemble of orderings. This covers ordering F3-1 (P1, 54 atoms), ordering F3-126 (P1, 54 atoms) and ordering F3-514 (P1, 54 atoms), which stand for 50%, 39% and 10% of its weight at 300 K, each for itself and for any uncalculated orderings that are assigned to it.

### Ordering F3-1

The phonons are the learned potential's, from a supercell of 3348 atoms and a mesh of 12×12×2 wave vectors. Distances are those of its static structure, with no thermal expansion.

#### Near contacts

Each row is a set of contacts that symmetry makes equal, in the first shell of its two elements. Two elements are listed if their shortest distance is within 1.25 times the larger of their nearest-neighbour distances. A shell ends at the widest gap in their distances that begins within 1.35 times the shortest. σ² is in Å². The last column is the share of the two atoms' separate motion at 300 K that their moving together removes.

| Pair | Length (Å) | In the primitive cell | σ² at 20 K | σ² at 100 K | σ² at 200 K | σ² at 300 K | σ² at 450 K | σ² at 600 K | Correlation |
| --- | --- | --- | --- | --- | --- | --- | --- | --- | --- |
| Fe–O | 1.908 | 1 | 0.0025 | 0.0026 | 0.0028 | 0.0032 | 0.0040 | 0.0049 | 73% |
| Fe–O | 1.908 | 1 | 0.0025 | 0.0025 | 0.0027 | 0.0031 | 0.0039 | 0.0048 | 71% |
| Fe–O | 1.908 | 1 | 0.0025 | 0.0025 | 0.0027 | 0.0031 | 0.0039 | 0.0048 | 71% |
| Fe–O | 1.909 | 1 | 0.0025 | 0.0026 | 0.0028 | 0.0032 | 0.0040 | 0.0049 | 73% |
| Fe–O | 1.909 | 1 | 0.0026 | 0.0026 | 0.0028 | 0.0032 | 0.0040 | 0.0049 | 73% |
| Fe–O | 1.910 | 1 | 0.0026 | 0.0026 | 0.0028 | 0.0032 | 0.0041 | 0.0050 | 75% |
| Fe–O | 1.910 | 1 | 0.0026 | 0.0026 | 0.0028 | 0.0032 | 0.0040 | 0.0050 | 74% |
| Fe–O | 1.911 | 1 | 0.0026 | 0.0026 | 0.0028 | 0.0032 | 0.0041 | 0.0051 | 75% |
| Fe–O | 1.911 | 1 | 0.0026 | 0.0026 | 0.0028 | 0.0032 | 0.0041 | 0.0050 | 75% |
| Fe–O | 1.951 | 1 | 0.0028 | 0.0029 | 0.0032 | 0.0037 | 0.0048 | 0.0060 | 64% |
| Fe–O | 1.951 | 1 | 0.0028 | 0.0029 | 0.0032 | 0.0038 | 0.0049 | 0.0061 | 67% |
| Fe–O | 1.951 | 1 | 0.0028 | 0.0029 | 0.0032 | 0.0038 | 0.0049 | 0.0061 | 67% |
| Fe–O | 1.951 | 1 | 0.0028 | 0.0029 | 0.0032 | 0.0038 | 0.0049 | 0.0061 | 67% |
| Fe–O | 1.951 | 1 | 0.0028 | 0.0029 | 0.0032 | 0.0038 | 0.0049 | 0.0061 | 67% |
| Fe–O | 1.952 | 1 | 0.0028 | 0.0029 | 0.0032 | 0.0038 | 0.0049 | 0.0062 | 67% |
| Fe–O | 1.952 | 1 | 0.0028 | 0.0029 | 0.0032 | 0.0038 | 0.0049 | 0.0062 | 67% |
| Fe–O | 1.952 | 1 | 0.0028 | 0.0029 | 0.0032 | 0.0037 | 0.0048 | 0.0060 | 64% |
| Fe–O | 1.952 | 1 | 0.0028 | 0.0029 | 0.0032 | 0.0037 | 0.0048 | 0.0060 | 65% |
| Fe–O | 1.952 | 1 | 0.0028 | 0.0029 | 0.0032 | 0.0037 | 0.0048 | 0.0060 | 64% |
| Fe–O | 1.952 | 1 | 0.0028 | 0.0029 | 0.0032 | 0.0037 | 0.0048 | 0.0060 | 64% |
| Fe–O | 1.952 | 1 | 0.0028 | 0.0029 | 0.0032 | 0.0037 | 0.0048 | 0.0060 | 64% |
| Fe–O | 1.953 | 1 | 0.0028 | 0.0029 | 0.0032 | 0.0037 | 0.0048 | 0.0060 | 64% |
| Fe–O | 1.953 | 1 | 0.0028 | 0.0029 | 0.0032 | 0.0037 | 0.0048 | 0.0060 | 64% |
| Fe–O | 1.955 | 1 | 0.0029 | 0.0029 | 0.0032 | 0.0038 | 0.0050 | 0.0062 | 65% |
| Fe–O | 1.955 | 1 | 0.0029 | 0.0029 | 0.0033 | 0.0038 | 0.0050 | 0.0062 | 64% |
| Fe–O | 1.956 | 1 | 0.0029 | 0.0029 | 0.0033 | 0.0039 | 0.0050 | 0.0063 | 65% |
| Fe–O | 1.957 | 1 | 0.0029 | 0.0029 | 0.0033 | 0.0039 | 0.0050 | 0.0063 | 65% |
| Fe–O | 2.092 | 1 | 0.0040 | 0.0042 | 0.0052 | 0.0067 | 0.0092 | 0.0119 | 36% |
| Fe–O | 2.093 | 1 | 0.0040 | 0.0042 | 0.0053 | 0.0068 | 0.0093 | 0.0120 | 35% |
| Fe–O | 2.093 | 1 | 0.0040 | 0.0042 | 0.0053 | 0.0067 | 0.0093 | 0.0120 | 35% |
| Fe–O | 2.094 | 1 | 0.0040 | 0.0042 | 0.0053 | 0.0068 | 0.0094 | 0.0121 | 35% |
| Fe–O | 2.101 | 1 | 0.0041 | 0.0043 | 0.0054 | 0.0070 | 0.0097 | 0.0125 | 34% |
| Fe–O | 2.102 | 1 | 0.0041 | 0.0043 | 0.0054 | 0.0070 | 0.0097 | 0.0125 | 35% |
| Fe–O | 2.103 | 1 | 0.0041 | 0.0043 | 0.0055 | 0.0070 | 0.0097 | 0.0126 | 34% |
| Fe–O | 2.103 | 1 | 0.0041 | 0.0043 | 0.0055 | 0.0070 | 0.0097 | 0.0126 | 35% |
| Fe–O | 2.134 | 1 | 0.0044 | 0.0049 | 0.0065 | 0.0086 | 0.0120 | 0.0156 | 26% |
| Fe–O | 2.135 | 1 | 0.0044 | 0.0049 | 0.0065 | 0.0086 | 0.0121 | 0.0157 | 26% |
| Fe–O | 2.137 | 1 | 0.0045 | 0.0050 | 0.0066 | 0.0088 | 0.0123 | 0.0160 | 26% |
| Fe–O | 2.137 | 1 | 0.0044 | 0.0049 | 0.0066 | 0.0087 | 0.0122 | 0.0158 | 25% |
| Fe–O | 2.143 | 1 | 0.0045 | 0.0050 | 0.0068 | 0.0090 | 0.0126 | 0.0164 | 25% |
| Fe–O | 2.143 | 1 | 0.0045 | 0.0050 | 0.0067 | 0.0089 | 0.0125 | 0.0163 | 24% |
| Fe–O | 2.143 | 1 | 0.0047 | 0.0052 | 0.0070 | 0.0092 | 0.0130 | 0.0170 | 24% |
| Fe–O | 2.145 | 1 | 0.0048 | 0.0052 | 0.0070 | 0.0093 | 0.0131 | 0.0171 | 23% |
| Fe–O | 2.146 | 1 | 0.0048 | 0.0052 | 0.0070 | 0.0094 | 0.0132 | 0.0172 | 23% |
| Fe–O | 2.147 | 1 | 0.0048 | 0.0053 | 0.0071 | 0.0095 | 0.0133 | 0.0174 | 23% |
| Fe–O | 2.155 | 1 | 0.0043 | 0.0047 | 0.0062 | 0.0081 | 0.0112 | 0.0146 | 27% |
| Fe–O | 2.158 | 1 | 0.0044 | 0.0048 | 0.0062 | 0.0082 | 0.0114 | 0.0148 | 26% |
| Fe–O | 2.235 | 1 | 0.0051 | 0.0061 | 0.0087 | 0.0118 | 0.0168 | 0.0220 | 7% |
| Fe–O | 2.235 | 1 | 0.0052 | 0.0060 | 0.0084 | 0.0114 | 0.0162 | 0.0213 | 10% |
| Fe–O | 2.236 | 1 | 0.0052 | 0.0060 | 0.0084 | 0.0114 | 0.0162 | 0.0212 | 9% |
| Fe–O | 2.237 | 1 | 0.0052 | 0.0060 | 0.0084 | 0.0114 | 0.0163 | 0.0213 | 9% |
| Fe–O | 2.240 | 1 | 0.0052 | 0.0060 | 0.0085 | 0.0116 | 0.0165 | 0.0216 | 9% |
| Fe–O | 2.242 | 1 | 0.0052 | 0.0062 | 0.0089 | 0.0121 | 0.0173 | 0.0227 | 5% |
| Fe–O | 2.250 | 1 | 0.0052 | 0.0063 | 0.0091 | 0.0125 | 0.0179 | 0.0235 | 4% |
| Ni–O | 1.976 | 1 | 0.0029 | 0.0029 | 0.0033 | 0.0038 | 0.0050 | 0.0062 | 67% |
| Ni–O | 1.976 | 1 | 0.0029 | 0.0029 | 0.0032 | 0.0038 | 0.0049 | 0.0061 | 64% |
| Ni–O | 1.977 | 1 | 0.0029 | 0.0029 | 0.0032 | 0.0038 | 0.0049 | 0.0062 | 64% |
| Ni–O | 1.977 | 1 | 0.0029 | 0.0029 | 0.0032 | 0.0038 | 0.0049 | 0.0062 | 63% |
| Ni–O | 1.977 | 1 | 0.0029 | 0.0029 | 0.0032 | 0.0038 | 0.0049 | 0.0062 | 64% |
| Ni–O | 1.978 | 1 | 0.0029 | 0.0030 | 0.0033 | 0.0039 | 0.0050 | 0.0063 | 66% |
| Ni–O | 1.978 | 1 | 0.0029 | 0.0030 | 0.0033 | 0.0039 | 0.0050 | 0.0063 | 67% |
| Ni–O | 1.978 | 1 | 0.0029 | 0.0029 | 0.0033 | 0.0039 | 0.0050 | 0.0063 | 66% |
| Ni–O | 1.978 | 1 | 0.0029 | 0.0029 | 0.0033 | 0.0039 | 0.0050 | 0.0063 | 66% |
| Ni–O | 1.980 | 1 | 0.0029 | 0.0030 | 0.0033 | 0.0039 | 0.0051 | 0.0064 | 66% |
| Ni–O | 1.983 | 1 | 0.0029 | 0.0030 | 0.0033 | 0.0039 | 0.0051 | 0.0064 | 64% |
| Ni–O | 1.983 | 1 | 0.0029 | 0.0030 | 0.0033 | 0.0039 | 0.0051 | 0.0064 | 64% |
| Ni–O | 1.983 | 1 | 0.0029 | 0.0030 | 0.0033 | 0.0039 | 0.0051 | 0.0064 | 65% |
| Ni–O | 1.983 | 1 | 0.0029 | 0.0030 | 0.0033 | 0.0039 | 0.0051 | 0.0064 | 65% |
| Ni–O | 1.983 | 1 | 0.0029 | 0.0030 | 0.0033 | 0.0039 | 0.0051 | 0.0064 | 64% |
| Ni–O | 1.983 | 1 | 0.0029 | 0.0030 | 0.0033 | 0.0039 | 0.0051 | 0.0064 | 64% |
| Ni–O | 1.983 | 1 | 0.0029 | 0.0030 | 0.0033 | 0.0039 | 0.0051 | 0.0064 | 64% |
| Ni–O | 1.985 | 1 | 0.0029 | 0.0030 | 0.0033 | 0.0039 | 0.0051 | 0.0064 | 64% |
| Ni–O | 2.007 | 1 | 0.0031 | 0.0032 | 0.0035 | 0.0043 | 0.0056 | 0.0071 | 59% |
| Ni–O | 2.008 | 1 | 0.0031 | 0.0032 | 0.0036 | 0.0043 | 0.0056 | 0.0071 | 59% |
| Ni–O | 2.009 | 1 | 0.0031 | 0.0032 | 0.0036 | 0.0043 | 0.0056 | 0.0071 | 58% |
| Ni–O | 2.010 | 1 | 0.0031 | 0.0032 | 0.0036 | 0.0043 | 0.0057 | 0.0072 | 59% |
| Ni–O | 2.011 | 1 | 0.0031 | 0.0032 | 0.0036 | 0.0044 | 0.0057 | 0.0072 | 61% |
| Ni–O | 2.011 | 1 | 0.0031 | 0.0032 | 0.0036 | 0.0044 | 0.0057 | 0.0073 | 60% |
| Ni–O | 2.013 | 1 | 0.0031 | 0.0032 | 0.0036 | 0.0044 | 0.0058 | 0.0073 | 60% |
| Ni–O | 2.015 | 1 | 0.0032 | 0.0032 | 0.0037 | 0.0044 | 0.0058 | 0.0074 | 59% |
| Ni–O | 2.017 | 1 | 0.0032 | 0.0032 | 0.0037 | 0.0045 | 0.0059 | 0.0075 | 59% |
| Ni–O | 2.119 | 1 | 0.0038 | 0.0040 | 0.0049 | 0.0062 | 0.0085 | 0.0110 | 38% |
| Ni–O | 2.120 | 1 | 0.0038 | 0.0040 | 0.0049 | 0.0063 | 0.0086 | 0.0111 | 37% |
| Ni–O | 2.120 | 1 | 0.0038 | 0.0040 | 0.0049 | 0.0063 | 0.0086 | 0.0110 | 38% |
| Ni–O | 2.121 | 1 | 0.0038 | 0.0040 | 0.0050 | 0.0063 | 0.0086 | 0.0111 | 38% |
| Ni–O | 2.130 | 1 | 0.0038 | 0.0041 | 0.0050 | 0.0063 | 0.0087 | 0.0112 | 40% |
| Ni–O | 2.130 | 1 | 0.0038 | 0.0041 | 0.0050 | 0.0063 | 0.0087 | 0.0112 | 40% |
| Ni–O | 2.130 | 1 | 0.0039 | 0.0041 | 0.0050 | 0.0063 | 0.0087 | 0.0112 | 40% |
| Ni–O | 2.139 | 1 | 0.0039 | 0.0041 | 0.0051 | 0.0066 | 0.0090 | 0.0117 | 36% |
| Ni–O | 2.139 | 1 | 0.0039 | 0.0041 | 0.0052 | 0.0066 | 0.0091 | 0.0117 | 35% |
| Ni–O | 2.140 | 1 | 0.0039 | 0.0042 | 0.0052 | 0.0066 | 0.0091 | 0.0117 | 34% |
| Ni–O | 2.141 | 1 | 0.0039 | 0.0042 | 0.0052 | 0.0066 | 0.0091 | 0.0118 | 35% |
| Ni–O | 2.173 | 1 | 0.0044 | 0.0047 | 0.0060 | 0.0079 | 0.0110 | 0.0142 | 28% |
| Ni–O | 2.173 | 1 | 0.0043 | 0.0047 | 0.0060 | 0.0078 | 0.0109 | 0.0142 | 28% |
| Ni–O | 2.181 | 1 | 0.0042 | 0.0045 | 0.0059 | 0.0076 | 0.0106 | 0.0138 | 30% |
| Ni–O | 2.182 | 1 | 0.0042 | 0.0045 | 0.0059 | 0.0077 | 0.0107 | 0.0138 | 30% |
| Ni–O | 2.182 | 1 | 0.0042 | 0.0045 | 0.0059 | 0.0077 | 0.0107 | 0.0138 | 30% |
| Ni–O | 2.182 | 1 | 0.0042 | 0.0045 | 0.0059 | 0.0076 | 0.0106 | 0.0138 | 30% |
| Ni–O | 2.184 | 1 | 0.0042 | 0.0046 | 0.0059 | 0.0077 | 0.0107 | 0.0139 | 26% |
| Ni–O | 2.184 | 1 | 0.0042 | 0.0046 | 0.0059 | 0.0077 | 0.0107 | 0.0139 | 29% |
| Ni–O | 2.184 | 1 | 0.0042 | 0.0046 | 0.0059 | 0.0077 | 0.0108 | 0.0139 | 29% |
| Ni–O | 2.185 | 1 | 0.0042 | 0.0046 | 0.0059 | 0.0077 | 0.0108 | 0.0140 | 26% |
| Ni–O | 2.185 | 1 | 0.0042 | 0.0046 | 0.0059 | 0.0077 | 0.0107 | 0.0139 | 27% |
| Ni–O | 2.186 | 1 | 0.0042 | 0.0046 | 0.0059 | 0.0078 | 0.0108 | 0.0140 | 26% |
| Ni–O | 2.199 | 1 | 0.0043 | 0.0047 | 0.0062 | 0.0081 | 0.0114 | 0.0148 | 25% |
| Ni–O | 2.199 | 1 | 0.0043 | 0.0047 | 0.0062 | 0.0081 | 0.0113 | 0.0147 | 24% |
| Ni–O | 2.200 | 1 | 0.0043 | 0.0047 | 0.0062 | 0.0082 | 0.0114 | 0.0148 | 24% |
| Ni–O | 2.200 | 1 | 0.0043 | 0.0047 | 0.0062 | 0.0082 | 0.0114 | 0.0148 | 25% |
| Cu–O | 1.829 | 1 | 0.0022 | 0.0022 | 0.0023 | 0.0025 | 0.0031 | 0.0038 | 71% |
| Cu–O | 1.829 | 1 | 0.0022 | 0.0022 | 0.0023 | 0.0025 | 0.0031 | 0.0038 | 71% |
| Cu–O | 1.830 | 1 | 0.0022 | 0.0022 | 0.0023 | 0.0025 | 0.0031 | 0.0038 | 71% |
| Cu–O | 1.830 | 1 | 0.0022 | 0.0022 | 0.0023 | 0.0026 | 0.0031 | 0.0038 | 71% |
| Cu–O | 1.830 | 1 | 0.0022 | 0.0022 | 0.0023 | 0.0026 | 0.0031 | 0.0038 | 71% |
| Cu–O | 1.832 | 1 | 0.0022 | 0.0022 | 0.0023 | 0.0026 | 0.0031 | 0.0038 | 71% |
| Cu–O | 1.832 | 1 | 0.0022 | 0.0022 | 0.0023 | 0.0026 | 0.0031 | 0.0038 | 71% |
| Cu–O | 1.833 | 1 | 0.0022 | 0.0022 | 0.0023 | 0.0026 | 0.0031 | 0.0038 | 70% |
| Cu–O | 1.835 | 1 | 0.0022 | 0.0022 | 0.0023 | 0.0026 | 0.0032 | 0.0039 | 71% |
| Cu–O | 1.839 | 1 | 0.0022 | 0.0022 | 0.0024 | 0.0026 | 0.0032 | 0.0040 | 69% |
| Cu–O | 1.841 | 1 | 0.0022 | 0.0022 | 0.0024 | 0.0027 | 0.0033 | 0.0040 | 70% |
| Cu–O | 1.841 | 1 | 0.0022 | 0.0022 | 0.0024 | 0.0027 | 0.0033 | 0.0040 | 69% |
| Cu–O | 1.842 | 1 | 0.0022 | 0.0022 | 0.0024 | 0.0027 | 0.0033 | 0.0040 | 70% |
| Cu–O | 1.844 | 1 | 0.0022 | 0.0023 | 0.0024 | 0.0027 | 0.0033 | 0.0040 | 69% |
| Cu–O | 1.844 | 1 | 0.0022 | 0.0023 | 0.0024 | 0.0027 | 0.0033 | 0.0040 | 69% |
| Cu–O | 1.845 | 1 | 0.0022 | 0.0023 | 0.0024 | 0.0027 | 0.0033 | 0.0041 | 70% |
| Cu–O | 1.845 | 1 | 0.0022 | 0.0023 | 0.0024 | 0.0027 | 0.0033 | 0.0041 | 69% |
| Cu–O | 1.845 | 1 | 0.0022 | 0.0023 | 0.0024 | 0.0027 | 0.0033 | 0.0041 | 69% |

Where a shell is narrow, a measurement sees its thermal σ² and the static variance of its lengths added together. By kind, and split at any gap of over 0.2 Å, these are:

| Pair | Contacts in the primitive cell | Mean length (Å) | Static variance (Å²) | Thermal σ² at 20 K (Å²) | At 300 K | Range of lengths (Å) | Range of σ² at 300 K |
| --- | --- | --- | --- | --- | --- | --- | --- |
| Fe–O | 54 | 2.046 | 0.0134 | 0.0036 | 0.0063 | 1.908 to 2.250 | 0.0031 to 0.0125 |
| Ni–O | 54 | 2.077 | 0.0080 | 0.0035 | 0.0056 | 1.976 to 2.200 | 0.0038 to 0.0082 |
| Cu–O | 18 | 1.837 | 0.0000 | 0.0022 | 0.0026 | 1.829 to 1.845 | 0.0025 to 0.0027 |

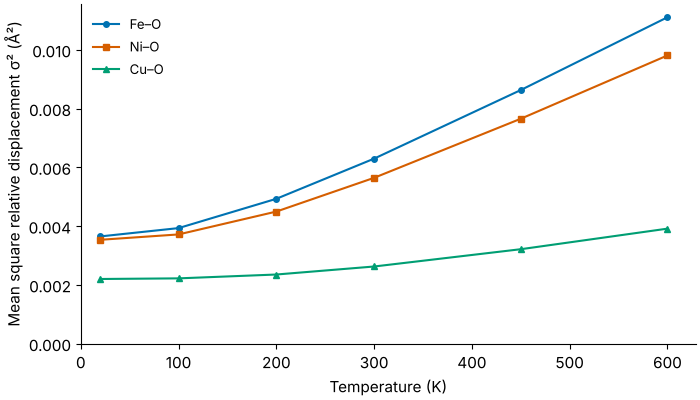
The mean σ² of each kind of near contact in ordering F3-1. A stiff bond has a small value that rises slowly.

#### Pair distribution

Every pair within 13.5 Å adds a Gaussian of variance σ² at its distance. With ρᵢⱼ(r) the pairs of two elements per Å and per atom, each counted from both of its atoms, ρ the atoms per Å³ and w an element's weight, G(r) = Σ wᵢ·wⱼ·ρᵢⱼ(r)/(⟨w⟩²·r) − 4πr·ρ. Here ρ = 1/10.507. For X-rays w is taken as the atomic number, and for neutrons it is the natural element's scattering length in pymatgen's table. At 300 K, in 1/Å²:

| r (Å) | X-rays | neutrons |
| --- | --- | --- |
| 1.20 | −1.44 | −1.44 |
| 1.30 | −1.55 | −1.55 |
| 1.40 | −1.67 | −1.67 |
| 1.50 | −1.79 | −1.79 |
| 1.60 | −1.91 | −1.91 |
| 1.70 | −1.97 | −1.96 |
| 1.80 | −0.30 | −0.02 |
| 1.90 | 1.44 | 2.93 |
| 2.00 | 1.76 | 3.87 |
| 2.10 | 0.36 | 1.82 |
| 2.20 | −0.40 | 0.73 |
| 2.30 | −1.94 | −1.53 |
| 2.40 | −2.72 | −2.65 |
| 2.50 | −2.80 | −2.84 |
| 2.60 | −2.45 | −2.55 |
| 2.70 | −2.23 | −1.94 |
| 2.80 | −1.11 | −0.41 |
| 2.90 | 3.60 | 3.31 |
| 3.00 | 9.03 | 7.16 |
| 3.10 | 4.85 | 2.85 |
| 3.20 | 3.53 | 0.65 |
| 3.30 | 3.20 | 0.44 |
| 3.40 | 0.63 | 0.04 |
| 3.50 | 0.60 | 1.64 |
| 3.60 | 0.59 | 2.31 |
| 3.70 | −1.35 | 0.01 |
| 3.80 | −3.01 | −2.51 |
| 3.90 | −2.79 | −2.65 |
| 4.00 | −2.68 | −2.38 |
| 4.10 | −3.46 | −2.91 |
| 4.20 | −3.01 | −2.99 |
| 4.30 | −0.85 | −1.89 |
| 4.40 | 0.79 | −0.74 |
| 4.50 | 0.46 | −0.03 |
| 4.60 | 0.58 | 2.58 |
| 4.70 | 0.48 | 3.95 |
| 4.80 | −1.61 | 0.99 |
| 4.90 | −2.99 | −1.46 |
| 5.00 | −2.80 | −1.65 |
| 5.10 | 0.66 | 0.82 |
| 5.20 | 6.01 | 3.93 |
| 5.30 | 6.57 | 3.11 |
| 5.40 | 3.26 | 0.53 |
| 5.50 | −0.81 | −1.98 |
| 5.60 | −2.69 | −3.07 |
| 5.70 | −2.47 | −2.59 |
| 5.80 | −1.84 | −1.99 |
| 5.90 | −0.66 | −1.37 |
| 6.00 | 1.91 | 0.45 |
| 6.10 | 2.69 | 1.45 |
| 6.20 | 2.29 | 2.84 |
| 6.30 | 2.05 | 4.35 |
| 6.40 | 0.75 | 3.01 |
| 6.50 | −1.08 | 0.31 |
| 6.60 | −2.55 | −2.01 |
| 6.70 | −1.88 | −2.62 |
| 6.80 | −0.57 | −1.79 |
| 6.90 | −0.52 | −0.68 |
| 7.00 | −1.17 | −0.53 |
| 7.10 | −2.33 | −1.92 |
| 7.20 | −3.25 | −3.22 |
| 7.30 | −2.30 | −2.74 |
| 7.40 | 0.28 | −0.39 |
| 7.50 | 0.76 | 0.99 |
| 7.60 | −0.57 | 1.06 |
| 7.70 | −1.33 | 0.82 |
| 7.80 | 0.79 | 1.74 |
| 7.90 | 5.98 | 4.14 |
| 8.00 | 7.04 | 3.52 |

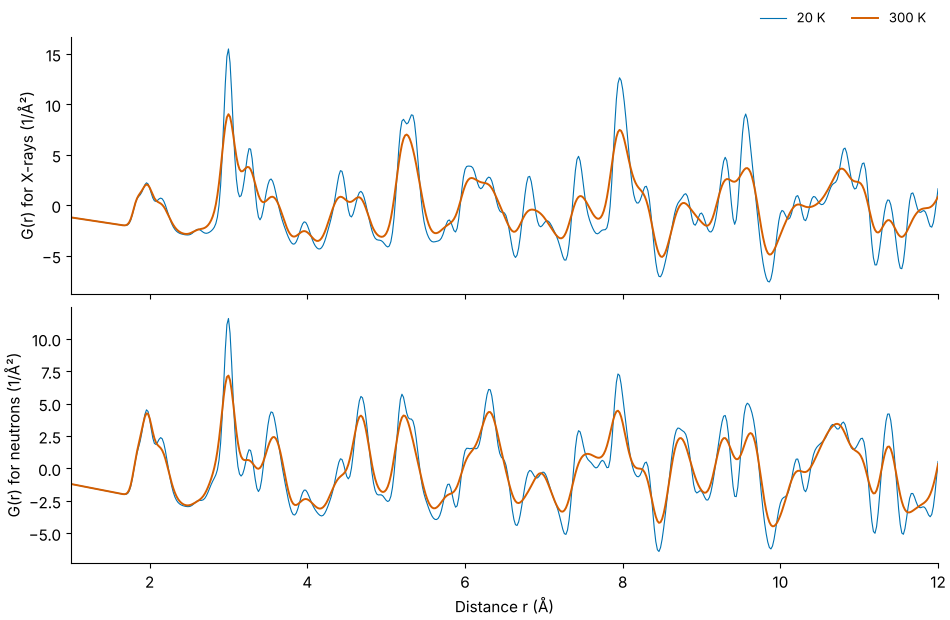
The reduced pair distribution function of ordering F3-1 at 20 and 300 K, weighted for X-rays and for neutrons. The peaks' widths come from harmonic vibration alone, with no instrument's blur.

#### Kinetic energies and isotopes

An atom's kinetic energy K is half of its share of every mode's energy, and its mean force constant is its mass times its mean square angular frequency. K exceeds the classical 3kT/2 by an amount that, when hot, goes as the force constant over the mass, so among one element's sites the stiffest draws the heavy isotopes most. Modes too soft to count elsewhere are given their classical energy here. For a nominal isotope one unit heavier than the element's mean mass m, whether or not it has one, ln β = (K/kT − 3/2)/(m + 1), to first order in the mass. For the first site below at 300 K that is (49.393/25.852 − 1.5)/(16.00 + 1) = 24.15×10⁻³. Between two phases at equilibrium the difference of their 1000 ln β is the vibrational part of the fractionation, per thousand. In the heaviest elements the nucleus's size matters more.

| Element | Atoms | Nearest neighbour (Å) | K at 20 K (meV) | K at 300 K | K at 600 K | Force constant (N/m) | 1000 ln β at 300 K | At 600 K |
| --- | --- | --- | --- | --- | --- | --- | --- | --- |
| O | 1 | 2.130 | 35.316 | 49.393 | 83.127 | 144 | 24.15 | 6.34 |
| O | 1 | 1.832 | 46.775 | 57.102 | 87.509 | 260 | 41.70 | 11.32 |
| O | 1 | 1.845 | 45.533 | 56.179 | 86.975 | 246 | 39.60 | 10.72 |
| O | 1 | 2.101 | 35.451 | 49.524 | 83.205 | 146 | 24.45 | 6.43 |
| O | 1 | 1.844 | 45.782 | 56.329 | 87.061 | 248 | 39.94 | 10.81 |
| O | 1 | 1.830 | 46.841 | 57.156 | 87.545 | 261 | 41.82 | 11.37 |
| O | 1 | 2.094 | 35.332 | 49.481 | 83.183 | 145 | 24.35 | 6.40 |
| O | 1 | 1.845 | 45.732 | 56.289 | 87.037 | 248 | 39.85 | 10.79 |
| O | 1 | 1.830 | 46.782 | 57.111 | 87.519 | 261 | 41.72 | 11.34 |
| O | 1 | 2.130 | 35.310 | 49.387 | 83.124 | 144 | 24.14 | 6.33 |
| O | 1 | 1.829 | 46.961 | 57.235 | 87.588 | 263 | 42.00 | 11.41 |
| O | 1 | 1.842 | 45.731 | 56.321 | 87.058 | 248 | 39.92 | 10.81 |
| O | 1 | 2.092 | 35.356 | 49.494 | 83.190 | 146 | 24.38 | 6.41 |
| O | 1 | 1.844 | 45.785 | 56.329 | 87.061 | 248 | 39.94 | 10.81 |
| O | 1 | 1.829 | 46.856 | 57.168 | 87.553 | 262 | 41.85 | 11.37 |
| O | 1 | 2.103 | 35.455 | 49.525 | 83.206 | 146 | 24.45 | 6.43 |
| O | 1 | 1.839 | 45.681 | 56.297 | 87.051 | 248 | 39.87 | 10.80 |
| O | 1 | 1.830 | 46.788 | 57.114 | 87.520 | 261 | 41.72 | 11.34 |
| O | 1 | 2.130 | 35.297 | 49.377 | 83.118 | 144 | 24.12 | 6.33 |
| O | 1 | 1.832 | 46.758 | 57.087 | 87.501 | 260 | 41.66 | 11.31 |
| O | 1 | 1.841 | 45.738 | 56.328 | 87.063 | 248 | 39.94 | 10.82 |
| O | 1 | 2.093 | 35.325 | 49.478 | 83.182 | 145 | 24.35 | 6.40 |
| O | 1 | 1.841 | 45.548 | 56.199 | 86.993 | 247 | 39.64 | 10.74 |
| O | 1 | 1.835 | 46.905 | 57.149 | 87.533 | 261 | 41.80 | 11.35 |
| O | 1 | 2.093 | 35.350 | 49.492 | 83.189 | 146 | 24.38 | 6.41 |
| O | 1 | 1.845 | 45.709 | 56.276 | 87.029 | 248 | 39.82 | 10.78 |
| O | 1 | 1.833 | 47.036 | 57.243 | 87.588 | 263 | 42.02 | 11.41 |
| Fe | 1 | 1.951 | 21.863 | 43.672 | 80.098 | 228 | 3.33 | 0.86 |
| Fe | 1 | 1.951 | 22.159 | 43.748 | 80.137 | 232 | 3.38 | 0.88 |
| Fe | 1 | 1.951 | 21.863 | 43.672 | 80.097 | 228 | 3.33 | 0.86 |
| Fe | 1 | 1.952 | 22.163 | 43.747 | 80.137 | 232 | 3.38 | 0.88 |
| Fe | 1 | 1.952 | 22.158 | 43.747 | 80.136 | 232 | 3.38 | 0.88 |
| Fe | 1 | 1.908 | 22.152 | 44.018 | 80.303 | 248 | 3.57 | 0.93 |
| Fe | 1 | 1.910 | 21.562 | 43.825 | 80.200 | 238 | 3.43 | 0.90 |
| Fe | 1 | 1.908 | 22.179 | 44.029 | 80.309 | 248 | 3.57 | 0.94 |
| Fe | 1 | 1.952 | 22.164 | 43.748 | 80.137 | 232 | 3.38 | 0.88 |
| Ni | 1 | 1.976 | 21.037 | 43.225 | 79.855 | 216 | 2.88 | 0.74 |
| Ni | 1 | 1.977 | 21.028 | 43.170 | 79.825 | 214 | 2.85 | 0.74 |
| Ni | 1 | 2.008 | 21.010 | 43.059 | 79.760 | 207 | 2.77 | 0.71 |
| Ni | 1 | 1.977 | 21.036 | 43.172 | 79.826 | 214 | 2.85 | 0.74 |
| Ni | 1 | 1.978 | 21.038 | 43.225 | 79.855 | 216 | 2.88 | 0.74 |
| Ni | 1 | 1.977 | 21.026 | 43.169 | 79.825 | 214 | 2.85 | 0.74 |
| Ni | 1 | 2.011 | 21.150 | 43.153 | 79.809 | 212 | 2.83 | 0.73 |
| Ni | 1 | 2.007 | 21.017 | 43.062 | 79.761 | 207 | 2.78 | 0.71 |
| Ni | 1 | 1.976 | 21.038 | 43.173 | 79.827 | 214 | 2.85 | 0.74 |
| Cu | 1 | 1.832 | 15.350 | 41.988 | 79.264 | 176 | 1.92 | 0.51 |
| Cu | 1 | 1.835 | 15.324 | 41.968 | 79.252 | 175 | 1.91 | 0.51 |
| Cu | 1 | 1.830 | 15.384 | 42.005 | 79.274 | 177 | 1.93 | 0.51 |
| Cu | 1 | 1.829 | 15.465 | 42.049 | 79.299 | 180 | 1.96 | 0.52 |
| Cu | 1 | 1.830 | 15.413 | 42.023 | 79.284 | 178 | 1.94 | 0.52 |
| Cu | 1 | 1.830 | 15.382 | 42.003 | 79.272 | 177 | 1.93 | 0.51 |
| Cu | 1 | 1.832 | 15.349 | 41.986 | 79.263 | 176 | 1.92 | 0.51 |
| Cu | 1 | 1.829 | 15.416 | 42.027 | 79.286 | 179 | 1.95 | 0.52 |
| Cu | 1 | 1.833 | 15.403 | 42.008 | 79.275 | 177 | 1.94 | 0.52 |

### Ordering F3-126

The phonons are the learned potential's, from a supercell of 3132 atoms and a mesh of 12×12×2 wave vectors. Distances are those of its static structure, with no thermal expansion.

#### Near contacts

Each row is a set of contacts that symmetry makes equal, in the first shell of its two elements. Two elements are listed if their shortest distance is within 1.25 times the larger of their nearest-neighbour distances. A shell ends at the widest gap in their distances that begins within 1.35 times the shortest. σ² is in Å². The last column is the share of the two atoms' separate motion at 300 K that their moving together removes.

| Pair | Length (Å) | In the primitive cell | σ² at 20 K | σ² at 100 K | σ² at 200 K | σ² at 300 K | σ² at 450 K | σ² at 600 K | Correlation |
| --- | --- | --- | --- | --- | --- | --- | --- | --- | --- |
| Fe–O | 1.908 | 1 | 0.0025 | 0.0025 | 0.0027 | 0.0031 | 0.0039 | 0.0048 | 72% |
| Fe–O | 1.909 | 1 | 0.0026 | 0.0026 | 0.0028 | 0.0032 | 0.0040 | 0.0049 | 74% |
| Fe–O | 1.909 | 1 | 0.0026 | 0.0026 | 0.0028 | 0.0032 | 0.0040 | 0.0050 | 73% |
| Fe–O | 1.909 | 1 | 0.0025 | 0.0026 | 0.0027 | 0.0031 | 0.0039 | 0.0048 | 71% |
| Fe–O | 1.909 | 1 | 0.0025 | 0.0026 | 0.0028 | 0.0032 | 0.0040 | 0.0049 | 73% |
| Fe–O | 1.909 | 1 | 0.0026 | 0.0026 | 0.0028 | 0.0032 | 0.0040 | 0.0049 | 73% |
| Fe–O | 1.910 | 1 | 0.0026 | 0.0026 | 0.0028 | 0.0032 | 0.0040 | 0.0050 | 75% |
| Fe–O | 1.910 | 1 | 0.0026 | 0.0026 | 0.0028 | 0.0032 | 0.0040 | 0.0050 | 75% |
| Fe–O | 1.911 | 1 | 0.0026 | 0.0026 | 0.0028 | 0.0032 | 0.0040 | 0.0050 | 75% |
| Fe–O | 1.950 | 1 | 0.0028 | 0.0029 | 0.0032 | 0.0037 | 0.0048 | 0.0060 | 67% |
| Fe–O | 1.951 | 1 | 0.0028 | 0.0029 | 0.0032 | 0.0037 | 0.0048 | 0.0060 | 67% |
| Fe–O | 1.951 | 1 | 0.0028 | 0.0029 | 0.0031 | 0.0037 | 0.0048 | 0.0059 | 64% |
| Fe–O | 1.952 | 1 | 0.0028 | 0.0029 | 0.0032 | 0.0038 | 0.0049 | 0.0061 | 67% |
| Fe–O | 1.952 | 1 | 0.0028 | 0.0029 | 0.0032 | 0.0037 | 0.0048 | 0.0060 | 64% |
| Fe–O | 1.952 | 1 | 0.0028 | 0.0029 | 0.0032 | 0.0037 | 0.0048 | 0.0060 | 64% |
| Fe–O | 1.952 | 1 | 0.0028 | 0.0029 | 0.0032 | 0.0037 | 0.0048 | 0.0060 | 65% |
| Fe–O | 1.952 | 1 | 0.0028 | 0.0029 | 0.0032 | 0.0037 | 0.0048 | 0.0060 | 64% |
| Fe–O | 1.953 | 1 | 0.0028 | 0.0029 | 0.0032 | 0.0037 | 0.0048 | 0.0060 | 64% |
| Fe–O | 1.953 | 1 | 0.0029 | 0.0029 | 0.0032 | 0.0038 | 0.0049 | 0.0062 | 67% |
| Fe–O | 1.953 | 1 | 0.0028 | 0.0029 | 0.0032 | 0.0037 | 0.0048 | 0.0060 | 64% |
| Fe–O | 1.953 | 1 | 0.0029 | 0.0029 | 0.0032 | 0.0038 | 0.0049 | 0.0062 | 67% |
| Fe–O | 1.954 | 1 | 0.0029 | 0.0029 | 0.0032 | 0.0038 | 0.0049 | 0.0062 | 67% |
| Fe–O | 1.954 | 1 | 0.0028 | 0.0029 | 0.0032 | 0.0038 | 0.0048 | 0.0061 | 64% |
| Fe–O | 1.955 | 1 | 0.0029 | 0.0029 | 0.0033 | 0.0039 | 0.0050 | 0.0063 | 65% |
| Fe–O | 1.955 | 1 | 0.0029 | 0.0029 | 0.0033 | 0.0038 | 0.0050 | 0.0062 | 64% |
| Fe–O | 1.955 | 1 | 0.0029 | 0.0029 | 0.0033 | 0.0038 | 0.0050 | 0.0062 | 64% |
| Fe–O | 1.956 | 1 | 0.0029 | 0.0029 | 0.0033 | 0.0038 | 0.0050 | 0.0062 | 64% |
| Fe–O | 2.093 | 1 | 0.0040 | 0.0042 | 0.0053 | 0.0068 | 0.0093 | 0.0120 | 36% |
| Fe–O | 2.093 | 1 | 0.0040 | 0.0042 | 0.0053 | 0.0068 | 0.0093 | 0.0120 | 35% |
| Fe–O | 2.095 | 1 | 0.0040 | 0.0042 | 0.0053 | 0.0068 | 0.0094 | 0.0121 | 35% |
| Fe–O | 2.096 | 1 | 0.0040 | 0.0043 | 0.0053 | 0.0069 | 0.0094 | 0.0122 | 35% |
| Fe–O | 2.100 | 1 | 0.0040 | 0.0043 | 0.0054 | 0.0069 | 0.0096 | 0.0124 | 34% |
| Fe–O | 2.101 | 1 | 0.0040 | 0.0043 | 0.0054 | 0.0070 | 0.0096 | 0.0124 | 35% |
| Fe–O | 2.103 | 1 | 0.0041 | 0.0043 | 0.0055 | 0.0071 | 0.0098 | 0.0126 | 34% |
| Fe–O | 2.103 | 1 | 0.0041 | 0.0043 | 0.0054 | 0.0070 | 0.0097 | 0.0125 | 34% |
| Fe–O | 2.116 | 1 | 0.0041 | 0.0045 | 0.0058 | 0.0075 | 0.0105 | 0.0136 | 33% |
| Fe–O | 2.119 | 1 | 0.0042 | 0.0045 | 0.0059 | 0.0076 | 0.0106 | 0.0138 | 32% |
| Fe–O | 2.122 | 1 | 0.0042 | 0.0046 | 0.0060 | 0.0078 | 0.0108 | 0.0140 | 31% |
| Fe–O | 2.134 | 1 | 0.0044 | 0.0049 | 0.0065 | 0.0086 | 0.0120 | 0.0156 | 26% |
| Fe–O | 2.138 | 1 | 0.0045 | 0.0050 | 0.0066 | 0.0087 | 0.0123 | 0.0160 | 26% |
| Fe–O | 2.138 | 1 | 0.0045 | 0.0050 | 0.0066 | 0.0087 | 0.0123 | 0.0159 | 25% |
| Fe–O | 2.143 | 1 | 0.0047 | 0.0052 | 0.0070 | 0.0093 | 0.0130 | 0.0170 | 23% |
| Fe–O | 2.144 | 1 | 0.0047 | 0.0052 | 0.0070 | 0.0093 | 0.0130 | 0.0170 | 23% |
| Fe–O | 2.144 | 1 | 0.0048 | 0.0052 | 0.0070 | 0.0093 | 0.0131 | 0.0171 | 23% |
| Fe–O | 2.146 | 1 | 0.0048 | 0.0053 | 0.0070 | 0.0094 | 0.0132 | 0.0172 | 23% |
| Fe–O | 2.158 | 1 | 0.0044 | 0.0048 | 0.0062 | 0.0081 | 0.0114 | 0.0148 | 26% |
| Fe–O | 2.159 | 1 | 0.0044 | 0.0048 | 0.0062 | 0.0082 | 0.0115 | 0.0149 | 26% |
| Fe–O | 2.213 | 1 | 0.0048 | 0.0056 | 0.0078 | 0.0105 | 0.0149 | 0.0195 | 15% |
| Fe–O | 2.221 | 1 | 0.0049 | 0.0057 | 0.0080 | 0.0108 | 0.0154 | 0.0201 | 13% |
| Fe–O | 2.223 | 1 | 0.0049 | 0.0057 | 0.0080 | 0.0109 | 0.0155 | 0.0202 | 12% |
| Fe–O | 2.234 | 1 | 0.0052 | 0.0059 | 0.0084 | 0.0113 | 0.0161 | 0.0211 | 9% |
| Fe–O | 2.235 | 1 | 0.0052 | 0.0060 | 0.0084 | 0.0114 | 0.0162 | 0.0213 | 10% |
| Fe–O | 2.236 | 1 | 0.0052 | 0.0060 | 0.0084 | 0.0114 | 0.0162 | 0.0212 | 9% |
| Fe–O | 2.238 | 1 | 0.0052 | 0.0060 | 0.0085 | 0.0115 | 0.0164 | 0.0215 | 8% |
| Ni–O | 1.976 | 1 | 0.0029 | 0.0029 | 0.0033 | 0.0038 | 0.0050 | 0.0063 | 67% |
| Ni–O | 1.976 | 1 | 0.0029 | 0.0029 | 0.0032 | 0.0038 | 0.0049 | 0.0061 | 64% |
| Ni–O | 1.977 | 1 | 0.0029 | 0.0029 | 0.0032 | 0.0038 | 0.0049 | 0.0062 | 64% |
| Ni–O | 1.978 | 1 | 0.0029 | 0.0029 | 0.0033 | 0.0039 | 0.0050 | 0.0063 | 66% |
| Ni–O | 1.978 | 1 | 0.0029 | 0.0029 | 0.0033 | 0.0039 | 0.0050 | 0.0063 | 67% |
| Ni–O | 1.978 | 1 | 0.0029 | 0.0029 | 0.0033 | 0.0039 | 0.0050 | 0.0063 | 67% |
| Ni–O | 1.978 | 1 | 0.0029 | 0.0029 | 0.0032 | 0.0038 | 0.0049 | 0.0062 | 63% |
| Ni–O | 1.979 | 1 | 0.0029 | 0.0029 | 0.0032 | 0.0038 | 0.0049 | 0.0062 | 63% |
| Ni–O | 1.980 | 1 | 0.0029 | 0.0030 | 0.0033 | 0.0039 | 0.0051 | 0.0064 | 66% |
| Ni–O | 1.980 | 1 | 0.0029 | 0.0030 | 0.0033 | 0.0039 | 0.0051 | 0.0064 | 67% |
| Ni–O | 1.981 | 1 | 0.0029 | 0.0030 | 0.0033 | 0.0039 | 0.0050 | 0.0063 | 65% |
| Ni–O | 1.981 | 1 | 0.0029 | 0.0030 | 0.0033 | 0.0039 | 0.0050 | 0.0063 | 64% |
| Ni–O | 1.982 | 1 | 0.0029 | 0.0030 | 0.0033 | 0.0039 | 0.0050 | 0.0063 | 65% |
| Ni–O | 1.982 | 1 | 0.0029 | 0.0030 | 0.0033 | 0.0039 | 0.0051 | 0.0064 | 64% |
| Ni–O | 1.983 | 1 | 0.0029 | 0.0030 | 0.0033 | 0.0039 | 0.0051 | 0.0064 | 65% |
| Ni–O | 1.983 | 1 | 0.0029 | 0.0030 | 0.0033 | 0.0039 | 0.0051 | 0.0064 | 64% |
| Ni–O | 1.983 | 1 | 0.0029 | 0.0030 | 0.0033 | 0.0039 | 0.0051 | 0.0064 | 65% |
| Ni–O | 1.984 | 1 | 0.0029 | 0.0030 | 0.0033 | 0.0039 | 0.0051 | 0.0064 | 64% |
| Ni–O | 2.005 | 1 | 0.0031 | 0.0032 | 0.0036 | 0.0043 | 0.0056 | 0.0071 | 61% |
| Ni–O | 2.008 | 1 | 0.0031 | 0.0032 | 0.0036 | 0.0043 | 0.0057 | 0.0072 | 62% |
| Ni–O | 2.009 | 1 | 0.0031 | 0.0032 | 0.0036 | 0.0043 | 0.0056 | 0.0071 | 59% |
| Ni–O | 2.009 | 1 | 0.0031 | 0.0032 | 0.0036 | 0.0043 | 0.0056 | 0.0071 | 59% |
| Ni–O | 2.009 | 1 | 0.0031 | 0.0032 | 0.0036 | 0.0043 | 0.0056 | 0.0071 | 58% |
| Ni–O | 2.010 | 1 | 0.0031 | 0.0032 | 0.0036 | 0.0044 | 0.0057 | 0.0073 | 61% |
| Ni–O | 2.011 | 1 | 0.0031 | 0.0032 | 0.0036 | 0.0043 | 0.0057 | 0.0072 | 58% |
| Ni–O | 2.012 | 1 | 0.0031 | 0.0032 | 0.0036 | 0.0044 | 0.0058 | 0.0073 | 59% |
| Ni–O | 2.014 | 1 | 0.0032 | 0.0032 | 0.0037 | 0.0044 | 0.0058 | 0.0074 | 59% |
| Ni–O | 2.120 | 1 | 0.0038 | 0.0040 | 0.0049 | 0.0062 | 0.0085 | 0.0110 | 38% |
| Ni–O | 2.120 | 1 | 0.0038 | 0.0040 | 0.0049 | 0.0063 | 0.0086 | 0.0110 | 37% |
| Ni–O | 2.120 | 1 | 0.0038 | 0.0040 | 0.0049 | 0.0062 | 0.0085 | 0.0110 | 38% |
| Ni–O | 2.122 | 1 | 0.0038 | 0.0040 | 0.0050 | 0.0063 | 0.0086 | 0.0111 | 37% |
| Ni–O | 2.140 | 1 | 0.0039 | 0.0041 | 0.0052 | 0.0066 | 0.0091 | 0.0117 | 35% |
| Ni–O | 2.140 | 1 | 0.0039 | 0.0041 | 0.0052 | 0.0066 | 0.0091 | 0.0117 | 35% |
| Ni–O | 2.140 | 1 | 0.0039 | 0.0042 | 0.0052 | 0.0066 | 0.0091 | 0.0117 | 35% |
| Ni–O | 2.141 | 1 | 0.0039 | 0.0042 | 0.0052 | 0.0066 | 0.0091 | 0.0117 | 35% |
| Ni–O | 2.161 | 1 | 0.0042 | 0.0045 | 0.0057 | 0.0074 | 0.0103 | 0.0134 | 32% |
| Ni–O | 2.165 | 1 | 0.0042 | 0.0045 | 0.0058 | 0.0076 | 0.0105 | 0.0136 | 32% |
| Ni–O | 2.166 | 1 | 0.0042 | 0.0045 | 0.0058 | 0.0076 | 0.0105 | 0.0137 | 31% |
| Ni–O | 2.169 | 1 | 0.0043 | 0.0046 | 0.0059 | 0.0077 | 0.0108 | 0.0139 | 30% |
| Ni–O | 2.170 | 1 | 0.0043 | 0.0046 | 0.0060 | 0.0078 | 0.0108 | 0.0140 | 29% |
| Ni–O | 2.182 | 1 | 0.0042 | 0.0046 | 0.0059 | 0.0077 | 0.0107 | 0.0139 | 29% |
| Ni–O | 2.183 | 1 | 0.0042 | 0.0046 | 0.0059 | 0.0077 | 0.0107 | 0.0139 | 27% |
| Ni–O | 2.184 | 1 | 0.0042 | 0.0046 | 0.0059 | 0.0077 | 0.0107 | 0.0139 | 27% |
| Ni–O | 2.184 | 1 | 0.0042 | 0.0046 | 0.0059 | 0.0078 | 0.0108 | 0.0140 | 30% |
| Ni–O | 2.184 | 1 | 0.0042 | 0.0046 | 0.0059 | 0.0077 | 0.0108 | 0.0140 | 29% |
| Ni–O | 2.185 | 1 | 0.0042 | 0.0046 | 0.0059 | 0.0077 | 0.0108 | 0.0140 | 26% |
| Ni–O | 2.185 | 1 | 0.0042 | 0.0046 | 0.0059 | 0.0077 | 0.0108 | 0.0140 | 27% |
| Ni–O | 2.198 | 1 | 0.0043 | 0.0047 | 0.0062 | 0.0081 | 0.0113 | 0.0147 | 25% |
| Ni–O | 2.199 | 1 | 0.0043 | 0.0047 | 0.0062 | 0.0081 | 0.0113 | 0.0147 | 24% |
| Ni–O | 2.199 | 1 | 0.0043 | 0.0047 | 0.0062 | 0.0081 | 0.0113 | 0.0147 | 25% |
| Ni–O | 2.199 | 1 | 0.0043 | 0.0047 | 0.0062 | 0.0081 | 0.0114 | 0.0147 | 24% |
| Ni–O | 2.217 | 1 | 0.0044 | 0.0050 | 0.0067 | 0.0089 | 0.0125 | 0.0162 | 22% |
| Ni–O | 2.217 | 1 | 0.0044 | 0.0050 | 0.0067 | 0.0089 | 0.0125 | 0.0162 | 21% |
| Ni–O | 2.222 | 1 | 0.0045 | 0.0050 | 0.0068 | 0.0090 | 0.0127 | 0.0165 | 20% |
| Cu–O | 1.827 | 1 | 0.0021 | 0.0022 | 0.0023 | 0.0025 | 0.0031 | 0.0037 | 71% |
| Cu–O | 1.829 | 1 | 0.0022 | 0.0022 | 0.0023 | 0.0025 | 0.0031 | 0.0038 | 71% |
| Cu–O | 1.829 | 1 | 0.0022 | 0.0022 | 0.0023 | 0.0025 | 0.0031 | 0.0038 | 71% |
| Cu–O | 1.830 | 1 | 0.0022 | 0.0022 | 0.0023 | 0.0026 | 0.0031 | 0.0038 | 71% |
| Cu–O | 1.830 | 1 | 0.0022 | 0.0022 | 0.0023 | 0.0026 | 0.0031 | 0.0038 | 71% |
| Cu–O | 1.832 | 1 | 0.0022 | 0.0022 | 0.0023 | 0.0026 | 0.0031 | 0.0038 | 71% |
| Cu–O | 1.832 | 1 | 0.0022 | 0.0022 | 0.0023 | 0.0026 | 0.0031 | 0.0038 | 71% |
| Cu–O | 1.835 | 1 | 0.0022 | 0.0022 | 0.0023 | 0.0026 | 0.0032 | 0.0039 | 71% |
| Cu–O | 1.836 | 1 | 0.0022 | 0.0022 | 0.0023 | 0.0026 | 0.0032 | 0.0039 | 70% |
| Cu–O | 1.838 | 1 | 0.0022 | 0.0022 | 0.0023 | 0.0026 | 0.0032 | 0.0039 | 69% |
| Cu–O | 1.839 | 1 | 0.0022 | 0.0022 | 0.0024 | 0.0026 | 0.0032 | 0.0040 | 69% |
| Cu–O | 1.841 | 1 | 0.0022 | 0.0022 | 0.0024 | 0.0027 | 0.0033 | 0.0040 | 70% |
| Cu–O | 1.842 | 1 | 0.0022 | 0.0022 | 0.0024 | 0.0027 | 0.0033 | 0.0040 | 70% |
| Cu–O | 1.844 | 1 | 0.0022 | 0.0023 | 0.0024 | 0.0027 | 0.0033 | 0.0040 | 69% |
| Cu–O | 1.845 | 1 | 0.0022 | 0.0023 | 0.0024 | 0.0027 | 0.0033 | 0.0041 | 69% |
| Cu–O | 1.845 | 1 | 0.0022 | 0.0023 | 0.0024 | 0.0027 | 0.0033 | 0.0041 | 69% |
| Cu–O | 1.845 | 1 | 0.0022 | 0.0023 | 0.0024 | 0.0027 | 0.0033 | 0.0041 | 69% |
| Cu–O | 1.847 | 1 | 0.0023 | 0.0023 | 0.0024 | 0.0027 | 0.0034 | 0.0041 | 68% |

Where a shell is narrow, a measurement sees its thermal σ² and the static variance of its lengths added together. By kind, and split at any gap of over 0.2 Å, these are:

| Pair | Contacts in the primitive cell | Mean length (Å) | Static variance (Å²) | Thermal σ² at 20 K (Å²) | At 300 K | Range of lengths (Å) | Range of σ² at 300 K |
| --- | --- | --- | --- | --- | --- | --- | --- |
| Fe–O | 54 | 2.044 | 0.0127 | 0.0036 | 0.0061 | 1.908 to 2.238 | 0.0031 to 0.0115 |
| Ni–O | 54 | 2.080 | 0.0088 | 0.0036 | 0.0058 | 1.976 to 2.222 | 0.0038 to 0.0090 |
| Cu–O | 18 | 1.837 | 0.0000 | 0.0022 | 0.0026 | 1.827 to 1.847 | 0.0025 to 0.0027 |

#### Pair distribution

Every pair within 13.5 Å adds a Gaussian of variance σ² at its distance. With ρᵢⱼ(r) the pairs of two elements per Å and per atom, each counted from both of its atoms, ρ the atoms per Å³ and w an element's weight, G(r) = Σ wᵢ·wⱼ·ρᵢⱼ(r)/(⟨w⟩²·r) − 4πr·ρ. Here ρ = 1/10.507. For X-rays w is taken as the atomic number, and for neutrons it is the natural element's scattering length in pymatgen's table. At 300 K, in 1/Å²:

| r (Å) | X-rays | neutrons |
| --- | --- | --- |
| 1.20 | −1.44 | −1.44 |
| 1.30 | −1.55 | −1.55 |
| 1.40 | −1.67 | −1.67 |
| 1.50 | −1.79 | −1.79 |
| 1.60 | −1.91 | −1.91 |
| 1.70 | −1.97 | −1.96 |
| 1.80 | −0.30 | −0.02 |
| 1.90 | 1.45 | 2.94 |
| 2.00 | 1.76 | 3.86 |
| 2.10 | 0.30 | 1.74 |
| 2.20 | −0.39 | 0.76 |
| 2.30 | −1.90 | −1.47 |
| 2.40 | −2.68 | −2.62 |
| 2.50 | −2.70 | −2.76 |
| 2.60 | −2.64 | −2.69 |
| 2.70 | −2.30 | −2.00 |
| 2.80 | −0.99 | −0.32 |
| 2.90 | 3.66 | 3.36 |
| 3.00 | 9.04 | 7.15 |
| 3.10 | 4.84 | 2.83 |
| 3.20 | 3.43 | 0.60 |
| 3.30 | 3.18 | 0.43 |
| 3.40 | 0.69 | 0.09 |
| 3.50 | 0.67 | 1.73 |
| 3.60 | 0.60 | 2.33 |
| 3.70 | −1.45 | −0.13 |
| 3.80 | −3.06 | −2.57 |
| 3.90 | −2.87 | −2.71 |
| 4.00 | −2.68 | −2.37 |
| 4.10 | −3.36 | −2.83 |
| 4.20 | −2.94 | −2.95 |
| 4.30 | −0.84 | −1.88 |
| 4.40 | 0.74 | −0.77 |
| 4.50 | 0.46 | 0.01 |
| 4.60 | 0.67 | 2.70 |
| 4.70 | 0.48 | 3.93 |
| 4.80 | −1.69 | 0.87 |
| 4.90 | −3.03 | −1.52 |
| 5.00 | −2.75 | −1.60 |
| 5.10 | 0.76 | 0.90 |
| 5.20 | 6.03 | 3.94 |
| 5.30 | 6.53 | 3.07 |
| 5.40 | 3.24 | 0.52 |
| 5.50 | −0.85 | −2.00 |
| 5.60 | −2.75 | −3.09 |
| 5.70 | −2.50 | −2.61 |
| 5.80 | −1.87 | −2.03 |
| 5.90 | −0.56 | −1.30 |
| 6.00 | 1.97 | 0.48 |
| 6.10 | 2.63 | 1.40 |
| 6.20 | 2.34 | 2.93 |
| 6.30 | 2.10 | 4.42 |
| 6.40 | 0.64 | 2.90 |
| 6.50 | −1.15 | 0.24 |
| 6.60 | −2.48 | −1.99 |
| 6.70 | −1.80 | −2.59 |
| 6.80 | −0.54 | −1.75 |
| 6.90 | −0.56 | −0.67 |
| 7.00 | −1.29 | −0.63 |
| 7.10 | −2.41 | −2.01 |
| 7.20 | −3.19 | −3.17 |
| 7.30 | −2.19 | −2.69 |
| 7.40 | 0.37 | −0.34 |
| 7.50 | 0.80 | 1.10 |
| 7.60 | −0.67 | 0.99 |
| 7.70 | −1.35 | 0.77 |
| 7.80 | 0.95 | 1.86 |
| 7.90 | 6.07 | 4.18 |
| 8.00 | 6.95 | 3.44 |

#### Kinetic energies and isotopes

An atom's kinetic energy K is half of its share of every mode's energy, and its mean force constant is its mass times its mean square angular frequency. K exceeds the classical 3kT/2 by an amount that, when hot, goes as the force constant over the mass, so among one element's sites the stiffest draws the heavy isotopes most. Modes too soft to count elsewhere are given their classical energy here. For a nominal isotope one unit heavier than the element's mean mass m, whether or not it has one, ln β = (K/kT − 3/2)/(m + 1), to first order in the mass. For the first site below at 300 K that is (49.314/25.852 − 1.5)/(16.00 + 1) = 23.97×10⁻³. Between two phases at equilibrium the difference of their 1000 ln β is the vibrational part of the fractionation, per thousand. In the heaviest elements the nucleus's size matters more.

| Element | Atoms | Nearest neighbour (Å) | K at 20 K (meV) | K at 300 K | K at 600 K | Force constant (N/m) | 1000 ln β at 300 K | At 600 K |
| --- | --- | --- | --- | --- | --- | --- | --- | --- |
| O | 1 | 2.122 | 35.172 | 49.314 | 83.085 | 143 | 23.97 | 6.29 |
| O | 1 | 1.842 | 45.803 | 56.365 | 87.082 | 249 | 40.02 | 10.84 |
| O | 1 | 1.829 | 47.007 | 57.266 | 87.605 | 263 | 42.07 | 11.43 |
| O | 1 | 2.095 | 35.361 | 49.495 | 83.191 | 146 | 24.39 | 6.41 |
| O | 1 | 1.827 | 47.021 | 57.284 | 87.621 | 264 | 42.11 | 11.45 |
| O | 1 | 1.845 | 45.711 | 56.276 | 87.030 | 248 | 39.82 | 10.78 |
| O | 1 | 2.096 | 35.344 | 49.485 | 83.185 | 145 | 24.37 | 6.40 |
| O | 1 | 1.830 | 46.871 | 57.173 | 87.555 | 262 | 41.86 | 11.38 |
| O | 1 | 1.838 | 45.780 | 56.367 | 87.092 | 249 | 40.02 | 10.85 |
| O | 1 | 2.116 | 35.193 | 49.326 | 83.092 | 143 | 24.00 | 6.30 |
| O | 1 | 1.841 | 45.803 | 56.369 | 87.085 | 249 | 40.03 | 10.84 |
| O | 1 | 1.832 | 46.807 | 57.122 | 87.520 | 261 | 41.74 | 11.34 |
| O | 1 | 2.101 | 35.478 | 49.536 | 83.212 | 146 | 24.48 | 6.44 |
| O | 1 | 1.836 | 46.833 | 57.094 | 87.499 | 260 | 41.68 | 11.31 |
| O | 1 | 1.845 | 45.715 | 56.279 | 87.031 | 248 | 39.82 | 10.78 |
| O | 1 | 2.093 | 35.347 | 49.489 | 83.187 | 145 | 24.37 | 6.41 |
| O | 1 | 1.829 | 46.876 | 57.178 | 87.558 | 262 | 41.87 | 11.38 |
| O | 1 | 1.847 | 45.576 | 56.178 | 86.971 | 246 | 39.59 | 10.71 |
| O | 1 | 2.119 | 35.165 | 49.309 | 83.082 | 143 | 23.96 | 6.29 |
| O | 1 | 1.845 | 45.596 | 56.217 | 86.996 | 247 | 39.68 | 10.74 |
| O | 1 | 1.832 | 46.805 | 57.121 | 87.520 | 261 | 41.74 | 11.34 |
| O | 1 | 2.093 | 35.351 | 49.492 | 83.189 | 146 | 24.38 | 6.41 |
| O | 1 | 1.830 | 46.795 | 57.119 | 87.524 | 261 | 41.74 | 11.34 |
| O | 1 | 1.839 | 45.678 | 56.295 | 87.049 | 248 | 39.86 | 10.80 |
| O | 1 | 2.100 | 35.483 | 49.539 | 83.214 | 146 | 24.49 | 6.44 |
| O | 1 | 1.835 | 46.920 | 57.159 | 87.538 | 261 | 41.83 | 11.36 |
| O | 1 | 1.844 | 45.791 | 56.335 | 87.064 | 249 | 39.95 | 10.82 |
| Fe | 1 | 1.910 | 21.957 | 43.986 | 80.286 | 246 | 3.54 | 0.93 |
| Fe | 1 | 1.950 | 22.226 | 43.835 | 80.184 | 236 | 3.44 | 0.89 |
| Fe | 1 | 1.952 | 22.133 | 43.735 | 80.130 | 231 | 3.37 | 0.88 |
| Fe | 1 | 1.951 | 22.171 | 43.751 | 80.138 | 232 | 3.38 | 0.88 |
| Fe | 1 | 1.908 | 22.149 | 44.020 | 80.304 | 248 | 3.57 | 0.94 |
| Fe | 1 | 1.952 | 22.167 | 43.750 | 80.138 | 232 | 3.38 | 0.88 |
| Fe | 1 | 1.953 | 21.829 | 43.645 | 80.082 | 227 | 3.31 | 0.86 |
| Fe | 1 | 1.909 | 22.156 | 44.018 | 80.303 | 248 | 3.57 | 0.93 |
| Fe | 1 | 1.952 | 22.184 | 43.757 | 80.142 | 232 | 3.39 | 0.88 |
| Ni | 1 | 1.977 | 21.048 | 43.177 | 79.829 | 214 | 2.85 | 0.74 |
| Ni | 1 | 1.976 | 21.045 | 43.178 | 79.829 | 214 | 2.85 | 0.74 |
| Ni | 1 | 1.976 | 20.681 | 43.100 | 79.790 | 210 | 2.80 | 0.72 |
| Ni | 1 | 2.005 | 20.867 | 43.047 | 79.754 | 207 | 2.77 | 0.71 |
| Ni | 1 | 1.979 | 21.047 | 43.177 | 79.829 | 214 | 2.85 | 0.74 |
| Ni | 1 | 2.009 | 21.059 | 43.078 | 79.770 | 208 | 2.79 | 0.72 |
| Ni | 1 | 1.978 | 21.006 | 43.209 | 79.846 | 216 | 2.87 | 0.74 |
| Ni | 1 | 1.978 | 21.056 | 43.181 | 79.831 | 214 | 2.85 | 0.74 |
| Ni | 1 | 2.009 | 21.039 | 43.068 | 79.765 | 208 | 2.78 | 0.72 |
| Cu | 1 | 1.830 | 15.421 | 42.024 | 79.284 | 178 | 1.95 | 0.52 |
| Cu | 1 | 1.829 | 15.472 | 42.048 | 79.298 | 180 | 1.96 | 0.52 |
| Cu | 1 | 1.827 | 15.502 | 42.068 | 79.310 | 181 | 1.97 | 0.53 |
| Cu | 1 | 1.829 | 15.420 | 42.028 | 79.287 | 179 | 1.95 | 0.52 |
| Cu | 1 | 1.832 | 15.355 | 41.986 | 79.262 | 176 | 1.92 | 0.51 |
| Cu | 1 | 1.836 | 15.288 | 41.944 | 79.238 | 173 | 1.90 | 0.50 |
| Cu | 1 | 1.835 | 15.335 | 41.970 | 79.253 | 175 | 1.91 | 0.51 |
| Cu | 1 | 1.832 | 15.361 | 41.988 | 79.263 | 176 | 1.92 | 0.51 |
| Cu | 1 | 1.830 | 15.385 | 42.005 | 79.274 | 177 | 1.93 | 0.51 |

### Ordering F3-514

The phonons are the learned potential's, from a supercell of 3348 atoms and a mesh of 12×12×2 wave vectors. Distances are those of its static structure, with no thermal expansion.

#### Near contacts

Each row is a set of contacts that symmetry makes equal, in the first shell of its two elements. Two elements are listed if their shortest distance is within 1.25 times the larger of their nearest-neighbour distances. A shell ends at the widest gap in their distances that begins within 1.35 times the shortest. σ² is in Å². The last column is the share of the two atoms' separate motion at 300 K that their moving together removes.

| Pair | Length (Å) | In the primitive cell | σ² at 20 K | σ² at 100 K | σ² at 200 K | σ² at 300 K | σ² at 450 K | σ² at 600 K | Correlation |
| --- | --- | --- | --- | --- | --- | --- | --- | --- | --- |
| Fe–O | 1.902 | 1 | 0.0025 | 0.0025 | 0.0027 | 0.0031 | 0.0039 | 0.0048 | 74% |
| Fe–O | 1.903 | 1 | 0.0025 | 0.0025 | 0.0027 | 0.0031 | 0.0039 | 0.0048 | 74% |
| Fe–O | 1.904 | 1 | 0.0025 | 0.0025 | 0.0027 | 0.0031 | 0.0038 | 0.0047 | 73% |
| Fe–O | 1.904 | 1 | 0.0025 | 0.0026 | 0.0027 | 0.0031 | 0.0039 | 0.0048 | 74% |
| Fe–O | 1.905 | 1 | 0.0025 | 0.0026 | 0.0027 | 0.0031 | 0.0039 | 0.0049 | 74% |
| Fe–O | 1.905 | 1 | 0.0025 | 0.0025 | 0.0027 | 0.0031 | 0.0038 | 0.0047 | 72% |
| Fe–O | 1.908 | 1 | 0.0025 | 0.0026 | 0.0028 | 0.0032 | 0.0040 | 0.0049 | 75% |
| Fe–O | 1.908 | 1 | 0.0025 | 0.0026 | 0.0028 | 0.0032 | 0.0040 | 0.0049 | 76% |
| Fe–O | 1.909 | 1 | 0.0025 | 0.0026 | 0.0028 | 0.0032 | 0.0040 | 0.0049 | 75% |
| Fe–O | 1.953 | 1 | 0.0028 | 0.0029 | 0.0032 | 0.0037 | 0.0048 | 0.0060 | 64% |
| Fe–O | 1.953 | 1 | 0.0028 | 0.0029 | 0.0032 | 0.0037 | 0.0048 | 0.0060 | 64% |
| Fe–O | 1.955 | 1 | 0.0028 | 0.0029 | 0.0032 | 0.0038 | 0.0048 | 0.0061 | 63% |
| Fe–O | 1.955 | 1 | 0.0028 | 0.0029 | 0.0032 | 0.0038 | 0.0049 | 0.0061 | 66% |
| Fe–O | 1.955 | 1 | 0.0028 | 0.0029 | 0.0032 | 0.0038 | 0.0048 | 0.0061 | 63% |
| Fe–O | 1.956 | 1 | 0.0029 | 0.0029 | 0.0032 | 0.0038 | 0.0049 | 0.0062 | 66% |
| Fe–O | 1.956 | 1 | 0.0029 | 0.0029 | 0.0032 | 0.0038 | 0.0049 | 0.0062 | 67% |
| Fe–O | 1.957 | 1 | 0.0029 | 0.0029 | 0.0033 | 0.0039 | 0.0050 | 0.0063 | 64% |
| Fe–O | 1.957 | 1 | 0.0029 | 0.0029 | 0.0033 | 0.0039 | 0.0050 | 0.0063 | 66% |
| Fe–O | 1.958 | 1 | 0.0029 | 0.0029 | 0.0033 | 0.0039 | 0.0050 | 0.0063 | 66% |
| Fe–O | 1.958 | 1 | 0.0029 | 0.0029 | 0.0033 | 0.0039 | 0.0050 | 0.0063 | 64% |
| Fe–O | 1.958 | 1 | 0.0029 | 0.0029 | 0.0032 | 0.0038 | 0.0049 | 0.0061 | 63% |
| Fe–O | 1.958 | 1 | 0.0029 | 0.0029 | 0.0032 | 0.0038 | 0.0049 | 0.0062 | 63% |
| Fe–O | 1.958 | 1 | 0.0029 | 0.0029 | 0.0032 | 0.0038 | 0.0049 | 0.0062 | 63% |
| Fe–O | 1.959 | 1 | 0.0029 | 0.0029 | 0.0033 | 0.0039 | 0.0050 | 0.0063 | 66% |
| Fe–O | 1.959 | 1 | 0.0029 | 0.0029 | 0.0032 | 0.0038 | 0.0049 | 0.0062 | 63% |
| Fe–O | 1.961 | 1 | 0.0029 | 0.0030 | 0.0033 | 0.0039 | 0.0051 | 0.0064 | 63% |
| Fe–O | 1.962 | 1 | 0.0029 | 0.0030 | 0.0033 | 0.0039 | 0.0051 | 0.0064 | 63% |
| Fe–O | 2.087 | 1 | 0.0039 | 0.0042 | 0.0052 | 0.0066 | 0.0091 | 0.0117 | 37% |
| Fe–O | 2.087 | 1 | 0.0039 | 0.0042 | 0.0052 | 0.0066 | 0.0091 | 0.0117 | 37% |
| Fe–O | 2.091 | 1 | 0.0039 | 0.0042 | 0.0052 | 0.0067 | 0.0092 | 0.0119 | 36% |
| Fe–O | 2.092 | 1 | 0.0040 | 0.0042 | 0.0053 | 0.0067 | 0.0093 | 0.0120 | 35% |
| Fe–O | 2.093 | 1 | 0.0040 | 0.0042 | 0.0053 | 0.0068 | 0.0094 | 0.0121 | 35% |
| Fe–O | 2.094 | 1 | 0.0040 | 0.0042 | 0.0053 | 0.0068 | 0.0094 | 0.0121 | 35% |
| Fe–O | 2.096 | 1 | 0.0040 | 0.0043 | 0.0053 | 0.0069 | 0.0095 | 0.0122 | 36% |
| Fe–O | 2.097 | 1 | 0.0040 | 0.0043 | 0.0054 | 0.0069 | 0.0095 | 0.0122 | 35% |
| Fe–O | 2.113 | 1 | 0.0041 | 0.0045 | 0.0057 | 0.0075 | 0.0104 | 0.0134 | 33% |
| Fe–O | 2.113 | 1 | 0.0041 | 0.0045 | 0.0058 | 0.0075 | 0.0104 | 0.0134 | 33% |
| Fe–O | 2.115 | 1 | 0.0041 | 0.0045 | 0.0058 | 0.0075 | 0.0105 | 0.0135 | 33% |
| Fe–O | 2.130 | 1 | 0.0044 | 0.0049 | 0.0064 | 0.0085 | 0.0118 | 0.0154 | 27% |
| Fe–O | 2.132 | 1 | 0.0044 | 0.0049 | 0.0065 | 0.0085 | 0.0119 | 0.0155 | 27% |
| Fe–O | 2.132 | 1 | 0.0047 | 0.0051 | 0.0067 | 0.0089 | 0.0125 | 0.0163 | 26% |
| Fe–O | 2.134 | 1 | 0.0044 | 0.0049 | 0.0065 | 0.0086 | 0.0121 | 0.0157 | 26% |
| Fe–O | 2.136 | 1 | 0.0047 | 0.0051 | 0.0068 | 0.0090 | 0.0127 | 0.0165 | 25% |
| Fe–O | 2.139 | 1 | 0.0047 | 0.0052 | 0.0069 | 0.0092 | 0.0129 | 0.0168 | 25% |
| Fe–O | 2.142 | 1 | 0.0048 | 0.0052 | 0.0070 | 0.0093 | 0.0131 | 0.0170 | 24% |
| Fe–O | 2.170 | 1 | 0.0045 | 0.0049 | 0.0065 | 0.0086 | 0.0120 | 0.0156 | 24% |
| Fe–O | 2.173 | 1 | 0.0045 | 0.0050 | 0.0065 | 0.0086 | 0.0121 | 0.0158 | 24% |
| Fe–O | 2.223 | 1 | 0.0049 | 0.0057 | 0.0080 | 0.0109 | 0.0155 | 0.0202 | 13% |
| Fe–O | 2.224 | 1 | 0.0049 | 0.0057 | 0.0080 | 0.0109 | 0.0154 | 0.0202 | 13% |
| Fe–O | 2.227 | 1 | 0.0049 | 0.0058 | 0.0081 | 0.0110 | 0.0156 | 0.0204 | 13% |
| Fe–O | 2.242 | 1 | 0.0052 | 0.0060 | 0.0085 | 0.0116 | 0.0165 | 0.0216 | 8% |
| Fe–O | 2.246 | 1 | 0.0052 | 0.0061 | 0.0087 | 0.0118 | 0.0168 | 0.0220 | 8% |
| Fe–O | 2.250 | 1 | 0.0052 | 0.0061 | 0.0086 | 0.0118 | 0.0168 | 0.0220 | 7% |
| Fe–O | 2.253 | 1 | 0.0053 | 0.0061 | 0.0087 | 0.0119 | 0.0170 | 0.0222 | 6% |
| Ni–O | 1.973 | 1 | 0.0029 | 0.0029 | 0.0032 | 0.0038 | 0.0048 | 0.0061 | 64% |
| Ni–O | 1.975 | 1 | 0.0029 | 0.0029 | 0.0033 | 0.0038 | 0.0050 | 0.0062 | 68% |
| Ni–O | 1.975 | 1 | 0.0029 | 0.0029 | 0.0032 | 0.0038 | 0.0049 | 0.0061 | 64% |
| Ni–O | 1.975 | 1 | 0.0029 | 0.0029 | 0.0032 | 0.0038 | 0.0049 | 0.0061 | 64% |
| Ni–O | 1.976 | 1 | 0.0029 | 0.0029 | 0.0032 | 0.0038 | 0.0050 | 0.0062 | 67% |
| Ni–O | 1.976 | 1 | 0.0029 | 0.0029 | 0.0032 | 0.0038 | 0.0049 | 0.0062 | 64% |
| Ni–O | 1.977 | 1 | 0.0029 | 0.0029 | 0.0033 | 0.0039 | 0.0050 | 0.0063 | 67% |
| Ni–O | 1.977 | 1 | 0.0029 | 0.0029 | 0.0032 | 0.0038 | 0.0050 | 0.0062 | 65% |
| Ni–O | 1.978 | 1 | 0.0029 | 0.0030 | 0.0033 | 0.0039 | 0.0051 | 0.0063 | 68% |
| Ni–O | 1.978 | 1 | 0.0029 | 0.0029 | 0.0033 | 0.0039 | 0.0050 | 0.0063 | 67% |
| Ni–O | 1.978 | 1 | 0.0029 | 0.0029 | 0.0033 | 0.0038 | 0.0050 | 0.0062 | 65% |
| Ni–O | 1.979 | 1 | 0.0029 | 0.0030 | 0.0033 | 0.0039 | 0.0050 | 0.0063 | 65% |
| Ni–O | 1.979 | 1 | 0.0029 | 0.0029 | 0.0033 | 0.0039 | 0.0050 | 0.0063 | 65% |
| Ni–O | 1.979 | 1 | 0.0029 | 0.0029 | 0.0033 | 0.0039 | 0.0050 | 0.0063 | 65% |
| Ni–O | 1.979 | 1 | 0.0029 | 0.0030 | 0.0033 | 0.0039 | 0.0050 | 0.0063 | 67% |
| Ni–O | 1.980 | 1 | 0.0029 | 0.0029 | 0.0033 | 0.0039 | 0.0050 | 0.0063 | 65% |
| Ni–O | 1.980 | 1 | 0.0029 | 0.0030 | 0.0033 | 0.0039 | 0.0050 | 0.0063 | 65% |
| Ni–O | 1.980 | 1 | 0.0029 | 0.0030 | 0.0033 | 0.0039 | 0.0050 | 0.0063 | 65% |
| Ni–O | 2.008 | 1 | 0.0031 | 0.0032 | 0.0036 | 0.0043 | 0.0057 | 0.0072 | 62% |
| Ni–O | 2.010 | 1 | 0.0031 | 0.0032 | 0.0036 | 0.0043 | 0.0057 | 0.0072 | 61% |
| Ni–O | 2.010 | 1 | 0.0031 | 0.0032 | 0.0036 | 0.0043 | 0.0057 | 0.0072 | 61% |
| Ni–O | 2.011 | 1 | 0.0031 | 0.0032 | 0.0036 | 0.0043 | 0.0057 | 0.0072 | 58% |
| Ni–O | 2.011 | 1 | 0.0031 | 0.0032 | 0.0036 | 0.0043 | 0.0057 | 0.0072 | 58% |
| Ni–O | 2.011 | 1 | 0.0031 | 0.0032 | 0.0036 | 0.0043 | 0.0057 | 0.0072 | 58% |
| Ni–O | 2.011 | 1 | 0.0031 | 0.0032 | 0.0036 | 0.0043 | 0.0057 | 0.0072 | 59% |
| Ni–O | 2.014 | 1 | 0.0032 | 0.0032 | 0.0036 | 0.0044 | 0.0058 | 0.0073 | 59% |
| Ni–O | 2.017 | 1 | 0.0032 | 0.0032 | 0.0037 | 0.0044 | 0.0059 | 0.0074 | 59% |
| Ni–O | 2.118 | 1 | 0.0038 | 0.0040 | 0.0049 | 0.0062 | 0.0085 | 0.0109 | 38% |
| Ni–O | 2.118 | 1 | 0.0038 | 0.0040 | 0.0049 | 0.0062 | 0.0085 | 0.0109 | 38% |
| Ni–O | 2.119 | 1 | 0.0038 | 0.0040 | 0.0049 | 0.0063 | 0.0086 | 0.0110 | 38% |
| Ni–O | 2.120 | 1 | 0.0038 | 0.0040 | 0.0049 | 0.0063 | 0.0086 | 0.0110 | 38% |
| Ni–O | 2.143 | 1 | 0.0039 | 0.0042 | 0.0052 | 0.0067 | 0.0092 | 0.0119 | 35% |
| Ni–O | 2.144 | 1 | 0.0039 | 0.0042 | 0.0052 | 0.0067 | 0.0092 | 0.0119 | 34% |
| Ni–O | 2.145 | 1 | 0.0039 | 0.0042 | 0.0052 | 0.0067 | 0.0093 | 0.0119 | 34% |
| Ni–O | 2.146 | 1 | 0.0039 | 0.0042 | 0.0053 | 0.0068 | 0.0093 | 0.0120 | 33% |
| Ni–O | 2.160 | 1 | 0.0042 | 0.0045 | 0.0057 | 0.0074 | 0.0103 | 0.0133 | 33% |
| Ni–O | 2.162 | 1 | 0.0042 | 0.0045 | 0.0058 | 0.0075 | 0.0104 | 0.0134 | 32% |
| Ni–O | 2.163 | 1 | 0.0042 | 0.0045 | 0.0058 | 0.0075 | 0.0104 | 0.0135 | 32% |
| Ni–O | 2.168 | 1 | 0.0043 | 0.0047 | 0.0060 | 0.0078 | 0.0108 | 0.0141 | 30% |
| Ni–O | 2.168 | 1 | 0.0043 | 0.0046 | 0.0060 | 0.0078 | 0.0108 | 0.0140 | 30% |
| Ni–O | 2.184 | 1 | 0.0042 | 0.0046 | 0.0059 | 0.0077 | 0.0107 | 0.0139 | 26% |
| Ni–O | 2.186 | 1 | 0.0042 | 0.0046 | 0.0060 | 0.0078 | 0.0108 | 0.0141 | 30% |
| Ni–O | 2.186 | 1 | 0.0042 | 0.0046 | 0.0059 | 0.0078 | 0.0108 | 0.0140 | 26% |
| Ni–O | 2.186 | 1 | 0.0042 | 0.0046 | 0.0060 | 0.0078 | 0.0108 | 0.0141 | 29% |
| Ni–O | 2.187 | 1 | 0.0042 | 0.0046 | 0.0059 | 0.0077 | 0.0108 | 0.0139 | 27% |
| Ni–O | 2.188 | 1 | 0.0042 | 0.0046 | 0.0060 | 0.0079 | 0.0109 | 0.0142 | 28% |
| Ni–O | 2.189 | 1 | 0.0042 | 0.0046 | 0.0060 | 0.0078 | 0.0109 | 0.0141 | 27% |
| Ni–O | 2.201 | 1 | 0.0043 | 0.0047 | 0.0062 | 0.0082 | 0.0114 | 0.0149 | 24% |
| Ni–O | 2.202 | 1 | 0.0043 | 0.0048 | 0.0062 | 0.0082 | 0.0115 | 0.0149 | 25% |
| Ni–O | 2.203 | 1 | 0.0043 | 0.0048 | 0.0063 | 0.0082 | 0.0115 | 0.0149 | 23% |
| Ni–O | 2.204 | 1 | 0.0043 | 0.0048 | 0.0063 | 0.0082 | 0.0115 | 0.0150 | 23% |
| Ni–O | 2.220 | 1 | 0.0045 | 0.0050 | 0.0068 | 0.0090 | 0.0126 | 0.0164 | 20% |
| Ni–O | 2.223 | 1 | 0.0045 | 0.0051 | 0.0068 | 0.0091 | 0.0127 | 0.0166 | 20% |
| Ni–O | 2.224 | 1 | 0.0045 | 0.0051 | 0.0068 | 0.0091 | 0.0128 | 0.0167 | 21% |
| Cu–O | 1.830 | 1 | 0.0022 | 0.0022 | 0.0023 | 0.0026 | 0.0031 | 0.0038 | 71% |
| Cu–O | 1.832 | 1 | 0.0022 | 0.0022 | 0.0023 | 0.0026 | 0.0031 | 0.0038 | 71% |
| Cu–O | 1.832 | 1 | 0.0022 | 0.0022 | 0.0023 | 0.0026 | 0.0031 | 0.0038 | 71% |
| Cu–O | 1.833 | 1 | 0.0022 | 0.0022 | 0.0023 | 0.0026 | 0.0032 | 0.0038 | 71% |
| Cu–O | 1.833 | 1 | 0.0022 | 0.0022 | 0.0023 | 0.0026 | 0.0032 | 0.0038 | 71% |
| Cu–O | 1.833 | 1 | 0.0022 | 0.0022 | 0.0023 | 0.0026 | 0.0032 | 0.0038 | 71% |
| Cu–O | 1.833 | 1 | 0.0022 | 0.0022 | 0.0023 | 0.0026 | 0.0032 | 0.0038 | 71% |
| Cu–O | 1.834 | 1 | 0.0022 | 0.0022 | 0.0023 | 0.0026 | 0.0032 | 0.0038 | 70% |
| Cu–O | 1.836 | 1 | 0.0022 | 0.0022 | 0.0023 | 0.0026 | 0.0032 | 0.0039 | 70% |
| Cu–O | 1.838 | 1 | 0.0022 | 0.0022 | 0.0024 | 0.0026 | 0.0032 | 0.0039 | 69% |
| Cu–O | 1.839 | 1 | 0.0022 | 0.0022 | 0.0024 | 0.0026 | 0.0032 | 0.0040 | 70% |
| Cu–O | 1.839 | 1 | 0.0022 | 0.0022 | 0.0024 | 0.0026 | 0.0032 | 0.0039 | 70% |
| Cu–O | 1.840 | 1 | 0.0022 | 0.0022 | 0.0024 | 0.0027 | 0.0033 | 0.0040 | 69% |
| Cu–O | 1.840 | 1 | 0.0022 | 0.0022 | 0.0024 | 0.0026 | 0.0033 | 0.0040 | 69% |
| Cu–O | 1.841 | 1 | 0.0022 | 0.0023 | 0.0024 | 0.0027 | 0.0033 | 0.0040 | 70% |
| Cu–O | 1.842 | 1 | 0.0022 | 0.0023 | 0.0024 | 0.0027 | 0.0033 | 0.0040 | 70% |
| Cu–O | 1.843 | 1 | 0.0022 | 0.0023 | 0.0024 | 0.0027 | 0.0033 | 0.0041 | 69% |
| Cu–O | 1.844 | 1 | 0.0022 | 0.0023 | 0.0024 | 0.0027 | 0.0033 | 0.0041 | 69% |

Where a shell is narrow, a measurement sees its thermal σ² and the static variance of its lengths added together. By kind, and split at any gap of over 0.2 Å, these are:

| Pair | Contacts in the primitive cell | Mean length (Å) | Static variance (Å²) | Thermal σ² at 20 K (Å²) | At 300 K | Range of lengths (Å) | Range of σ² at 300 K |
| --- | --- | --- | --- | --- | --- | --- | --- |
| Fe–O | 54 | 2.045 | 0.0129 | 0.0036 | 0.0062 | 1.902 to 2.253 | 0.0031 to 0.0119 |
| Ni–O | 54 | 2.081 | 0.0091 | 0.0036 | 0.0058 | 1.973 to 2.224 | 0.0038 to 0.0091 |
| Cu–O | 18 | 1.837 | 0.0000 | 0.0022 | 0.0026 | 1.830 to 1.844 | 0.0026 to 0.0027 |

#### Pair distribution

Every pair within 13.5 Å adds a Gaussian of variance σ² at its distance. With ρᵢⱼ(r) the pairs of two elements per Å and per atom, each counted from both of its atoms, ρ the atoms per Å³ and w an element's weight, G(r) = Σ wᵢ·wⱼ·ρᵢⱼ(r)/(⟨w⟩²·r) − 4πr·ρ. Here ρ = 1/10.510. For X-rays w is taken as the atomic number, and for neutrons it is the natural element's scattering length in pymatgen's table. At 300 K, in 1/Å²:

| r (Å) | X-rays | neutrons |
| --- | --- | --- |
| 1.20 | −1.43 | −1.43 |
| 1.30 | −1.55 | −1.55 |
| 1.40 | −1.67 | −1.67 |
| 1.50 | −1.79 | −1.79 |
| 1.60 | −1.91 | −1.91 |
| 1.70 | −1.97 | −1.96 |
| 1.80 | −0.29 | −0.01 |
| 1.90 | 1.43 | 2.91 |
| 2.00 | 1.78 | 3.90 |
| 2.10 | 0.29 | 1.71 |
| 2.20 | −0.43 | 0.70 |
| 2.30 | −1.88 | −1.44 |
| 2.40 | −2.67 | −2.59 |
| 2.50 | −2.70 | −2.75 |
| 2.60 | −2.63 | −2.68 |
| 2.70 | −2.30 | −2.00 |
| 2.80 | −1.00 | −0.34 |
| 2.90 | 3.64 | 3.34 |
| 3.00 | 9.08 | 7.18 |
| 3.10 | 4.86 | 2.84 |
| 3.20 | 3.35 | 0.57 |
| 3.30 | 3.18 | 0.44 |
| 3.40 | 0.74 | 0.11 |
| 3.50 | 0.66 | 1.72 |
| 3.60 | 0.59 | 2.31 |
| 3.70 | −1.44 | −0.12 |
| 3.80 | −3.05 | −2.56 |
| 3.90 | −2.86 | −2.70 |
| 4.00 | −2.68 | −2.37 |
| 4.10 | −3.35 | −2.83 |
| 4.20 | −2.93 | −2.93 |
| 4.30 | −0.86 | −1.89 |
| 4.40 | 0.71 | −0.79 |
| 4.50 | 0.48 | 0.02 |
| 4.60 | 0.66 | 2.67 |
| 4.70 | 0.48 | 3.94 |
| 4.80 | −1.68 | 0.88 |
| 4.90 | −3.04 | −1.53 |
| 5.00 | −2.75 | −1.60 |
| 5.10 | 0.75 | 0.89 |
| 5.20 | 6.00 | 3.93 |
| 5.30 | 6.50 | 3.05 |
| 5.40 | 3.21 | 0.51 |
| 5.50 | −0.76 | −1.93 |
| 5.60 | −2.58 | −2.97 |
| 5.70 | −2.42 | −2.56 |
| 5.80 | −1.93 | −2.07 |
| 5.90 | −0.66 | −1.37 |
| 6.00 | 1.91 | 0.44 |
| 6.10 | 2.46 | 1.28 |
| 6.20 | 2.09 | 2.72 |
| 6.30 | 2.19 | 4.47 |
| 6.40 | 0.98 | 3.15 |
| 6.50 | −1.04 | 0.33 |
| 6.60 | −2.55 | −2.03 |
| 6.70 | −1.87 | −2.64 |
| 6.80 | −0.58 | −1.81 |
| 6.90 | −0.48 | −0.63 |
| 7.00 | −1.06 | −0.41 |
| 7.10 | −2.28 | −1.87 |
| 7.20 | −3.32 | −3.28 |
| 7.30 | −2.39 | −2.85 |
| 7.40 | 0.12 | −0.57 |
| 7.50 | 0.63 | 0.94 |
| 7.60 | −0.52 | 1.18 |
| 7.70 | −1.16 | 0.93 |
| 7.80 | 0.92 | 1.80 |
| 7.90 | 5.98 | 4.11 |
| 8.00 | 6.88 | 3.40 |

#### Kinetic energies and isotopes

An atom's kinetic energy K is half of its share of every mode's energy, and its mean force constant is its mass times its mean square angular frequency. K exceeds the classical 3kT/2 by an amount that, when hot, goes as the force constant over the mass, so among one element's sites the stiffest draws the heavy isotopes most. Modes too soft to count elsewhere are given their classical energy here. For a nominal isotope one unit heavier than the element's mean mass m, whether or not it has one, ln β = (K/kT − 3/2)/(m + 1), to first order in the mass. For the first site below at 300 K that is (49.317/25.852 − 1.5)/(16.00 + 1) = 23.98×10⁻³. Between two phases at equilibrium the difference of their 1000 ln β is the vibrational part of the fractionation, per thousand. In the heaviest elements the nucleus's size matters more.

| Element | Atoms | Nearest neighbour (Å) | K at 20 K (meV) | K at 300 K | K at 600 K | Force constant (N/m) | 1000 ln β at 300 K | At 600 K |
| --- | --- | --- | --- | --- | --- | --- | --- | --- |
| O | 1 | 2.113 | 35.179 | 49.317 | 83.087 | 143 | 23.98 | 6.29 |
| O | 1 | 1.830 | 47.077 | 57.314 | 87.632 | 264 | 42.18 | 11.46 |
| O | 1 | 1.839 | 45.525 | 56.183 | 86.980 | 246 | 39.60 | 10.72 |
| O | 1 | 2.087 | 35.404 | 49.520 | 83.204 | 146 | 24.44 | 6.43 |
| O | 1 | 1.842 | 46.902 | 57.127 | 87.514 | 260 | 41.75 | 11.33 |
| O | 1 | 1.834 | 45.544 | 56.220 | 87.012 | 247 | 39.69 | 10.76 |
| O | 1 | 2.092 | 35.354 | 49.494 | 83.190 | 146 | 24.38 | 6.41 |
| O | 1 | 1.838 | 45.662 | 56.288 | 87.047 | 248 | 39.84 | 10.80 |
| O | 1 | 1.841 | 46.845 | 57.090 | 87.493 | 260 | 41.67 | 11.31 |
| O | 1 | 2.113 | 35.168 | 49.311 | 83.083 | 143 | 23.97 | 6.29 |
| O | 1 | 1.833 | 46.863 | 57.158 | 87.540 | 261 | 41.82 | 11.36 |
| O | 1 | 1.836 | 45.736 | 56.338 | 87.072 | 249 | 39.96 | 10.83 |
| O | 1 | 2.093 | 35.481 | 49.543 | 83.216 | 146 | 24.50 | 6.44 |
| O | 1 | 1.833 | 47.077 | 57.311 | 87.631 | 264 | 42.17 | 11.46 |
| O | 1 | 1.840 | 45.563 | 56.192 | 86.986 | 246 | 39.63 | 10.73 |
| O | 1 | 2.096 | 35.478 | 49.542 | 83.216 | 146 | 24.49 | 6.44 |
| O | 1 | 1.844 | 45.673 | 56.255 | 87.019 | 247 | 39.77 | 10.77 |
| O | 1 | 1.832 | 47.018 | 57.270 | 87.609 | 263 | 42.08 | 11.44 |
| O | 1 | 2.115 | 35.181 | 49.318 | 83.087 | 143 | 23.98 | 6.29 |
| O | 1 | 1.833 | 46.868 | 57.164 | 87.543 | 261 | 41.84 | 11.36 |
| O | 1 | 1.839 | 45.526 | 56.185 | 86.981 | 246 | 39.61 | 10.72 |
| O | 1 | 2.087 | 35.405 | 49.520 | 83.204 | 146 | 24.44 | 6.43 |
| O | 1 | 1.833 | 47.085 | 57.315 | 87.633 | 264 | 42.18 | 11.47 |
| O | 1 | 1.840 | 45.557 | 56.188 | 86.984 | 246 | 39.62 | 10.73 |
| O | 1 | 2.091 | 35.364 | 49.501 | 83.194 | 146 | 24.40 | 6.41 |
| O | 1 | 1.843 | 45.678 | 56.260 | 87.022 | 247 | 39.78 | 10.77 |
| O | 1 | 1.832 | 47.027 | 57.277 | 87.612 | 263 | 42.09 | 11.44 |
| Fe | 1 | 1.902 | 22.120 | 44.067 | 80.334 | 250 | 3.60 | 0.95 |
| Fe | 1 | 1.953 | 22.196 | 43.753 | 80.139 | 232 | 3.39 | 0.88 |
| Fe | 1 | 1.904 | 22.146 | 44.057 | 80.327 | 250 | 3.59 | 0.94 |
| Fe | 1 | 1.955 | 22.177 | 43.788 | 80.157 | 233 | 3.41 | 0.89 |
| Fe | 1 | 1.908 | 21.932 | 43.997 | 80.293 | 247 | 3.55 | 0.93 |
| Fe | 1 | 1.958 | 22.167 | 43.719 | 80.119 | 230 | 3.36 | 0.87 |
| Fe | 1 | 1.957 | 21.780 | 43.601 | 80.057 | 224 | 3.28 | 0.85 |
| Fe | 1 | 1.958 | 22.170 | 43.720 | 80.120 | 230 | 3.36 | 0.87 |
| Fe | 1 | 1.953 | 22.192 | 43.752 | 80.138 | 232 | 3.38 | 0.88 |
| Ni | 1 | 2.008 | 20.864 | 43.040 | 79.750 | 206 | 2.76 | 0.71 |
| Ni | 1 | 1.975 | 20.614 | 43.080 | 79.780 | 209 | 2.79 | 0.72 |
| Ni | 1 | 2.011 | 21.046 | 43.065 | 79.763 | 207 | 2.78 | 0.71 |
| Ni | 1 | 1.973 | 21.035 | 43.190 | 79.837 | 215 | 2.86 | 0.74 |
| Ni | 1 | 2.011 | 21.047 | 43.069 | 79.765 | 208 | 2.78 | 0.72 |
| Ni | 1 | 1.975 | 21.053 | 43.191 | 79.837 | 215 | 2.86 | 0.74 |
| Ni | 1 | 1.976 | 20.987 | 43.211 | 79.848 | 216 | 2.87 | 0.74 |
| Ni | 1 | 1.975 | 21.038 | 43.191 | 79.837 | 215 | 2.86 | 0.74 |
| Ni | 1 | 1.976 | 21.054 | 43.191 | 79.837 | 215 | 2.86 | 0.74 |
| Cu | 1 | 1.830 | 15.476 | 42.050 | 79.299 | 180 | 1.96 | 0.52 |
| Cu | 1 | 1.839 | 15.306 | 41.955 | 79.245 | 174 | 1.90 | 0.51 |
| Cu | 1 | 1.841 | 15.317 | 41.956 | 79.245 | 174 | 1.90 | 0.51 |
| Cu | 1 | 1.833 | 15.363 | 41.989 | 79.264 | 176 | 1.92 | 0.51 |
| Cu | 1 | 1.834 | 15.412 | 42.017 | 79.281 | 178 | 1.94 | 0.52 |
| Cu | 1 | 1.832 | 15.494 | 42.075 | 79.314 | 182 | 1.98 | 0.53 |
| Cu | 1 | 1.833 | 15.366 | 41.991 | 79.265 | 176 | 1.93 | 0.51 |
| Cu | 1 | 1.839 | 15.310 | 41.957 | 79.246 | 174 | 1.91 | 0.51 |
| Cu | 1 | 1.832 | 15.508 | 42.076 | 79.314 | 182 | 1.98 | 0.53 |

### Limits

The motion is harmonic, so the peaks are symmetric. These values have no error bar of their own. The potential has no spins, so magnetic order, its heat capacity and its coupling to the lattice are left out. No separate long-range electric term is added to the phonons, so the splitting of longitudinal from transverse optical modes is missing at Γ and rough near it.

## Optical properties of FeCuNiO3 in polymorph F3

Values are weighted means over 2 orderings of this polymorph, ordering F3-1 (P1) (50%) and ordering F3-126 (P1) (39%), which together stand for 89% of its weight at 300 K. Each one's share includes the orderings that it stands for, which have no DFT of their own. Their spin orders differ, so the means and the spread mix the effect of that with the effect of the atoms' order.

### Ordering F3-1 (P1)

#### Set-up

The cell has 54 atoms, and these vectors in Å, which fix the axes x, y and z and all fractional coordinates: a₁ = (-2.5853, -4.4794, 0.0010); a₂ = (-5.1717, 0.0007, 0.0029); a₃ = (-1.7306, 0.0023, -24.4439). The ground state is that of r²SCAN+rVV10 in VASP, at 600 eV on a 4×4×1 mesh, with 567 valence electrons. A Hubbard U − J of 2.8 eV on the d shell of Fe and 2.4 eV on the d shell of Ni is added, as calculated in VASP for this composition, chosen within the range tried to match HSE06's moment, and the structure is kept as it was relaxed, without a U and with the relaxation's own spins. The spins are in the lowest collinear order that was found for a cell of 54 atoms, with opposed sublattices.

```
       N       E                     dE             d eps       ncg     rms          rms(c)
DAV:   1     0.226262050906E+05    0.22626E+05   -0.19804E+05 16770   0.532E+03
DAV:   2     0.865382188411E+04   -0.13972E+05   -0.12625E+05 16072   0.205E+03
DAV:   3     0.217030615516E+04   -0.64835E+04   -0.61659E+04 20064   0.127E+03
DAV:   4     0.185920410599E+03   -0.19844E+04   -0.18492E+04 25352   0.975E+02
DAV:   5    -0.403892466786E+03   -0.58981E+03   -0.51393E+03 26056   0.675E+02
DAV:   6    -0.650228272508E+03   -0.24634E+03   -0.21803E+03 26694   0.454E+02    0.832E+01
DAV:   7    -0.505368400824E+03    0.14486E+03   -0.11697E+03 26608   0.433E+02    0.479E+01
DAV:   8    -0.527471393189E+03   -0.22103E+02   -0.42629E+02 26400   0.257E+02    0.293E+01
DAV:   9    -0.533909985841E+03   -0.64386E+01   -0.17997E+02 26576   0.181E+02    0.232E+01
DAV:  10    -0.542005972805E+03   -0.80960E+01   -0.86378E+01 26120   0.103E+02    0.200E+01
DAV:  11    -0.545021982315E+03   -0.30160E+01   -0.27947E+01 26720   0.532E+01    0.191E+01
DAV:  12    -0.546017315264E+03   -0.99533E+00   -0.11417E+01 25720   0.419E+01    0.140E+01
DAV:  13    -0.546785356486E+03   -0.76804E+00   -0.56597E+00 24880   0.304E+01    0.505E+00
DAV:  14    -0.547093307399E+03   -0.30795E+00   -0.28025E+00 26720   0.182E+01    0.292E+00
DAV:  15    -0.547218776293E+03   -0.12547E+00   -0.11286E+00 26424   0.889E+00    0.243E+00
DAV:  16    -0.547264340270E+03   -0.45564E-01   -0.51283E-01 26680   0.696E+00    0.118E+00
DAV:  17    -0.547282120564E+03   -0.17780E-01   -0.22105E-01 26432   0.502E+00    0.105E+00
DAV:  18    -0.547291561409E+03   -0.94408E-02   -0.10425E-01 26200   0.268E+00    0.393E-01
DAV:  19    -0.547295747035E+03   -0.41856E-02   -0.47927E-02 26576   0.174E+00    0.269E-01
DAV:  20    -0.547297877104E+03   -0.21301E-02   -0.22020E-02 26600   0.112E+00    0.167E-01
DAV:  21    -0.547298885071E+03   -0.10080E-02   -0.10534E-02 26128   0.714E-01    0.113E-01
DAV:  22    -0.547299292571E+03   -0.40750E-03   -0.50435E-03 22992   0.550E-01    0.779E-02
DAV:  23    -0.547299589083E+03   -0.29651E-03   -0.24722E-03 22712   0.345E-01    0.584E-02
DAV:  24    -0.547299674311E+03   -0.85228E-04   -0.12126E-03 18952   0.264E-01    0.330E-02
DAV:  25    -0.547299728926E+03   -0.54615E-04   -0.58708E-04 16600   0.190E-01    0.231E-02
DAV:  26    -0.547299770982E+03   -0.42056E-04   -0.30185E-04 15592   0.138E-01    0.186E-02
DAV:  27    -0.547299773787E+03   -0.28051E-05   -0.14545E-04 13016   0.101E-01
   1 F= -.54729977E+03 E0= -.54729977E+03  d E =-.203188E-64  mag=    -1.0001
```

Its density was then held while many empty bands were found on other meshes. ε₂ is the sum of the squared dipoles of all the vertical transitions at each energy, broadened by Gaussians of 0.1 eV, since tetrahedra need too much memory in so large a cell. This treats electrons and holes as independent, so it has no excitons, no local fields and no transitions that need a phonon. These are the optical run's main settings.

```
ENCUT = 600
NBANDS = 451
ISMEAR = 0
SIGMA = 0.1
ISPIN = 2
LDAU = True
LDAUL = -1 2 2 -1
LDAUU = 0.0 2.8 2.4 0.0
METAGGA = R2SCAN
LUSE_VDW = True
BPARAM = 11.95
CPARAM = 0.0093
ICHARG = 11
LOPTICS = True
OMEGAMAX = 120
NEDOS = 12001
CSHIFT = 1e-06
```

#### Convergence

On the 2×2×1 mesh VASP's real part begins with the static tensor:

```
  frequency dependent      REAL DIELECTRIC FUNCTION (independent particle, no local field effects) density-density
     E(ev)        X           Y           Z
    0.000000    7.865645    7.863156    6.640284
```

On the 3×3×1 mesh VASP's real part begins with the static tensor:

```
  frequency dependent      REAL DIELECTRIC FUNCTION (independent particle, no local field effects) density-density
     E(ev)        X           Y           Z
    0.000000    7.228954    7.213749    6.502910
```

| Mesh | Distinct points | Bands | Complete to (eV) | Least direct gap (eV) | ε₁(0) along x | Along y | Along z | Mean |
| --- | --- | --- | --- | --- | --- | --- | --- | --- |
| 2×2×1 | 4 | 464 | 22.55 | 0.987 | 7.859 | 7.859 | 6.636 | 7.451 |
| 3×3×1 | 5 | 464 | 22.39 | 1.031 | 7.224 | 7.209 | 6.499 | 6.977 |

A run is complete up to its top band's lowest level, measured from the valence top. VASP rounds the number of bands up to suit its processors, so two meshes can have unlike numbers. The finer mesh is the one used from here on. As a check, the static limit was also summed directly from the dipoles at the mesh's points, as ε = 1 + (8π e²/V) Σ w r²/ΔE, where r² is the squared dipole as a mean over x, y and z, with e² = 14.400 eV Å, V = 566.34 Å³ and w each point's weight with its spins. That gives 6.978, against 6.982 from VASP. Up to 20 eV, where both runs are complete, this sum is 7.292 on the coarser mesh and 6.821 on the finer. The table shows how this sum and the oscillator strengths build up with the transitions' energy.

| Up to (eV) | ε₁(0) so far | Electrons' worth of strength |
| --- | --- | --- |
| 2 | 1.964 | 0.81 |
| 3 | 2.569 | 2.34 |
| 4 | 3.729 | 8.54 |
| 5 | 4.481 | 14.89 |
| 6 | 5.056 | 21.98 |
| 7 | 5.396 | 27.82 |
| 8 | 5.627 | 33.10 |
| 9 | 5.786 | 37.80 |
| 10 | 5.915 | 42.59 |
| 12 | 6.144 | 53.93 |
| 14 | 6.340 | 67.64 |
| 16 | 6.537 | 85.81 |
| 18 | 6.710 | 106.31 |
| 20 | 6.821 | 122.64 |
| 22 | 6.885 | 134.19 |
| 24 | 6.924 | 142.72 |
| 26 | 6.944 | 147.60 |
| 28 | 6.953 | 150.34 |
| 30 | 6.956 | 151.48 |
| all | 6.978 | 180.61 |

A complete set of bands would give about the cell's 567 electrons, so 386 are missing, all in transitions above 22.39 eV. One electron's strength at the energy ΔE adds (4π e² ħ²/mV)/ΔE² = 2.43 eV²/ΔE² to the static permittivity. So the permittivity here is too low, by at most 386 × 2.43/22.39² = 1.88, and by less as far as those transitions lie higher.

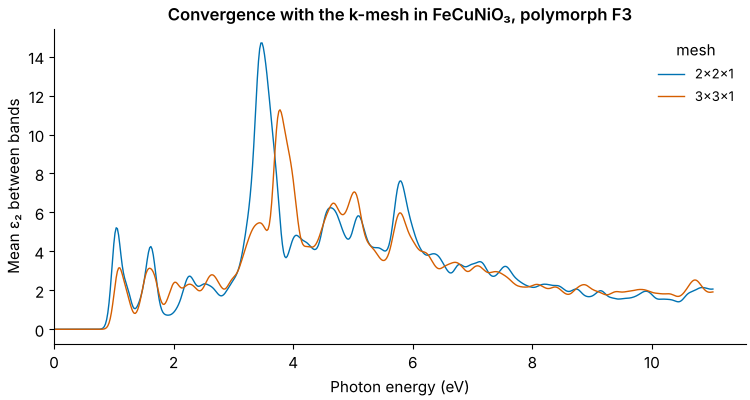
Ordering F3-1 (P1). The mean ε₂ of transitions between bands on each k-mesh, as calculated, with no shift and no further smoothing.

#### The gap

The band edges were sought on the finer mesh and in a further run at the held density, at Γ and at the points where the band edges lay without a U. These are VASP's levels in eV round the gap, where the edges and the least direct gap lie.

```
 spin component 2
 k-point     2 :       0.0000    0.0000    0.0000
  band No.  band energies     occupation
    283       5.8369      1.00000
    284       5.8564      1.00000
    285       6.9529      0.00000
    286       6.9564      0.00000
 spin component 1
 k-point     5 :      -0.3333    0.3333    0.0000
  band No.  band energies     occupation
    282       5.0938      1.00000
    283       5.1043      1.00000
    284       6.7997      0.00000
    285       6.8738      0.00000
 spin component 1
 k-point     1 :       0.3333    0.0000    0.0000
  band No.  band energies     occupation
    282       5.7651      1.00000
    283       5.8006      1.00000
    284       6.8320      0.00000
    285       6.9831      0.00000
```

So r²SCAN+rVV10+U has the valence top at Γ, spin 2 and the conduction bottom at (-0.333, 0.333, 0), spin 1, and its gap is 6.7997 − 5.8564 = 0.943 eV. The least direct gap is 1.031 eV, at (0.333, 0, 0), spin 1.

A semilocal functional tends to make gaps too narrow, so the levels were calculated again in the hybrid HSE06, with no U. A gap needs fewer k-points than a spectrum does. It was run at 500 eV on a 2×2×1 mesh, with the points where the band edges lay without a U added at no weight where the mesh lacks them. r²SCAN+U was run first with the same settings and no rVV10, to give the starting orbitals and a gap to compare with.

```
 spin component 1
 k-point     1 :       0.0000    0.0000    0.0000
  band No.  band energies     occupation
    282       5.8403      1.00000
    283       5.8436      1.00000
    284       7.0362      0.00000
    285       7.0661      0.00000
 k-point     2 :       0.5000    0.0000    0.0000
  band No.  band energies     occupation
    282       5.7829      1.00000
    283       5.8218      1.00000
    284       6.8270      0.00000
    285       7.0069      0.00000
 k-point     3 :       0.0000    0.5000    0.0000
  band No.  band energies     occupation
    282       5.7923      1.00000
    283       5.8171      1.00000
    284       6.8295      0.00000
    285       7.0035      0.00000
 k-point     4 :       0.5000    0.5000    0.0000
  band No.  band energies     occupation
    282       5.7903      1.00000
    283       5.8166      1.00000
    284       6.8308      0.00000
    285       7.0038      0.00000
 k-point     5 :      -0.2000    0.4000    0.0000
  band No.  band energies     occupation
    282       5.3655      1.00000
    283       5.3900      1.00000
    284       6.8482      0.00000
    285       6.9304      0.00000
 spin component 2
 k-point     1 :       0.0000    0.0000    0.0000
  band No.  band energies     occupation
    283       5.8721      1.00000
    284       5.8922      1.00000
    285       6.9841      0.00000
    286       6.9876      0.00000
 k-point     2 :       0.5000    0.0000    0.0000
  band No.  band energies     occupation
    283       5.7793      1.00000
    284       5.8050      1.00000
    285       6.8226      0.00000
    286       6.8384      0.00000
 k-point     3 :       0.0000    0.5000    0.0000
  band No.  band energies     occupation
    283       5.7832      1.00000
    284       5.8141      1.00000
    285       6.8212      0.00000
    286       6.8445      0.00000
 k-point     4 :       0.5000    0.5000    0.0000
  band No.  band energies     occupation
    283       5.7777      1.00000
    284       5.8145      1.00000
    285       6.8406      0.00000
    286       6.8415      0.00000
 k-point     5 :      -0.2000    0.4000    0.0000
  band No.  band energies     occupation
    283       5.3657      1.00000
    284       5.4125      1.00000
    285       6.8473      0.00000
    286       6.8653      0.00000
```

Its gap is 6.8212 − 5.8922 = 0.929 eV, and its least direct gap among these few points 1.005 eV. The hybrid then took these settings and cycles.

```
ENCUT = 500
NBANDS = 336
ISPIN = 2
GGA = PE
LHFCALC = True
HFSCREEN = 0.20787
PRECFOCK = Fast
```

```
       N       E                     dE             d eps       ncg     rms          rms(c)
DAV:   1    -0.450832103620E+03   -0.45083E+03   -0.51576E+00 11760   0.416E+01    0.372E+00
DAV:   2    -0.450963677734E+03   -0.13157E+00   -0.40992E+00 13136   0.225E+01    0.526E+00
DAV:   3    -0.451007635253E+03   -0.43958E-01   -0.52513E-01 13440   0.772E+00    0.457E+00
DAV:   4    -0.451008507121E+03   -0.87187E-03   -0.17949E-01 11584   0.318E+00    0.264E+00
DAV:   5    -0.451004427643E+03    0.40795E-02   -0.34064E-02 10656   0.159E+00    0.201E+00
DAV:   6    -0.451003073642E+03    0.13540E-02   -0.15950E-02 10576   0.109E+00    0.141E+00
DAV:   7    -0.451001823197E+03    0.12504E-02   -0.22576E-03  5232   0.726E-01    0.104E+00
DAV:   8    -0.451000938686E+03    0.88451E-03   -0.10664E-03  4576   0.475E-01    0.777E-01
DAV:   9    -0.451000508418E+03    0.43027E-03   -0.15812E-03  4320   0.457E-01
   1 F= -.45100051E+03 E0= -.45100051E+03  d E =-.799845E-57  mag=    -1.0000
```

These are its levels at every point that was run.

```
 spin component 1
 k-point     1 :       0.0000    0.0000    0.0000
  band No.  band energies     occupation
    282       5.1415      1.00000
    283       5.1451      1.00000
    284       7.0525      0.00000
    285       7.1135      0.00000
 k-point     2 :       0.5000    0.0000    0.0000
  band No.  band energies     occupation
    282       4.9917      1.00000
    283       5.0426      1.00000
    284       6.8277      0.00000
    285       7.0435      0.00000
 k-point     3 :       0.0000    0.5000    0.0000
  band No.  band energies     occupation
    282       5.0002      1.00000
    283       5.0399      1.00000
    284       6.8301      0.00000
    285       7.0409      0.00000
 k-point     4 :       0.5000    0.5000    0.0000
  band No.  band energies     occupation
    282       4.9990      1.00000
    283       5.0378      1.00000
    284       6.8315      0.00000
    285       7.0406      0.00000
 k-point     5 :      -0.2000    0.4000    0.0000
  band No.  band energies     occupation
    282       4.5527      1.00000
    283       4.6206      1.00000
    284       6.8572      0.00000
    285       6.9565      0.00000
 spin component 2
 k-point     1 :       0.0000    0.0000    0.0000
  band No.  band energies     occupation
    283       5.1789      1.00000
    284       5.1984      1.00000
    285       7.0110      0.00000
    286       7.0155      0.00000
 k-point     2 :       0.5000    0.0000    0.0000
  band No.  band energies     occupation
    283       5.0032      1.00000
    284       5.0478      1.00000
    285       6.8208      0.00000
    286       6.8419      0.00000
 k-point     3 :       0.0000    0.5000    0.0000
  band No.  band energies     occupation
    283       5.0066      1.00000
    284       5.0563      1.00000
    285       6.8244      0.00000
    286       6.8464      0.00000
 k-point     4 :       0.5000    0.5000    0.0000
  band No.  band energies     occupation
    283       5.0002      1.00000
    284       5.0554      1.00000
    285       6.8419      0.00000
    286       6.8459      0.00000
 k-point     5 :      -0.2000    0.4000    0.0000
  band No.  band energies     occupation
    283       4.5665      1.00000
    284       4.6271      1.00000
    285       6.8535      0.00000
    286       6.8707      0.00000
```

The valence top lies at Γ in spin 2 and the conduction bottom at (0.5, 0, 0) in spin 2, so the gap is 6.8208 − 5.1984 = 1.622 eV. Among these points the least direct gap is 1.768 eV, at (0, 0.5, 0). At the same settings the hybrid thus changes the gap by +0.693 eV. Those settings, with no rVV10, a lower cutoff and fewer points, take the gap from r²SCAN+rVV10+U's 0.943 to 0.929 eV, which no error bar here covers. Against the gap of the spectrum's own bands, HSE06's lies 1.6224 − 0.9433 = 0.6791 eV higher. Moving all their empty levels up by that puts their least direct gap at 1.031 + 0.679 = 1.71 eV.

These are the gaps within each spin, from the levels of those two runs.

| Spin | r²SCAN+U (eV) | HSE06 (eV) | Change |
| --- | --- | --- | --- |
| 1 | 0.984 | 1.682 | +0.698 |
| 2 | 0.929 | 1.622 | +0.693 |

For an error bar both were run again on a 1×1×1 mesh. First r²SCAN+U, then HSE06:

```
 spin component 2
 k-point     1 :       0.0000    0.0000    0.0000
  band No.  band energies     occupation
    283       5.8734      1.00000
    284       5.8913      1.00000
    285       7.1301      0.00000
    286       7.1340      0.00000
 spin component 2
 k-point     2 :      -0.2000    0.4000    0.0000
  band No.  band energies     occupation
    283       5.3515      1.00000
    284       5.4198      1.00000
    285       6.9691      0.00000
    286       6.9836      0.00000
```

```
 spin component 2
 k-point     1 :       0.0000    0.0000    0.0000
  band No.  band energies     occupation
    283       4.9377      1.00000
    284       4.9545      1.00000
    285       7.1950      0.00000
    286       7.1991      0.00000
 spin component 2
 k-point     2 :      -0.2000    0.4000    0.0000
  band No.  band energies     occupation
    283       4.6948      1.00000
    284       4.7351      1.00000
    285       6.9638      0.00000
    286       6.9791      0.00000
```

Here the gaps are 6.9691 − 5.8913 = 1.078 eV and 6.9638 − 4.9545 = 2.009 eV, so the hybrid's change is +0.931 eV. HSE06's gaps on the two meshes differ by |1.6224 − 2.0093| = 0.3869 eV.

Spin–orbit coupling was left out, since without a U no p, d or f shell of arsenic or a heavier element makes up 5% of either band edge.

#### Which transitions are allowed

A transition's oscillator strength along an axis is f = ΔE |r|² / (ħ²/2m), with r the dipole between its two states, read from VASP's file WAVEDER. It is added up over degenerate levels, for one spin. ħ²/2m is 3.810 eV Å². Here and below, physical constants are CODATA's. V1 is the highest filled band and C1 the lowest empty one. Here a transition counts as allowed if f reaches 0.05 along some axis, as forbidden if it stays under 0.001, and as weak in between. These are the lowest at the points of the further run, among those from at most the 11 highest filled bands to at most the 7 lowest empty ones, with r²SCAN+rVV10+U's own energies.

At (0.333, 0, 0):

| ΔE (eV) | Spin | From | To | r² along x, y, z (Å²) | f along x | f along y | f along z | Kind |
| --- | --- | --- | --- | --- | --- | --- | --- | --- |
| 1.031 | 1 | V1 (Cu d 77% and O p 11%) | C1 (Fe d 85%) | 0.0264, 0.0108, 0.0794 | 0.0072 | 0.0029 | 0.0215 | weak |
| 1.051 | 2 | V1 (Cu d 75%) | C1 (Fe d 87%) | 0.1027, 0.0052, 0.0540 | 0.0283 | 0.0014 | 0.0149 | weak |
| 1.062 | 2 | V1 (Cu d 75%) | C2 (Fe d 87%) | 0.4830, 0.0135, 0.1936 | 0.1347 | 0.0038 | 0.0540 | allowed |
| 1.067 | 1 | V2 (Cu d 78%) | C1 (Fe d 85%) | 0.0106, 0.0007, 0.0002 | 0.0029 | 0.0002 | 0.0001 | weak |
| 1.074 | 2 | V2 (Cu d 76%) | C1 (Fe d 87%) | 0.3390, 0.0236, 0.1577 | 0.0956 | 0.0066 | 0.0444 | allowed |
| 1.085 | 2 | V2 (Cu d 76%) | C2 (Fe d 87%) | 0.1362, 0.0140, 0.0296 | 0.0388 | 0.0040 | 0.0084 | weak |
| 1.086 | 2 | V3 (Cu d 77% and O p 11%) | C1 (Fe d 87%) | 0.0837, 0.0083, 0.0152 | 0.0239 | 0.0024 | 0.0043 | weak |
| 1.092 | 1 | V3 (Cu d 75%) | C1 (Fe d 85%) | 0.4909, 0.0507, 0.1338 | 0.1407 | 0.0145 | 0.0384 | allowed |
| 1.098 | 2 | V3 (Cu d 77% and O p 11%) | C2 (Fe d 87%) | 0.0003, 0.0010, 0.0001 | 0.0001 | 0.0003 | 0.0000 | forbidden |
| 1.178 | 2 | V1 (Cu d 75%) | C3 (Fe d 88%) | 0.0043, 0.0001, 0.0017 | 0.0013 | 0.0000 | 0.0005 | weak |
| 1.183 | 1 | V1 (Cu d 77% and O p 11%) | C2 (Fe d 88%) | 0.0007, 0.0000, 0.0001 | 0.0002 | 0.0000 | 0.0000 | forbidden |
| 1.185 | 2 | V1 (Cu d 75%) | C4 (Fe d 89%) | 0.1348, 0.0011, 0.0331 | 0.0419 | 0.0003 | 0.0103 | weak |

At Γ:

| ΔE (eV) | Spin | From | To | r² along x, y, z (Å²) | f along x | f along y | f along z | Kind |
| --- | --- | --- | --- | --- | --- | --- | --- | --- |
| 1.096 | 2 | V1 (Cu d 70% and O p 14%) | C1 (Fe d 91%) | 0.0000, 0.0021, 0.0002 | 0.0000 | 0.0006 | 0.0001 | forbidden |
| 1.100 | 2 | V1 (Cu d 70% and O p 14%) | C2 (Fe d 91%) | 0.0016, 0.0042, 0.0010 | 0.0005 | 0.0012 | 0.0003 | weak |
| 1.104 | 2 | V1 (Cu d 70% and O p 14%) | C3 (Fe d 91%) | 0.0057, 0.0098, 0.0008 | 0.0016 | 0.0028 | 0.0002 | weak |
| 1.109 | 2 | V1 (Cu d 70% and O p 14%) | C4 (Fe d 91%) | 0.0158, 0.0001, 0.0397 | 0.0046 | 0.0000 | 0.0116 | weak |
| 1.116 | 2 | V2 (Cu d 71% and O p 13%) | C1 (Fe d 91%) | 0.0002, 0.0001, 0.0034 | 0.0001 | 0.0000 | 0.0010 | forbidden |
| 1.120 | 2 | V2 (Cu d 71% and O p 13%) | C2 (Fe d 91%) | 0.0003, 0.0004, 0.0095 | 0.0001 | 0.0001 | 0.0028 | weak |
| 1.123 | 2 | V2 (Cu d 71% and O p 13%) | C3 (Fe d 91%) | 0.0003, 0.0004, 0.0489 | 0.0001 | 0.0001 | 0.0144 | weak |
| 1.128 | 2 | V2 (Cu d 71% and O p 13%) | C4 (Fe d 91%) | 0.0023, 0.0020, 0.0021 | 0.0007 | 0.0006 | 0.0006 | forbidden |
| 1.155 | 2 | V3 (Cu d 74% and O p 10%) | C1 (Fe d 91%) | 0.0016, 0.0070, 0.0145 | 0.0005 | 0.0021 | 0.0044 | weak |
| 1.159 | 2 | V3 (Cu d 74% and O p 10%) | C2 (Fe d 91%) | 0.0002, 0.0139, 0.0236 | 0.0001 | 0.0042 | 0.0072 | weak |
| 1.159 | 2 | V4 (Cu d 74% and O p 10%) | C1 (Fe d 91%) | 0.0004, 0.0151, 0.0396 | 0.0001 | 0.0046 | 0.0120 | weak |
| 1.163 | 1 | V1 (Cu d 75% and O p 12%) | C1 (Fe d 94%) | 0.0001, 0.0003, 0.0000 | 0.0000 | 0.0001 | 0.0000 | forbidden |

At (-0.2, 0.4, 0):

| ΔE (eV) | Spin | From | To | r² along x, y, z (Å²) | f along x | f along y | f along z | Kind |
| --- | --- | --- | --- | --- | --- | --- | --- | --- |
| 1.432 | 2 | V1 (Cu d 72% and O p 11%) | C1 (Fe d 86%) | 0.0771, 0.2065, 0.1479 | 0.0290 | 0.0776 | 0.0556 | allowed |
| 1.449 | 1 | V1 (Cu d 73%) | C1 (Fe d 84%) | 0.0818, 0.2415, 0.1398 | 0.0311 | 0.0918 | 0.0532 | allowed |
| 1.450 | 2 | V1 (Cu d 72% and O p 11%) | C2 (Fe d 85%) | 0.0045, 0.0108, 0.0032 | 0.0017 | 0.0041 | 0.0012 | weak |
| 1.465 | 1 | V2 (Cu d 75%) | C1 (Fe d 84%) | 0.0113, 0.0361, 0.0044 | 0.0043 | 0.0139 | 0.0017 | weak |
| 1.473 | 2 | V2 (Cu d 75%) | C1 (Fe d 86%) | 0.0057, 0.0157, 0.0020 | 0.0022 | 0.0061 | 0.0008 | weak |
| 1.476 | 1 | V3 (Cu d 75%) | C1 (Fe d 84%) | 0.0009, 0.0023, 0.0237 | 0.0003 | 0.0009 | 0.0092 | weak |
| 1.492 | 2 | V2 (Cu d 75%) | C2 (Fe d 85%) | 0.0857, 0.2527, 0.1670 | 0.0335 | 0.0989 | 0.0654 | allowed |
| 1.493 | 2 | V1 (Cu d 72% and O p 11%) | C3 (Fe d 88%) | 0.0048, 0.0119, 0.0006 | 0.0019 | 0.0046 | 0.0002 | weak |
| 1.506 | 2 | V3 (Cu d 46%, O p 36% and Ni d 12%) | C1 (Fe d 86%) | 0.0073, 0.0140, 0.0067 | 0.0029 | 0.0055 | 0.0026 | weak |
| 1.507 | 2 | V1 (Cu d 72% and O p 11%) | C4 (Fe d 87%) | 0.0102, 0.0237, 0.0001 | 0.0040 | 0.0094 | 0.0000 | weak |
| 1.509 | 2 | V1 (Cu d 72% and O p 11%) | C5 (Fe d 86%) | 0.0015, 0.0096, 0.0008 | 0.0006 | 0.0038 | 0.0003 | weak |
| 1.519 | 2 | V1 (Cu d 72% and O p 11%) | C6 (Fe d 87%) | 0.0210, 0.0342, 0.0017 | 0.0084 | 0.0137 | 0.0007 | weak |

The lowest transition, at (0.333, 0, 0), goes from Cu d 77% and O p 11% to Fe d 85%. It is weak, with f = 0.021 along z. The lowest allowed one at the points listed lies 0.031 eV higher, at (0.333, 0, 0).

#### The spectrum

These are rows of VASP's imaginary part, every 0.1 eV and then every 0.5, on the 3×3×1 mesh, from just under the gap, before any shift.

```
  frequency dependent IMAGINARY DIELECTRIC FUNCTION (independent particle, no local field effects) density-density
     E(ev)      X         Y         Z
    0.800000    0.002693    0.003124    0.003121
    0.900000    0.182401    0.188961    0.173644
    1.000000    1.933123    1.832290    1.522717
    1.100000    3.679648    3.354271    2.388733
    1.200000    2.579687    2.359833    1.416418
    1.300000    1.129638    1.121890    0.920294
    1.400000    1.025571    1.181718    0.823664
    1.500000    2.622463    2.913129    1.565840
    1.600000    3.478389    3.701318    2.231888
    1.700000    2.550861    2.617576    2.520884
    1.800000    1.420115    1.426940    1.281525
    1.900000    1.932597    1.789996    1.038251
    2.000000    2.479532    2.400050    2.219940
    2.100000    2.031544    2.002182    2.557071
    2.200000    1.918551    1.864652    2.885580
    2.300000    1.929986    1.814514    3.075892
    2.400000    1.831574    1.816977    2.434577
    2.500000    1.991101    2.089092    2.392290
    2.600000    2.718685    2.756256    2.696102
    2.700000    2.848061    2.846458    2.309454
    2.800000    2.074065    2.153898    2.198595
    2.900000    2.308405    2.333821    1.987840
    3.000000    2.892203    2.751776    2.311805
    3.100000    2.977099    2.874972    3.665978
    3.200000    3.570018    3.586159    5.339123
    3.300000    4.153737    4.234553    6.577806
    3.400000    4.624171    4.686139    6.886309
    3.500000    4.921956    5.125277    5.918971
    3.600000    5.848320    5.470157    4.643370
    3.700000   12.147407   11.608956    4.061143
    3.800000   14.088886   16.023325    3.516250
    3.900000   13.322703   12.348988    3.267912
    4.000000   10.073966    9.513495    3.547933
    4.100000    5.460019    5.660997    4.073596
    4.200000    4.054502    4.116234    4.584317
    4.300000    4.138051    4.121589    4.371468
    4.400000    4.744903    4.728197    3.925030
    4.500000    6.157150    6.119920    3.807574
    4.600000    7.610017    7.574535    3.629446
    4.700000    7.891088    7.886925    3.391655
    4.800000    7.010710    7.117824    3.523509
    4.900000    7.143071    7.133872    4.270442
    5.000000    7.809771    7.744119    5.380328
    5.100000    6.780510    6.878674    5.482693
    5.200000    4.786745    4.772248    5.003145
    5.300000    4.155869    4.207918    4.449126
    5.400000    3.855317    3.872858    3.847811
    5.500000    3.513642    3.569921    3.527263
    5.600000    4.038246    4.079479    3.657927
    5.700000    5.639056    5.730065    4.430390
    5.800000    6.498840    6.455881    4.878366
    5.900000    5.501416    5.415035    4.754136
    6.000000    4.588325    4.562141    4.511308
    6.100000    3.959088    4.086304    4.239435
    6.200000    3.915958    3.953088    4.026958
    6.300000    3.500566    3.370380    4.007011
    6.400000    2.846151    2.786433    3.848357
    6.500000    2.786829    2.732471    4.015908
    6.600000    2.926766    2.864245    4.229485
    6.700000    3.012252    2.902343    4.345308
    6.800000    2.813063    2.812634    4.237865
    6.900000    2.495294    2.525351    3.919412
    7.000000    2.632811    2.649566    4.082411
    7.100000    2.651649    2.684994    4.458740
    7.200000    2.405565    2.454851    4.161652
    7.300000    2.607603    2.614227    3.521107
    7.400000    2.912429    2.938587    3.013877
    7.500000    3.068927    3.033525    2.424792
    7.600000    2.839937    2.782348    2.220876
    7.700000    2.375828    2.390976    2.211690
    7.800000    2.069653    2.056246    2.437673
    7.900000    1.912969    1.972162    2.620215
    8.000000    1.917274    1.965933    2.847445
    8.100000    1.975714    1.977634    2.924055
    8.200000    1.904518    1.933686    2.629182
    8.300000    1.916623    1.967771    2.428411
    8.400000    2.048972    2.115175    2.313747
    8.500000    1.760577    1.776603    2.313475
    8.600000    1.592563    1.546441    2.244534
    8.700000    1.811133    1.874957    2.271463
    8.800000    2.054435    2.051473    2.589803
    8.900000    2.083461    1.903266    2.792166
    9.000000    1.714603    1.756864    2.699028
    9.100000    1.511440    1.522932    2.752717
    9.200000    1.391727    1.407461    2.591140
    9.300000    1.373682    1.394613    2.666792
    9.400000    1.500179    1.466695    2.830098
    9.500000    1.507835    1.480284    2.770950
    9.600000    1.481492    1.474229    2.873734
    9.700000    1.517533    1.495367    2.964018
    9.800000    1.594195    1.653001    2.891840
    9.900000    1.626166    1.622127    2.767710
   10.000000    1.588653    1.489716    2.621338
   10.100000    1.562107    1.524890    2.436281
   10.200000    1.540445    1.583425    2.322522
   10.300000    1.558678    1.603256    2.284256
   10.400000    1.453746    1.466703    2.197703
   10.500000    1.540090    1.598632    2.180826
   10.600000    2.140686    2.213750    2.131164
   10.700000    2.846904    2.778429    1.944802
   10.800000    2.637525    2.575125    1.827980
   10.900000    2.030887    1.967760    1.922006
   11.000000    1.844408    1.758934    2.118695
   11.500000    1.820343    1.827144    2.549385
   12.000000    1.652946    1.615422    2.070347
   12.500000    1.719613    1.734717    2.042329
   13.000000    2.065131    2.134739    1.744568
   13.500000    2.114117    2.143277    2.294223
   14.000000    1.956186    1.993809    2.753207
   14.500000    1.968584    1.997462    2.422340
   15.000000    2.293258    2.359572    2.894049
   15.500000    2.916784    2.904592    2.018194
   16.000000    2.370288    2.461979    2.218304
   16.500000    2.357117    2.417416    2.296709
   17.000000    2.413245    2.390715    2.131170
   17.500000    2.493858    2.562992    2.073885
   18.000000    2.079499    2.065449    1.763533
   18.500000    1.819157    1.805581    1.977871
   19.000000    1.611746    1.642423    1.522396
   19.500000    1.469528    1.431095    1.378879
   20.000000    1.352275    1.398439    1.129099
   20.500000    1.172848    1.174302    0.951791
   21.000000    1.169780    1.147484    1.019995
   21.500000    0.931173    0.920120    0.931508
   22.000000    0.949766    0.939145    0.892607
```

Every transition under 30 eV was moved up by the 0.679 eV that brings the gap to HSE06's, with its dipole kept, and ε₁ was found again. That takes the mean static permittivity from 6.98 to 6.06, with principal values from 5.69 to 6.25.

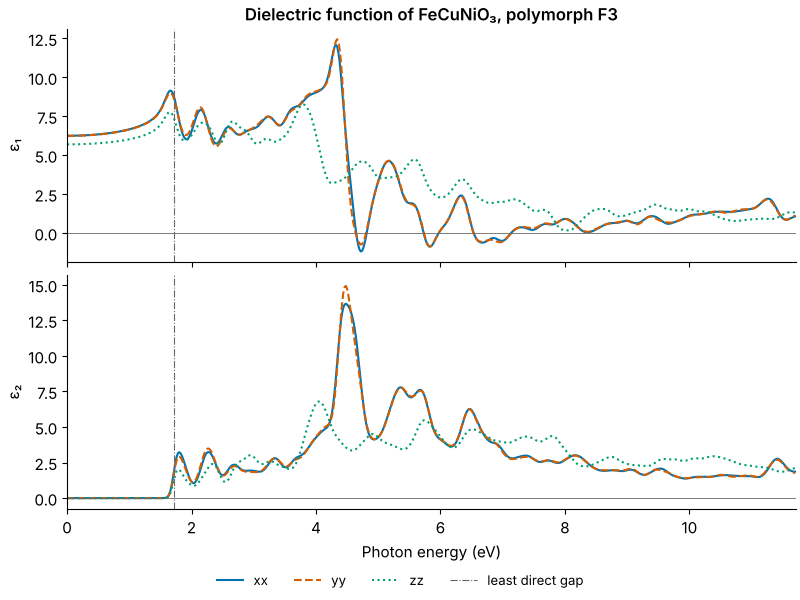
Ordering F3-1 (P1). The real (top) and imaginary (bottom) diagonal parts of the dielectric tensor from independent transitions in r²SCAN+rVV10+U, moved up by 0.68 eV to HSE06's gap, smoothed by 0.05 eV.

The table gives the tensor that results, in the axes above, each value as a mean over 0.02 eV. The complex index is n + ik = √ε, the absorption coefficient is α = 4πk/λ, and the reflectance face on is |(√ε − 1)/(√ε + 1)|². In the table n, k and α are those of the mean of the tensor's diagonal, and R is the mean over its three principal polarisations.

| Energy (eV) | ε₁ xx | ε₁ yy | ε₁ zz | ε₁ xy | ε₁ xz | ε₁ yz | ε₂ xx | ε₂ yy | ε₂ zz | ε₂ xy | ε₂ xz | ε₂ yz | n | k | α (1/µm) | R (%) |
| --- | --- | --- | --- | --- | --- | --- | --- | --- | --- | --- | --- | --- | --- | --- | --- | --- |
| 0.0 | 6.25 | 6.24 | 5.69 | 0.00 | 0.00 | 0.00 | 0.00 | 0.00 | 0.00 | 0.00 | 0.00 | 0.00 | 2.462 | 0.000 | 0.00 | 17.8 |
| 0.5 | 6.34 | 6.33 | 5.76 | 0.00 | 0.00 | 0.00 | 0.00 | 0.00 | 0.00 | 0.00 | 0.00 | 0.00 | 2.478 | 0.000 | 0.00 | 18.1 |
| 0.8 | 6.49 | 6.48 | 5.89 | 0.00 | 0.00 | 0.00 | 0.00 | 0.00 | 0.00 | 0.00 | 0.00 | 0.00 | 2.507 | 0.000 | 0.00 | 18.5 |
| 0.9 | 6.57 | 6.56 | 5.95 | 0.00 | 0.00 | 0.00 | 0.00 | 0.00 | 0.00 | 0.00 | 0.00 | 0.00 | 2.521 | 0.000 | 0.00 | 18.7 |
| 1.0 | 6.66 | 6.65 | 6.02 | 0.00 | 0.00 | 0.00 | 0.00 | 0.00 | 0.00 | 0.00 | 0.00 | 0.00 | 2.538 | 0.000 | 0.00 | 18.9 |
| 1.1 | 6.78 | 6.76 | 6.11 | 0.00 | 0.00 | 0.00 | 0.00 | 0.00 | 0.00 | 0.00 | 0.00 | 0.00 | 2.559 | 0.000 | 0.00 | 19.2 |
| 1.2 | 6.92 | 6.90 | 6.22 | 0.00 | 0.00 | 0.00 | 0.00 | 0.00 | 0.00 | 0.00 | 0.00 | 0.00 | 2.585 | 0.000 | 0.00 | 19.5 |
| 1.3 | 7.11 | 7.09 | 6.37 | 0.00 | 0.00 | 0.00 | 0.00 | 0.00 | 0.00 | 0.00 | 0.00 | 0.00 | 2.619 | 0.000 | 0.00 | 20.0 |
| 1.4 | 7.39 | 7.36 | 6.57 | 0.00 | 0.00 | -0.01 | 0.00 | 0.00 | 0.00 | 0.00 | 0.00 | 0.00 | 2.665 | 0.000 | 0.00 | 20.6 |
| 1.5 | 7.84 | 7.80 | 6.92 | 0.01 | 0.01 | -0.02 | 0.00 | 0.00 | 0.00 | 0.00 | 0.00 | 0.00 | 2.742 | 0.000 | 0.00 | 21.6 |
| 1.6 | 8.83 | 8.75 | 7.65 | 0.02 | 0.02 | -0.03 | 0.00 | 0.00 | 0.00 | 0.00 | 0.00 | 0.00 | 2.900 | 0.000 | 0.00 | 23.7 |
| 1.7 | 9.39 | 9.19 | 7.83 | -0.06 | 0.05 | 0.07 | 0.00 | 0.00 | 0.00 | 0.00 | 0.00 | 0.00 | 2.967 | 0.000 | 0.00 | 24.5 |
| 1.8 | 7.07 | 7.09 | 6.14 | -0.04 | -0.10 | 0.03 | 3.61 | 3.26 | 2.22 | -0.04 | 0.06 | 0.05 | 2.663 | 0.569 | 10.38 | 22.4 |
| 1.9 | 5.83 | 6.12 | 5.90 | 0.00 | -0.04 | 0.00 | 2.31 | 2.11 | 1.30 | -0.02 | -0.07 | 0.01 | 2.469 | 0.386 | 7.43 | 19.0 |
| 2.0 | 6.41 | 6.72 | 6.21 | 0.00 | 0.03 | -0.01 | 0.92 | 0.94 | 0.84 | -0.01 | -0.01 | 0.02 | 2.545 | 0.176 | 3.58 | 19.2 |
| 2.1 | 7.89 | 8.12 | 6.96 | -0.01 | 0.00 | -0.02 | 1.26 | 1.44 | 0.95 | -0.01 | 0.02 | -0.01 | 2.775 | 0.220 | 4.68 | 22.3 |
| 2.2 | 7.90 | 7.96 | 7.15 | 0.00 | -0.03 | 0.01 | 2.99 | 3.29 | 1.69 | -0.01 | 0.00 | -0.05 | 2.809 | 0.473 | 10.55 | 23.8 |
| 2.3 | 6.29 | 6.14 | 6.82 | 0.00 | 0.01 | 0.06 | 3.36 | 3.58 | 2.38 | -0.02 | -0.02 | 0.00 | 2.603 | 0.597 | 13.91 | 22.0 |
| 2.4 | 5.53 | 5.35 | 5.68 | 0.02 | 0.01 | 0.02 | 2.25 | 2.30 | 2.35 | -0.02 | 0.02 | 0.04 | 2.398 | 0.479 | 11.66 | 18.5 |
| 2.5 | 6.39 | 6.21 | 5.82 | 0.01 | -0.04 | -0.01 | 1.40 | 1.39 | 1.09 | 0.02 | 0.02 | 0.01 | 2.491 | 0.259 | 6.57 | 18.7 |
| 2.6 | 6.96 | 6.88 | 7.11 | -0.03 | -0.05 | -0.01 | 2.12 | 1.96 | 1.22 | 0.00 | -0.01 | 0.01 | 2.663 | 0.332 | 8.74 | 21.3 |
| 2.7 | 6.40 | 6.42 | 7.16 | 0.00 | -0.06 | 0.00 | 2.46 | 2.38 | 2.40 | -0.02 | -0.06 | -0.02 | 2.621 | 0.461 | 12.61 | 21.3 |
| 2.8 | 6.29 | 6.31 | 6.68 | 0.00 | 0.04 | 0.02 | 1.94 | 1.91 | 2.57 | 0.00 | -0.11 | 0.01 | 2.569 | 0.416 | 11.81 | 20.4 |
| 2.9 | 6.61 | 6.57 | 6.54 | 0.00 | 0.09 | 0.00 | 1.93 | 1.85 | 3.00 | -0.01 | -0.02 | 0.01 | 2.600 | 0.435 | 12.79 | 21.0 |
| 3.0 | 6.69 | 6.78 | 5.74 | -0.01 | 0.05 | 0.00 | 1.94 | 1.83 | 2.98 | -0.01 | 0.05 | 0.00 | 2.568 | 0.438 | 13.33 | 20.7 |
| 3.1 | 6.95 | 7.08 | 5.77 | 0.00 | -0.02 | 0.01 | 1.80 | 1.81 | 2.34 | -0.02 | 0.07 | -0.02 | 2.597 | 0.382 | 11.99 | 20.6 |
| 3.2 | 7.51 | 7.54 | 6.15 | 0.02 | -0.08 | 0.04 | 2.10 | 2.22 | 2.48 | -0.03 | 0.00 | 0.00 | 2.692 | 0.422 | 13.67 | 22.0 |
| 3.3 | 7.42 | 7.36 | 5.85 | 0.02 | -0.01 | 0.01 | 2.85 | 2.83 | 2.65 | 0.00 | -0.08 | 0.03 | 2.673 | 0.519 | 17.37 | 22.3 |
| 3.4 | 6.76 | 6.84 | 5.93 | -0.01 | 0.04 | 0.00 | 2.70 | 2.72 | 2.26 | -0.01 | -0.05 | 0.02 | 2.599 | 0.493 | 17.00 | 21.2 |
| 3.5 | 7.22 | 7.18 | 6.19 | 0.01 | 0.06 | 0.00 | 2.02 | 2.10 | 2.16 | -0.04 | -0.02 | 0.02 | 2.650 | 0.395 | 14.01 | 21.3 |
| 3.6 | 8.07 | 7.95 | 6.82 | 0.06 | 0.07 | -0.02 | 2.45 | 2.48 | 1.97 | -0.01 | 0.00 | 0.01 | 2.790 | 0.413 | 15.06 | 23.2 |
| 3.7 | 8.08 | 8.02 | 7.87 | 0.04 | 0.07 | -0.03 | 2.93 | 2.76 | 2.50 | 0.04 | 0.07 | -0.02 | 2.866 | 0.476 | 17.85 | 24.4 |
| 3.8 | 8.49 | 8.60 | 8.40 | -0.04 | -0.02 | 0.01 | 3.06 | 2.98 | 4.04 | 0.03 | 0.10 | -0.06 | 2.970 | 0.566 | 21.80 | 26.2 |
| 3.9 | 8.89 | 9.00 | 7.79 | 0.00 | -0.04 | 0.07 | 3.70 | 3.70 | 5.61 | -0.08 | 0.02 | -0.03 | 3.013 | 0.720 | 28.45 | 27.7 |
| 4.0 | 9.01 | 9.08 | 6.41 | 0.10 | 0.01 | 0.08 | 4.27 | 4.33 | 6.80 | 0.00 | 0.05 | 0.03 | 2.984 | 0.860 | 34.88 | 28.7 |
| 4.1 | 9.23 | 9.28 | 4.45 | 0.03 | -0.08 | 0.03 | 4.74 | 4.85 | 6.78 | 0.04 | 0.09 | 0.08 | 2.920 | 0.934 | 38.82 | 29.1 |
| 4.2 | 9.85 | 9.65 | 3.19 | 0.06 | -0.11 | -0.02 | 4.93 | 5.11 | 5.60 | 0.00 | -0.04 | 0.06 | 2.894 | 0.901 | 38.35 | 28.6 |
| 4.3 | 12.57 | 12.32 | 3.24 | 0.11 | -0.04 | -0.03 | 6.85 | 6.20 | 4.46 | 0.13 | -0.03 | 0.03 | 3.195 | 0.913 | 39.80 | 30.5 |
| 4.4 | 10.66 | 12.18 | 3.34 | -0.12 | -0.02 | -0.02 | 13.31 | 13.50 | 3.95 | 0.21 | -0.06 | 0.00 | 3.331 | 1.539 | 68.65 | 34.6 |
| 4.5 | 5.15 | 3.98 | 3.66 | -0.24 | 0.04 | -0.02 | 13.65 | 15.49 | 3.45 | 0.01 | 0.02 | 0.00 | 2.822 | 1.924 | 87.76 | 35.5 |
| 4.6 | 1.50 | 0.42 | 4.20 | -0.06 | -0.08 | -0.01 | 12.87 | 11.47 | 3.28 | -0.24 | 0.03 | -0.01 | 2.395 | 1.922 | 89.63 | 35.5 |
| 4.7 | -1.65 | -0.96 | 4.63 | 0.11 | -0.06 | 0.00 | 9.08 | 8.64 | 3.68 | 0.00 | -0.04 | -0.01 | 1.980 | 1.802 | 85.83 | 35.8 |
| 4.8 | -0.43 | -0.25 | 4.58 | -0.04 | -0.06 | 0.01 | 4.98 | 5.15 | 4.15 | 0.01 | -0.08 | 0.00 | 1.765 | 1.349 | 65.61 | 29.0 |
| 4.9 | 1.91 | 1.90 | 4.12 | -0.01 | 0.02 | 0.01 | 4.05 | 4.08 | 4.62 | -0.05 | -0.12 | 0.00 | 1.956 | 1.086 | 53.96 | 21.6 |
| 5.0 | 3.34 | 3.37 | 3.49 | 0.05 | 0.07 | 0.04 | 4.19 | 4.19 | 4.28 | -0.04 | -0.06 | 0.01 | 2.100 | 1.004 | 50.90 | 20.9 |
| 5.1 | 4.51 | 4.49 | 3.53 | 0.04 | 0.06 | 0.03 | 5.01 | 4.98 | 3.89 | 0.03 | -0.02 | 0.04 | 2.282 | 1.015 | 52.44 | 22.6 |
| 5.2 | 4.70 | 4.74 | 3.57 | 0.01 | 0.06 | 0.00 | 6.45 | 6.43 | 3.78 | 0.02 | 0.00 | 0.06 | 2.386 | 1.164 | 61.35 | 25.2 |
| 5.3 | 3.89 | 3.92 | 3.63 | 0.00 | 0.02 | -0.02 | 7.70 | 7.64 | 3.57 | 0.03 | 0.02 | 0.04 | 2.364 | 1.333 | 71.60 | 27.2 |
| 5.4 | 2.25 | 2.38 | 3.96 | -0.01 | 0.02 | -0.03 | 7.81 | 7.83 | 3.38 | 0.02 | 0.00 | 0.04 | 2.216 | 1.431 | 78.30 | 28.4 |
| 5.5 | 1.86 | 1.85 | 4.54 | -0.05 | 0.02 | -0.03 | 6.95 | 7.09 | 3.61 | 0.03 | 0.01 | 0.03 | 2.150 | 1.369 | 76.30 | 27.9 |
| 5.6 | 1.93 | 1.82 | 4.87 | -0.06 | 0.02 | -0.06 | 7.32 | 7.23 | 4.49 | -0.03 | 0.01 | 0.04 | 2.218 | 1.431 | 81.23 | 29.3 |
| 5.7 | 0.50 | 0.65 | 4.10 | -0.04 | -0.01 | -0.08 | 7.81 | 7.80 | 5.55 | -0.06 | 0.00 | -0.01 | 2.123 | 1.661 | 95.95 | 32.9 |
| 5.8 | -1.09 | -1.08 | 2.96 | 0.03 | 0.01 | -0.04 | 6.33 | 6.39 | 5.38 | -0.08 | -0.02 | -0.03 | 1.775 | 1.700 | 99.92 | 34.4 |
| 5.9 | -0.58 | -0.55 | 2.45 | 0.07 | 0.04 | -0.05 | 4.52 | 4.54 | 4.88 | -0.03 | -0.03 | -0.02 | 1.599 | 1.454 | 86.97 | 29.7 |
| 6.0 | 0.23 | 0.22 | 2.23 | 0.05 | 0.08 | -0.04 | 4.11 | 4.15 | 4.31 | 0.02 | 0.02 | -0.05 | 1.610 | 1.303 | 79.23 | 25.3 |
| 6.1 | 0.63 | 0.65 | 2.38 | 0.01 | 0.03 | -0.02 | 3.76 | 3.80 | 3.78 | 0.03 | 0.07 | -0.04 | 1.610 | 1.173 | 72.53 | 22.1 |
| 6.2 | 1.51 | 1.50 | 2.83 | -0.02 | 0.00 | -0.02 | 3.53 | 3.59 | 3.49 | 0.02 | 0.04 | -0.04 | 1.730 | 1.022 | 64.20 | 18.9 |
| 6.3 | 2.50 | 2.47 | 3.46 | -0.01 | 0.01 | -0.02 | 4.29 | 4.34 | 3.75 | -0.04 | 0.05 | -0.06 | 1.975 | 1.045 | 66.75 | 20.7 |
| 6.4 | 2.23 | 2.14 | 3.43 | 0.06 | -0.01 | 0.00 | 6.01 | 6.04 | 4.56 | -0.02 | 0.06 | -0.10 | 2.088 | 1.326 | 86.04 | 26.2 |
| 6.5 | 0.30 | 0.25 | 2.80 | 0.03 | -0.07 | 0.10 | 6.39 | 6.35 | 4.92 | 0.06 | 0.05 | -0.09 | 1.884 | 1.561 | 102.86 | 30.4 |
| 6.6 | -0.58 | -0.58 | 2.27 | -0.03 | -0.05 | 0.10 | 5.25 | 5.18 | 4.71 | 0.01 | -0.04 | 0.01 | 1.647 | 1.531 | 102.43 | 30.7 |
| 6.7 | -0.65 | -0.56 | 2.04 | 0.02 | 0.02 | 0.06 | 4.41 | 4.43 | 4.49 | 0.00 | 0.02 | 0.02 | 1.538 | 1.445 | 98.16 | 29.3 |
| 6.8 | -0.35 | -0.39 | 1.89 | -0.01 | -0.06 | 0.06 | 3.89 | 4.06 | 4.18 | 0.01 | 0.06 | 0.04 | 1.491 | 1.356 | 93.45 | 27.2 |
| 6.9 | -0.33 | -0.55 | 1.99 | 0.03 | -0.10 | 0.04 | 3.90 | 3.87 | 4.00 | -0.03 | -0.02 | 0.05 | 1.468 | 1.337 | 93.49 | 27.0 |
| 7.0 | -0.59 | -0.62 | 1.99 | 0.06 | -0.06 | 0.01 | 3.36 | 3.21 | 3.97 | 0.04 | -0.07 | 0.09 | 1.375 | 1.278 | 90.64 | 26.8 |
| 7.1 | -0.18 | -0.16 | 2.09 | 0.01 | -0.01 | -0.07 | 2.78 | 2.75 | 3.85 | 0.06 | -0.10 | 0.05 | 1.372 | 1.139 | 81.95 | 23.0 |
| 7.2 | 0.29 | 0.26 | 2.20 | -0.01 | 0.06 | -0.06 | 2.81 | 2.75 | 4.07 | 0.05 | -0.06 | -0.03 | 1.458 | 1.101 | 80.32 | 20.9 |
| 7.3 | 0.39 | 0.40 | 2.02 | -0.04 | 0.07 | 0.01 | 2.95 | 2.87 | 4.27 | 0.08 | -0.02 | -0.05 | 1.489 | 1.130 | 83.62 | 21.1 |
| 7.4 | 0.28 | 0.36 | 1.71 | -0.11 | 0.04 | 0.03 | 3.02 | 2.92 | 4.36 | 0.00 | 0.04 | -0.01 | 1.467 | 1.170 | 87.77 | 22.0 |
| 7.5 | 0.15 | 0.27 | 1.38 | -0.02 | 0.01 | 0.04 | 2.73 | 2.76 | 4.17 | -0.09 | 0.03 | -0.01 | 1.392 | 1.156 | 87.91 | 21.8 |
| 7.6 | 0.46 | 0.49 | 1.44 | 0.05 | -0.04 | 0.05 | 2.48 | 2.51 | 3.91 | -0.02 | 0.04 | 0.05 | 1.391 | 1.067 | 82.16 | 19.2 |
| 7.7 | 0.63 | 0.66 | 1.52 | 0.02 | -0.03 | 0.00 | 2.67 | 2.69 | 4.16 | 0.04 | -0.04 | 0.05 | 1.457 | 1.089 | 85.02 | 19.5 |
| 7.8 | 0.49 | 0.53 | 1.01 | -0.02 | 0.01 | -0.02 | 2.59 | 2.62 | 4.46 | 0.04 | -0.01 | 0.05 | 1.409 | 1.145 | 90.49 | 20.7 |
| 7.9 | 0.74 | 0.73 | 0.29 | -0.05 | -0.01 | -0.04 | 2.41 | 2.46 | 4.03 | 0.02 | -0.01 | 0.02 | 1.344 | 1.104 | 88.43 | 19.5 |
| 8.0 | 0.95 | 0.94 | 0.17 | -0.05 | 0.00 | -0.02 | 2.67 | 2.70 | 3.41 | -0.01 | -0.03 | 0.02 | 1.360 | 1.077 | 87.30 | 19.2 |
| 8.1 | 0.80 | 0.76 | 0.15 | -0.03 | 0.02 | -0.05 | 2.97 | 2.98 | 2.88 | -0.03 | -0.03 | 0.02 | 1.337 | 1.102 | 90.45 | 20.1 |
| 8.2 | 0.41 | 0.39 | 0.50 | -0.01 | 0.05 | -0.05 | 3.04 | 3.00 | 2.34 | -0.02 | -0.02 | -0.02 | 1.276 | 1.094 | 90.90 | 19.9 |
| 8.3 | 0.05 | 0.10 | 0.96 | -0.01 | 0.04 | -0.03 | 2.74 | 2.70 | 2.22 | -0.03 | 0.02 | -0.04 | 1.215 | 1.052 | 88.50 | 19.4 |
| 8.4 | 0.04 | 0.06 | 1.32 | 0.01 | 0.01 | 0.00 | 2.30 | 2.32 | 2.24 | -0.02 | 0.03 | -0.04 | 1.185 | 0.965 | 82.15 | 18.0 |
| 8.5 | 0.21 | 0.27 | 1.53 | 0.00 | -0.01 | 0.01 | 2.03 | 2.03 | 2.48 | -0.01 | 0.03 | -0.02 | 1.215 | 0.897 | 77.25 | 16.2 |
| 8.6 | 0.45 | 0.48 | 1.56 | 0.00 | -0.02 | 0.01 | 1.90 | 1.96 | 2.65 | -0.03 | 0.01 | -0.02 | 1.256 | 0.864 | 75.35 | 14.7 |
| 8.7 | 0.63 | 0.61 | 1.48 | 0.02 | 0.00 | 0.02 | 1.94 | 1.96 | 2.90 | 0.00 | 0.00 | -0.01 | 1.294 | 0.876 | 77.22 | 14.5 |
| 8.8 | 0.64 | 0.65 | 1.13 | -0.01 | -0.01 | 0.01 | 1.98 | 1.97 | 2.88 | -0.01 | 0.01 | 0.00 | 1.269 | 0.897 | 80.00 | 14.8 |
| 8.9 | 0.69 | 0.72 | 1.05 | 0.02 | -0.01 | 0.02 | 1.88 | 1.92 | 2.57 | -0.02 | -0.01 | 0.00 | 1.243 | 0.853 | 76.94 | 13.7 |
| 9.0 | 0.84 | 0.84 | 1.16 | 0.02 | 0.01 | 0.02 | 1.96 | 2.01 | 2.40 | 0.01 | -0.01 | 0.01 | 1.278 | 0.831 | 75.84 | 13.1 |
| 9.1 | 0.63 | 0.60 | 1.30 | -0.01 | 0.02 | 0.01 | 2.02 | 2.09 | 2.31 | 0.00 | 0.01 | 0.03 | 1.253 | 0.853 | 78.70 | 14.0 |
| 9.2 | 0.63 | 0.54 | 1.40 | 0.00 | -0.01 | -0.02 | 1.70 | 1.69 | 2.31 | -0.02 | 0.02 | 0.01 | 1.213 | 0.783 | 73.00 | 12.4 |
| 9.3 | 0.96 | 0.97 | 1.52 | 0.02 | 0.01 | 0.00 | 1.61 | 1.57 | 2.23 | -0.02 | 0.01 | -0.02 | 1.283 | 0.703 | 66.27 | 10.2 |
| 9.4 | 1.13 | 1.10 | 1.79 | 0.03 | -0.02 | 0.02 | 1.87 | 1.95 | 2.31 | 0.00 | 0.04 | 0.01 | 1.375 | 0.744 | 70.88 | 11.4 |
| 9.5 | 0.98 | 0.81 | 1.85 | 0.02 | -0.04 | -0.01 | 2.09 | 2.02 | 2.67 | 0.01 | 0.01 | 0.02 | 1.375 | 0.822 | 79.20 | 13.3 |
| 9.6 | 0.62 | 0.72 | 1.56 | 0.02 | -0.03 | -0.02 | 2.03 | 1.88 | 2.77 | 0.01 | -0.03 | -0.01 | 1.303 | 0.856 | 83.28 | 14.1 |
| 9.7 | 0.59 | 0.64 | 1.54 | 0.02 | 0.00 | 0.02 | 1.64 | 1.72 | 2.71 | 0.02 | -0.03 | -0.02 | 1.254 | 0.806 | 79.28 | 12.9 |
| 9.8 | 0.76 | 0.74 | 1.41 | 0.00 | 0.01 | 0.01 | 1.50 | 1.49 | 2.73 | 0.03 | -0.01 | 0.02 | 1.247 | 0.764 | 75.92 | 11.5 |
| 9.9 | 0.91 | 0.92 | 1.46 | -0.02 | 0.01 | -0.01 | 1.37 | 1.39 | 2.58 | 0.02 | -0.01 | 0.01 | 1.261 | 0.705 | 70.70 | 10.0 |
| 10.0 | 1.15 | 1.11 | 1.57 | -0.01 | 0.02 | 0.00 | 1.40 | 1.42 | 2.72 | 0.00 | -0.01 | 0.00 | 1.326 | 0.695 | 70.45 | 9.8 |
| 10.1 | 1.19 | 1.16 | 1.41 | 0.00 | 0.01 | 0.00 | 1.51 | 1.47 | 2.83 | 0.00 | 0.04 | 0.01 | 1.333 | 0.725 | 74.24 | 10.5 |
| 10.2 | 1.21 | 1.23 | 1.39 | 0.00 | -0.05 | 0.00 | 1.50 | 1.48 | 2.75 | 0.00 | 0.01 | 0.02 | 1.337 | 0.715 | 73.92 | 10.3 |
| 10.3 | 1.27 | 1.27 | 1.37 | 0.00 | -0.01 | -0.02 | 1.48 | 1.47 | 2.91 | 0.00 | -0.03 | 0.02 | 1.352 | 0.722 | 75.42 | 10.4 |
| 10.4 | 1.36 | 1.41 | 1.15 | 0.01 | 0.00 | -0.03 | 1.54 | 1.53 | 2.96 | 0.00 | -0.02 | 0.01 | 1.360 | 0.739 | 77.86 | 10.9 |
| 10.5 | 1.37 | 1.36 | 0.96 | 0.01 | 0.00 | -0.03 | 1.60 | 1.66 | 2.87 | 0.02 | -0.02 | -0.02 | 1.346 | 0.759 | 80.82 | 11.4 |
| 10.6 | 1.35 | 1.27 | 0.84 | -0.02 | 0.02 | -0.01 | 1.63 | 1.59 | 2.74 | 0.02 | -0.03 | -0.03 | 1.314 | 0.757 | 81.28 | 11.4 |
| 10.7 | 1.36 | 1.38 | 0.77 | -0.01 | 0.05 | 0.01 | 1.57 | 1.48 | 2.58 | -0.01 | 0.00 | -0.02 | 1.300 | 0.722 | 78.34 | 10.7 |
| 10.8 | 1.41 | 1.50 | 0.77 | 0.00 | 0.04 | 0.01 | 1.56 | 1.54 | 2.40 | -0.01 | 0.02 | -0.01 | 1.311 | 0.700 | 76.57 | 10.4 |
| 10.9 | 1.49 | 1.54 | 0.85 | 0.01 | 0.02 | 0.01 | 1.54 | 1.60 | 2.31 | 0.01 | 0.05 | -0.01 | 1.327 | 0.685 | 75.69 | 10.1 |
| 11.0 | 1.53 | 1.52 | 0.87 | 0.00 | -0.03 | 0.01 | 1.55 | 1.58 | 2.28 | 0.00 | 0.03 | -0.01 | 1.329 | 0.678 | 75.62 | 10.0 |
| 11.1 | 1.71 | 1.72 | 0.89 | 0.00 | -0.02 | 0.02 | 1.44 | 1.45 | 2.19 | 0.01 | 0.00 | -0.01 | 1.353 | 0.625 | 70.31 | 9.3 |
| 11.2 | 2.13 | 2.14 | 0.93 | -0.01 | 0.00 | 0.01 | 1.62 | 1.70 | 2.18 | 0.01 | 0.00 | 0.01 | 1.458 | 0.628 | 71.32 | 10.3 |
| 11.3 | 2.27 | 2.16 | 0.87 | -0.02 | -0.01 | 0.00 | 2.32 | 2.36 | 2.09 | -0.01 | 0.03 | 0.00 | 1.521 | 0.741 | 84.91 | 12.6 |
| 11.4 | 1.58 | 1.52 | 0.95 | -0.01 | -0.06 | 0.01 | 2.89 | 2.80 | 1.91 | -0.01 | -0.01 | 0.00 | 1.452 | 0.871 | 100.67 | 14.3 |
| 11.5 | 0.85 | 0.85 | 1.18 | 0.00 | -0.01 | 0.01 | 2.51 | 2.45 | 1.83 | -0.01 | -0.06 | 0.01 | 1.307 | 0.866 | 100.91 | 13.9 |
| 11.6 | 0.87 | 0.87 | 1.36 | 0.01 | 0.05 | 0.00 | 1.95 | 1.88 | 1.97 | 0.00 | -0.03 | 0.02 | 1.270 | 0.762 | 89.61 | 11.6 |
| 11.7 | 1.10 | 1.17 | 1.29 | -0.01 | 0.05 | -0.01 | 1.85 | 1.77 | 2.13 | 0.02 | 0.02 | 0.01 | 1.312 | 0.731 | 86.63 | 10.7 |
| 12.0 | 1.29 | 1.29 | 1.45 | -0.02 | -0.05 | 0.01 | 1.76 | 1.84 | 2.20 | -0.01 | -0.03 | -0.01 | 1.359 | 0.711 | 86.47 | 10.4 |
| 12.5 | 1.29 | 1.26 | 0.82 | 0.00 | 0.01 | 0.01 | 1.77 | 1.84 | 2.50 | 0.00 | -0.02 | 0.02 | 1.314 | 0.776 | 98.32 | 11.9 |
| 13.0 | 1.52 | 1.51 | 1.11 | -0.04 | 0.03 | -0.01 | 1.55 | 1.56 | 1.70 | 0.00 | -0.05 | -0.01 | 1.322 | 0.606 | 79.89 | 8.3 |
| 13.5 | 1.47 | 1.53 | 0.98 | 0.03 | -0.02 | -0.02 | 2.05 | 1.99 | 2.07 | 0.00 | 0.00 | 0.02 | 1.371 | 0.743 | 101.64 | 11.3 |
| 14.0 | 1.38 | 1.41 | 1.59 | -0.02 | 0.00 | -0.01 | 2.00 | 2.00 | 1.98 | 0.01 | 0.03 | 0.01 | 1.402 | 0.712 | 101.00 | 10.7 |
| 14.5 | 1.01 | 1.10 | 1.41 | -0.01 | 0.00 | 0.03 | 2.24 | 2.28 | 2.49 | 0.00 | -0.03 | 0.00 | 1.377 | 0.849 | 124.79 | 13.6 |
| 15.0 | 1.23 | 1.25 | 0.86 | 0.03 | 0.01 | -0.01 | 1.95 | 1.92 | 2.36 | 0.02 | -0.02 | 0.02 | 1.317 | 0.789 | 119.98 | 12.1 |
| 15.5 | 1.42 | 1.45 | 1.12 | 0.01 | 0.01 | -0.01 | 2.37 | 2.33 | 2.84 | 0.01 | 0.00 | -0.01 | 1.444 | 0.870 | 136.67 | 14.2 |
| 16.0 | 1.28 | 1.16 | 0.23 | 0.00 | 0.01 | -0.01 | 2.58 | 2.54 | 2.11 | 0.01 | 0.01 | -0.01 | 1.315 | 0.917 | 148.66 | 15.9 |
| 16.5 | 0.71 | 0.83 | 0.53 | 0.00 | 0.03 | 0.00 | 2.27 | 2.27 | 2.21 | -0.01 | 0.00 | 0.00 | 1.234 | 0.912 | 152.50 | 15.3 |
| 17.0 | 0.68 | 0.68 | 0.47 | 0.00 | -0.02 | 0.01 | 2.33 | 2.27 | 2.29 | 0.00 | -0.02 | 0.00 | 1.222 | 0.940 | 162.05 | 16.1 |
| 17.5 | 0.57 | 0.56 | 0.23 | -0.01 | 0.04 | 0.00 | 2.25 | 2.16 | 2.17 | -0.01 | 0.02 | -0.01 | 1.160 | 0.945 | 167.53 | 16.6 |
| 18.0 | 0.31 | 0.30 | -0.07 | 0.03 | -0.02 | 0.03 | 2.62 | 2.65 | 2.36 | 0.00 | -0.03 | -0.03 | 1.168 | 1.088 | 198.52 | 20.8 |
| 18.5 | -0.25 | -0.27 | -0.21 | -0.02 | 0.00 | 0.02 | 2.30 | 2.25 | 1.97 | 0.00 | 0.00 | -0.01 | 0.986 | 1.102 | 206.68 | 23.6 |
| 19.0 | -0.29 | -0.30 | -0.05 | -0.03 | 0.00 | -0.01 | 2.03 | 1.97 | 1.95 | 0.00 | 0.01 | 0.00 | 0.944 | 1.051 | 202.38 | 22.7 |
| 19.5 | -0.30 | -0.31 | -0.46 | -0.01 | 0.00 | 0.01 | 1.63 | 1.67 | 1.63 | 0.02 | 0.01 | 0.01 | 0.814 | 1.009 | 199.51 | 24.5 |
| 20.0 | -0.35 | -0.36 | -0.40 | 0.00 | 0.01 | 0.01 | 1.63 | 1.58 | 1.43 | -0.01 | 0.01 | -0.01 | 0.782 | 0.991 | 200.86 | 24.8 |
| 20.5 | -0.35 | -0.34 | -0.51 | 0.00 | -0.02 | 0.00 | 1.39 | 1.41 | 1.16 | 0.01 | -0.01 | 0.00 | 0.699 | 0.944 | 196.18 | 26.3 |
| 21.0 | -0.29 | -0.28 | -0.29 | -0.01 | 0.02 | -0.01 | 1.14 | 1.13 | 0.99 | 0.01 | 0.00 | 0.00 | 0.648 | 0.840 | 178.82 | 24.3 |
| 21.5 | -0.22 | -0.23 | -0.17 | 0.00 | 0.00 | -0.01 | 1.22 | 1.26 | 1.09 | -0.01 | -0.01 | 0.00 | 0.707 | 0.840 | 183.11 | 21.9 |
| 22.0 | -0.36 | -0.39 | -0.22 | -0.01 | 0.02 | 0.00 | 0.98 | 0.96 | 0.89 | 0.00 | 0.00 | -0.01 | 0.580 | 0.812 | 181.05 | 26.4 |
| 22.5 | -0.22 | -0.21 | -0.20 | 0.00 | -0.01 | 0.00 | 0.97 | 0.97 | 0.95 | 0.00 | 0.01 | -0.01 | 0.624 | 0.772 | 176.16 | 22.8 |
| 23.0 | -0.29 | -0.32 | -0.27 | 0.00 | -0.02 | 0.01 | 0.87 | 0.89 | 0.79 | 0.00 | 0.00 | 0.01 | 0.551 | 0.774 | 180.53 | 26.7 |

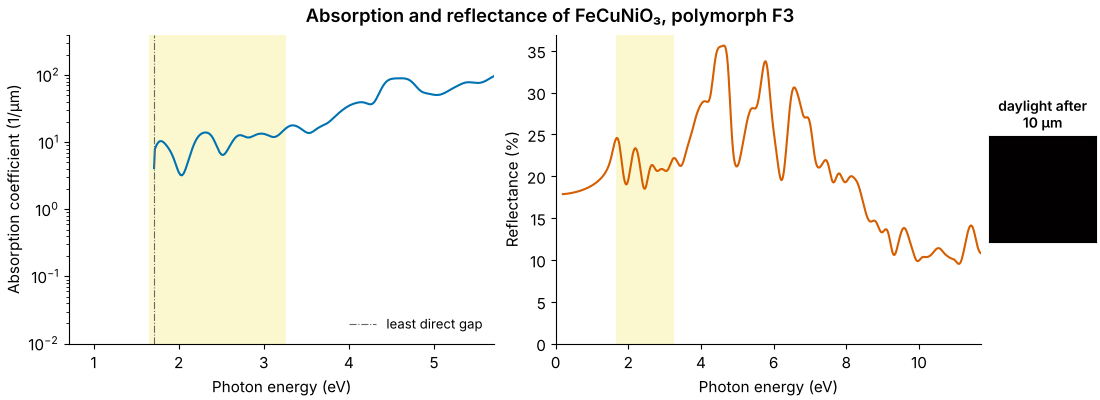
Ordering F3-1 (P1). The absorption coefficient of the mean permittivity (left), and the reflectance face on as a mean over polarisations, smoothed by 0.05 eV (middle), moved up by 0.68 eV to HSE06's gap. Yellow marks the visible range. The square is the colour of daylight after 10 µm of the crystal, with no loss to reflection.

Daylight that has passed 10 µm of the crystal has the CIELAB coordinates L* 0, a* 1, b* 0, which is black. With no shift it has L* 0, a* 0, b* 0, which is black. Daylight and the eye are the CIE's standards, D65 and the observer of 1931.

These are the most prominent peaks of the mean ε₂ between bands below 12 eV, after smoothing by 0.1 eV. The shares are those of the transitions within 0.25 eV of each, by the shells on which they start and end.

| Energy (eV) | ε₂ | Largest shares |
| --- | --- | --- |
| 1.82 | 2.07 | Cu d → Fe d 64% |
| 2.30 | 2.59 | Cu d → Fe d 62% and O p → Fe d 11% |
| 4.50 | 9.79 | Cu d → Fe d 18%, Cu d → Ni d 14% and Cu d → Cu p 11% |
| 5.66 | 6.47 | Ni d → Fe d 13%, O p → Fe d 12% and Cu d → Ni d 11% |
| 6.48 | 5.41 | Cu d → Cu p 14% and O p → Fe d 13% |
| 11.40 | 2.32 | O p → O p 9% |

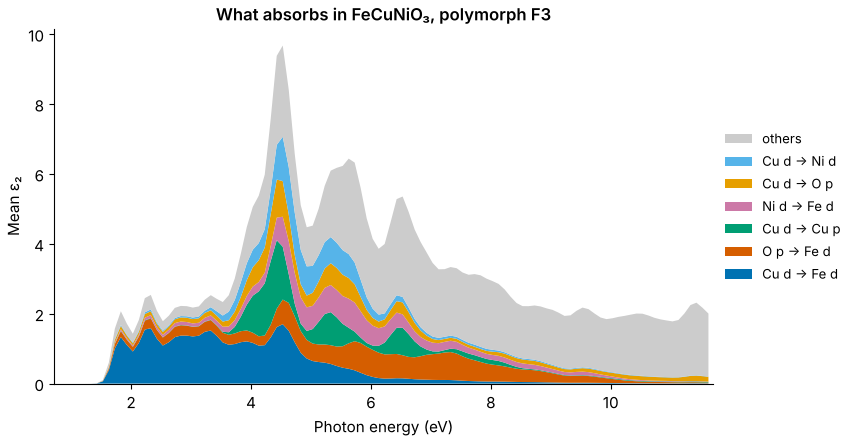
Ordering F3-1 (P1). The mean ε₂, moved up by 0.68 eV to HSE06's gap, smoothed by 0.1 eV and split by the shells on which its transitions start and end. The shares are those at the coarser mesh's points, by the states' weights in the atoms' spheres.

#### Energy loss and films

A fast electron loses energy in proportion to −Im(1/ε), which peaks at a plasmon, where ε₁ passes through zero. A peak at which ε₁ stays far from zero comes from transitions between bands, and the main plasmon can lie above the range shown. Local fields, which are left out, move such peaks, and transitions above 30 eV count here only by their static part. The curve is highest near the end of its range, and isn't reliable there, since local fields can damp such a rise strongly and the calculated bands are running out.

A free-standing film of thickness d passes the share |(1 − r²) e^(iδ) / (1 − r² e^(2iδ))|² of the light, with r = (√ε − 1)/(√ε + 1) and δ = 2π √ε d/λ. The table gives it in %, for the mean permittivity.

| Wavelength (nm) | 50 nm | 200 nm | 1000 nm |
| --- | --- | --- | --- |
| 193 | 0.8 | 0.0 | 0.0 |
| 248 | 6.2 | 0.0 | 0.0 |
| 355 | 32.3 | 3.8 | 0.0 |
| 405 | 31.5 | 5.2 | 0.0 |
| 486 | 35.5 | 16.9 | 0.1 |
| 589 | 34.2 | 26.2 | 0.4 |
| 656 | 36.4 | 13.1 | 0.0 |
| 1064 | 63.8 | 98.8 | 78.4 |
| 1550 | 79.2 | 52.9 | 66.5 |
| 2500 | 90.8 | 50.9 | 99.7 |

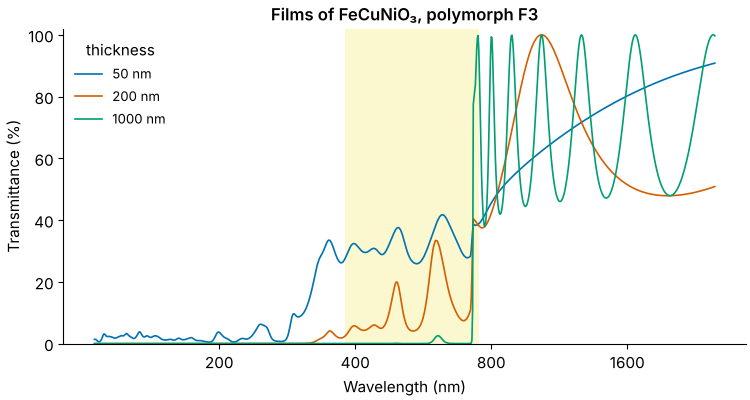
Ordering F3-1 (P1). The transmittance of free-standing films of fine grains, with their interference fringes, moved up by 0.68 eV to HSE06's gap. Yellow marks the visible range.

#### Refractive index

Under the gap the principal indices are the roots of the tensor's eigenvalues, and the birefringence is the greatest less the least. The lattice's part, which lowers the index in the infrared, is left out.

| Wavelength (nm) | Least | Middle | Greatest | Mean | Birefringence |
| --- | --- | --- | --- | --- | --- |
| 1064 | 2.486 | 2.617 | 2.621 | 2.575 | 0.135 |
| 1550 | 2.426 | 2.546 | 2.548 | 2.507 | 0.122 |
| 2500 | 2.401 | 2.515 | 2.517 | 2.477 | 0.116 |
| 5000 | 2.390 | 2.502 | 2.504 | 2.465 | 0.114 |

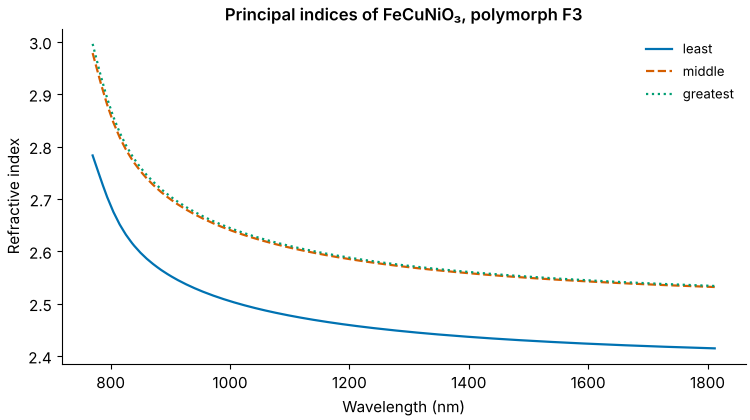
Ordering F3-1 (P1). The three principal refractive indices where the crystal doesn't absorb by direct transitions, moved up by 0.68 eV to HSE06's gap. The lattice's part is left out.

Up to 1.28 eV the mean permittivity fits Sellmeier's form n² = 4.6235 + 1.4386 λ²/(λ² − 0.32211), with λ in µm, and misses by 1.3e-03 as a root mean square. From it come the group index, n − λ dn/dλ, and the dispersion of the group velocity, λ³/(2πc²) d²n/dλ². The lattice's part, which turns the dispersion negative in the infrared, is left out.

| Wavelength (nm) | Index | Group index | Dispersion (fs²/mm) |
| --- | --- | --- | --- |
| 1064 | 2.576 | 2.886 | 2615 |
| 1550 | 2.507 | 2.610 | 1008 |
| 2500 | 2.478 | 2.511 | 472 |

#### As a solar absorber

A film of thickness d with a mirror behind it absorbs the share 1 − exp(−2αd) of each energy in the standard spectrum AM1.5G (ASTM G173, 1000 W/m²), which gives its short-circuit current J. Its dark current is taken as the emission of a perfect absorber with its gap of 1.6224 eV, without spin–orbit coupling, at 300 K: J₀ = 2πq (kT)³ (x² + 2x + 2) exp(−x)/(h³c²) = 6.18e-22 mA/cm², with q the electron's charge and x the gap over kT. So a weak edge lowers the current, and isn't allowed to raise the open-circuit voltage, V = kT ln(J/J₀ + 1)/q. The efficiency is the greatest power on the diode's curve, J × V × the fill factor, over the sunlight's. All the sunlight above the gap would give 24.8 mA/cm² and 30.2%, which is Shockley and Queisser's limit. Defects, reflection and transport are left out.

| Thickness (nm) | J (mA/cm²) | Share of the light above the gap (%) | V (V) | Fill factor | Efficiency (%) |
| --- | --- | --- | --- | --- | --- |
| 50 | 12.96 | 52 | 1.329 | 0.905 | 15.6 |
| 100 | 17.87 | 72 | 1.337 | 0.906 | 21.6 |
| 200 | 20.93 | 85 | 1.341 | 0.906 | 25.4 |
| 500 | 22.10 | 89 | 1.343 | 0.906 | 26.9 |
| 1000 | 22.18 | 90 | 1.343 | 0.906 | 27.0 |
| 2000 | 22.19 | 90 | 1.343 | 0.906 | 27.0 |
| 5000 | 22.19 | 90 | 1.343 | 0.906 | 27.0 |

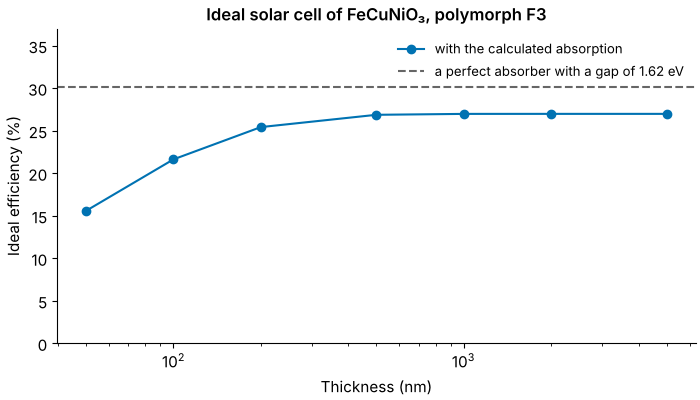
Ordering F3-1 (P1). An ideal solar cell's efficiency against the film's thickness, with two passes of the light and a perfect absorber's dark current.

#### Error bars

Each value was found again from the coarser mesh's spectrum, and with the gap raised by its own error bar. Its error bar is the root of the sum of the two changes' squares. That covers the sampling of the Brillouin zone alone, and not along a₃, where both meshes have the same count. The last column has each value with r²SCAN+rVV10+U's own gap, and so shows how much it hangs on the functional. Neither covers excitons, local fields or the lattice's motion.

|  | Finer mesh | Coarser mesh | Gap raised by its error bar | ± | With no shift |
| --- | --- | --- | --- | --- | --- |
| Mean electronic permittivity after the shift | 6.060 | 6.381 | 5.689 | 0.491 | 6.977 |
| Least principal permittivity | 5.694 | 5.760 | 5.365 | 0.336 | 6.499 |
| Greatest principal permittivity | 6.248 | 6.696 | 5.855 | 0.596 | 7.224 |
| Mean index at 1064 nm | 2.5746 | 2.6694 | 2.4553 | 0.1524 | – |
| Birefringence at 1064 nm without local fields | 0.1350 | 0.2211 | 0.1158 | 0.0882 | – |
| Energy at which absorption first reaches 1 per µm (eV) | 1.711 | 1.711 | 2.097 | 0.387 | 1.031 |
| Absorption 0.5 eV above the least direct gap (1/µm) | 11.13 | 11.73 | 13.20 | 2.16 | 7.54 |
| Absorption 1 eV above the least direct gap (1/µm) | 12.69 | 5.06 | 14.64 | 7.88 | 9.31 |
| Ideal solar efficiency of a 500 nm film (%) | 26.87 | 26.89 | 19.63 | 7.25 | 27.63 |
| Ideal solar efficiency of a 2 µm film (%) | 26.98 | 26.98 | 19.66 | 7.32 | 27.98 |
| Solar limit of a perfect absorber with the same gap (%) | 30.19 | 30.19 | 22.64 | 7.55 | 30.98 |
| Reflectance at 589 nm (%) | 22.47 | 21.92 | 24.95 | 2.54 | 21.11 |

The error bar of HSE06's gaps is the 0.3869 eV between its two meshes, and covers the mesh alone.

### Ordering F3-126 (P1)

#### Set-up

The cell has 54 atoms, and these vectors in Å, which fix the axes x, y and z and all fractional coordinates: a₁ = (5.1724, 0.0000, -0.0016); a₂ = (2.5861, 4.4768, -0.0006); a₃ = (1.7167, -0.0023, 24.4729). The ground state is that of r²SCAN+rVV10 in VASP, at 600 eV on a 4×4×1 mesh, with 567 valence electrons. A Hubbard U − J of 2.8 eV on the d shell of Fe and 2.4 eV on the d shell of Ni is added, as calculated in VASP for this composition, chosen within the range tried to match HSE06's moment, and the structure is kept as it was relaxed, without a U and with the relaxation's own spins. The spins are parallel, as in the relaxation, which need not be the lowest order.

```
       N       E                     dE             d eps       ncg     rms          rms(c)
DAV:   1     0.217343028027E+05    0.21734E+05   -0.18969E+05 18560   0.495E+03
DAV:   2     0.792370749930E+04   -0.13811E+05   -0.12235E+05 17136   0.181E+03
DAV:   3     0.172465747664E+04   -0.61991E+04   -0.58089E+04 21296   0.111E+03
DAV:   4    -0.478214993077E+02   -0.17725E+04   -0.16005E+04 27280   0.813E+02
DAV:   5    -0.550207704247E+03   -0.50239E+03   -0.42756E+03 27960   0.574E+02
DAV:   6    -0.733499070908E+03   -0.18329E+03   -0.16551E+03 28768   0.366E+02    0.892E+01
DAV:   7    -0.534944819137E+03    0.19855E+03   -0.82854E+02 27592   0.407E+02    0.487E+01
DAV:   8    -0.534985196965E+03   -0.40378E-01   -0.23706E+02 26456   0.223E+02    0.328E+01
DAV:   9    -0.539454343912E+03   -0.44691E+01   -0.11840E+02 28200   0.114E+02    0.250E+01
DAV:  10    -0.543647071518E+03   -0.41927E+01   -0.41469E+01 26312   0.803E+01    0.202E+01
DAV:  11    -0.545666624968E+03   -0.20196E+01   -0.13512E+01 28608   0.348E+01    0.165E+01
DAV:  12    -0.546103872340E+03   -0.43725E+00   -0.44048E+00 25464   0.338E+01    0.831E+00
DAV:  13    -0.546342683049E+03   -0.23881E+00   -0.19184E+00 28784   0.127E+01    0.449E+00
DAV:  14    -0.546411796650E+03   -0.69114E-01   -0.57616E-01 25464   0.104E+01    0.278E+00
DAV:  15    -0.546443932770E+03   -0.32136E-01   -0.30257E-01 28720   0.471E+00    0.229E+00
DAV:  16    -0.546446111148E+03   -0.21784E-02   -0.72924E-02 28312   0.330E+00    0.110E+00
DAV:  17    -0.546440479347E+03    0.56318E-02   -0.35304E-02 28784   0.215E+00    0.478E-01
DAV:  18    -0.546442986771E+03   -0.25074E-02   -0.14029E-02 26952   0.176E+00    0.406E-01
DAV:  19    -0.546443254708E+03   -0.26794E-03   -0.52785E-03 28720   0.591E-01    0.262E-01
DAV:  20    -0.546443289855E+03   -0.35147E-04   -0.13869E-03 25256   0.449E-01    0.168E-01
DAV:  21    -0.546443413621E+03   -0.12377E-03   -0.55842E-04 24568   0.237E-01    0.118E-01
DAV:  22    -0.546443428623E+03   -0.15003E-04   -0.27225E-04 21872   0.215E-01    0.597E-02
DAV:  23    -0.546443418925E+03    0.96989E-05   -0.57553E-05 13648   0.112E-01
   1 F= -.54644342E+03 E0= -.54644342E+03  d E =-.123380E-27  mag=    63.0041
```

Its density was then held while many empty bands were found on other meshes. ε₂ is the sum of the squared dipoles of all the vertical transitions at each energy, broadened by Gaussians of 0.1 eV, since tetrahedra need too much memory in so large a cell. This treats electrons and holes as independent, so it has no excitons, no local fields and no transitions that need a phonon. These are the optical run's main settings.

```
ENCUT = 600
NBANDS = 482
ISMEAR = 0
SIGMA = 0.1
ISPIN = 2
LDAU = True
LDAUL = -1 2 2 -1
LDAUU = 0.0 2.8 2.4 0.0
METAGGA = R2SCAN
LUSE_VDW = True
BPARAM = 11.95
CPARAM = 0.0093
ICHARG = 11
LOPTICS = True
OMEGAMAX = 120
NEDOS = 12001
CSHIFT = 1e-06
```

#### Convergence

On the 2×2×1 mesh VASP's real part begins with the static tensor:

```
  frequency dependent      REAL DIELECTRIC FUNCTION (independent particle, no local field effects) density-density
     E(ev)        X           Y           Z
    0.000000    7.788934    7.789521    6.632392
```

On the 3×3×1 mesh VASP's real part begins with the static tensor:

```
  frequency dependent      REAL DIELECTRIC FUNCTION (independent particle, no local field effects) density-density
     E(ev)        X           Y           Z
    0.000000    7.156962    7.171371    6.476700
```

| Mesh | Distinct points | Bands | Complete to (eV) | Least direct gap (eV) | ε₁(0) along x | Along y | Along z | Mean |
| --- | --- | --- | --- | --- | --- | --- | --- | --- |
| 2×2×1 | 4 | 496 | 25.44 | 0.951 | 7.780 | 7.781 | 6.627 | 7.396 |
| 3×3×1 | 5 | 496 | 25.44 | 0.951 | 7.153 | 7.167 | 6.473 | 6.931 |

A run is complete up to its top band's lowest level, measured from the valence top. VASP rounds the number of bands up to suit its processors, so two meshes can have unlike numbers. The finer mesh is the one used from here on. As a check, the static limit was also summed directly from the dipoles at the mesh's points, as ε = 1 + (8π e²/V) Σ w r²/ΔE, where r² is the squared dipole as a mean over x, y and z, with e² = 14.400 eV Å, V = 566.70 Å³ and w each point's weight with its spins. That gives 6.930, against 6.935 from VASP. Up to 23 eV, where both runs are complete, this sum is 7.285 on the coarser mesh and 6.821 on the finer. The table shows how this sum and the oscillator strengths build up with the transitions' energy.

| Up to (eV) | ε₁(0) so far | Electrons' worth of strength |
| --- | --- | --- |
| 1 | 1.200 | 0.08 |
| 2 | 2.081 | 0.82 |
| 3 | 2.617 | 2.16 |
| 4 | 3.654 | 7.65 |
| 5 | 4.369 | 13.70 |
| 6 | 4.894 | 20.24 |
| 7 | 5.286 | 26.95 |
| 8 | 5.523 | 32.40 |
| 10 | 5.825 | 42.25 |
| 12 | 6.048 | 53.27 |
| 14 | 6.244 | 66.99 |
| 16 | 6.448 | 85.87 |
| 18 | 6.622 | 106.51 |
| 20 | 6.730 | 122.29 |
| 22 | 6.797 | 134.37 |
| 24 | 6.840 | 143.62 |
| 26 | 6.869 | 151.08 |
| 28 | 6.890 | 157.45 |
| 30 | 6.901 | 161.29 |
| all | 6.930 | 193.90 |

A complete set of bands would give about the cell's 567 electrons, so 373 are missing, all in transitions above 25.44 eV. One electron's strength at the energy ΔE adds (4π e² ħ²/mV)/ΔE² = 2.43 eV²/ΔE² to the static permittivity. So the permittivity here is too low, by at most 373 × 2.43/25.44² = 1.40, and by less as far as those transitions lie higher.

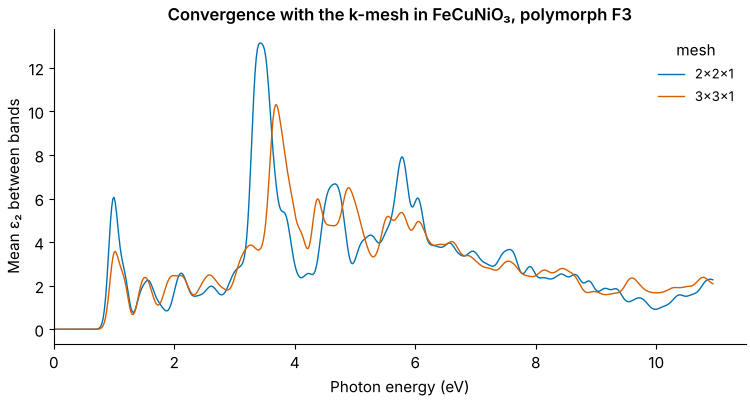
Ordering F3-126 (P1). The mean ε₂ of transitions between bands on each k-mesh, as calculated, with no shift and no further smoothing.

#### The gap

The band edges were sought on the finer mesh and in a further run at the held density, at Γ and at the points where the band edges lay without a U. These are VASP's levels in eV round the gap, where the edges and the least direct gap lie.

```
 spin component 1
 k-point     1 :       0.0000    0.0000    0.0000
  band No.  band energies     occupation
    314       5.8082      1.00000
    315       5.8097      1.00000
    316       7.7900      0.00000
    317       8.4712      0.00000
 spin component 2
 k-point     5 :      -0.3333    0.3333    0.0000
  band No.  band energies     occupation
    251       4.8815      1.00000
    252       4.9015      1.00000
    253       6.7271      0.00000
    254       6.7406      0.00000
 spin component 2
 k-point     1 :       0.0000    0.0000    0.0000
  band No.  band energies     occupation
    251       5.7835      1.00000
    252       5.7845      1.00000
    253       6.7354      0.00000
    254       6.8768      0.00000
```

So r²SCAN+rVV10+U has the valence top at Γ, spin 1 and the conduction bottom at (-0.333, 0.333, 0), spin 2, and its gap is 6.7271 − 5.8097 = 0.917 eV. The least direct gap is 0.951 eV, at Γ, spin 2.

A semilocal functional tends to make gaps too narrow, so the levels were calculated again in the hybrid HSE06, with no U. A gap needs fewer k-points than a spectrum does. It was run at 500 eV on a 2×2×1 mesh, with the points where the band edges lay without a U added at no weight where the mesh lacks them. r²SCAN+U was run first with the same settings and no rVV10, to give the starting orbitals and a gap to compare with.

```
 spin component 1
 k-point     1 :       0.0000    0.0000    0.0000
  band No.  band energies     occupation
    314       5.8293      1.00000
    315       5.8302      1.00000
    316       7.8457      0.00000
    317       8.5264      0.00000
 k-point     2 :       0.5000    0.0000    0.0000
  band No.  band energies     occupation
    314       5.7756      1.00000
    315       5.8203      1.00000
    316       9.1746      0.00000
    317       9.1889      0.00000
 k-point     3 :       0.0000    0.5000    0.0000
  band No.  band energies     occupation
    314       5.7816      1.00000
    315       5.8156      1.00000
    316       9.1430      0.00000
    317       9.2401      0.00000
 k-point     4 :       0.5000    0.5000    0.0000
  band No.  band energies     occupation
    314       5.7771      1.00000
    315       5.8201      1.00000
    316       9.1728      0.00000
    317       9.1855      0.00000
 spin component 2
 k-point     1 :       0.0000    0.0000    0.0000
  band No.  band energies     occupation
    251       5.8250      1.00000
    252       5.8304      1.00000
    253       6.7842      0.00000
    254       6.9128      0.00000
 k-point     2 :       0.5000    0.0000    0.0000
  band No.  band energies     occupation
    251       5.8007      1.00000
    252       5.8037      1.00000
    253       6.7667      0.00000
    254       6.7841      0.00000
 k-point     3 :       0.0000    0.5000    0.0000
  band No.  band energies     occupation
    251       5.7876      1.00000
    252       5.8123      1.00000
    253       6.7789      0.00000
    254       6.8029      0.00000
 k-point     4 :       0.5000    0.5000    0.0000
  band No.  band energies     occupation
    251       5.7995      1.00000
    252       5.8068      1.00000
    253       6.7614      0.00000
    254       6.7874      0.00000
```

Its gap is 6.7614 − 5.8304 = 0.931 eV, and its least direct gap among these few points 0.954 eV. The hybrid then took these settings and cycles.

```
ENCUT = 500
NBANDS = 328
ISPIN = 2
GGA = PE
LHFCALC = True
HFSCREEN = 0.20787
PRECFOCK = Fast
```

```
       N       E                     dE             d eps       ncg     rms          rms(c)
DAV:   1    -0.450074352131E+03   -0.45007E+03   -0.56227E+00  9296   0.408E+01    0.380E+00
DAV:   2    -0.450215897159E+03   -0.14155E+00   -0.39493E+00  9960   0.214E+01    0.520E+00
DAV:   3    -0.450254997866E+03   -0.39101E-01   -0.50994E-01 10128   0.761E+00    0.449E+00
DAV:   4    -0.450259763752E+03   -0.47659E-02   -0.20073E-01  8928   0.351E+00    0.260E+00
DAV:   5    -0.450258098096E+03    0.16657E-02   -0.46905E-02  8632   0.195E+00    0.206E+00
DAV:   6    -0.450257304082E+03    0.79401E-03   -0.18426E-02  6888   0.134E+00    0.136E+00
DAV:   7    -0.450256418467E+03    0.88562E-03   -0.57930E-03  4696   0.853E-01    0.104E+00
DAV:   8    -0.450255631418E+03    0.78705E-03   -0.14638E-03  3424   0.637E-01    0.771E-01
DAV:   9    -0.450255241639E+03    0.38978E-03   -0.19614E-03  3464   0.504E-01
   1 F= -.45025524E+03 E0= -.45025524E+03  d E =-.293358E-63  mag=    63.0000
```

These are its levels at every point that was run.

```
 spin component 1
 k-point     1 :       0.0000    0.0000    0.0000
  band No.  band energies     occupation
    314       5.0561      1.00000
    315       5.0587      1.00000
    316       8.1983      0.00000
    317       8.8893      0.00000
 k-point     2 :       0.5000    0.0000    0.0000
  band No.  band energies     occupation
    314       4.9412      1.00000
    315       4.9985      1.00000
    316       9.4961      0.00000
    317       9.5090      0.00000
 k-point     3 :       0.0000    0.5000    0.0000
  band No.  band energies     occupation
    314       4.9507      1.00000
    315       4.9915      1.00000
    316       9.4620      0.00000
    317       9.5644      0.00000
 k-point     4 :       0.5000    0.5000    0.0000
  band No.  band energies     occupation
    314       4.9421      1.00000
    315       4.9977      1.00000
    316       9.4955      0.00000
    317       9.5068      0.00000
 spin component 2
 k-point     1 :       0.0000    0.0000    0.0000
  band No.  band energies     occupation
    251       5.1468      1.00000
    252       5.1477      1.00000
    253       6.8163      0.00000
    254       6.9439      0.00000
 k-point     2 :       0.5000    0.0000    0.0000
  band No.  band energies     occupation
    251       5.0592      1.00000
    252       5.0618      1.00000
    253       6.7745      0.00000
    254       6.7992      0.00000
 k-point     3 :       0.0000    0.5000    0.0000
  band No.  band energies     occupation
    251       5.0421      1.00000
    252       5.0692      1.00000
    253       6.7930      0.00000
    254       6.8157      0.00000
 k-point     4 :       0.5000    0.5000    0.0000
  band No.  band energies     occupation
    251       5.0571      1.00000
    252       5.0638      1.00000
    253       6.7678      0.00000
    254       6.8041      0.00000
```

The valence top lies at Γ in spin 2 and the conduction bottom at (0.5, 0.5, 0) in spin 2, so the gap is 6.7678 − 5.1477 = 1.620 eV. Among these points the least direct gap is 1.669 eV, at Γ. At the same settings the hybrid thus changes the gap by +0.689 eV. Those settings, with no rVV10, a lower cutoff and fewer points, take the gap from r²SCAN+rVV10+U's 0.917 to 0.931 eV, which no error bar here covers. Against the gap of the spectrum's own bands, HSE06's lies 1.6201 − 0.9174 = 0.7027 eV higher. Moving all their empty levels up by that puts their least direct gap at 0.951 + 0.703 = 1.65 eV.

These are the gaps within each spin, from the levels of those two runs.

| Spin | r²SCAN+U (eV) | HSE06 (eV) | Change |
| --- | --- | --- | --- |
| 1 | 2.015 | 3.140 | +1.125 |
| 2 | 0.931 | 1.620 | +0.689 |

So one shift doesn't suit every transition. The table of error bars also has the values with all of them moved by 1.125 eV, which shows what that could do to the permittivity and index, and doesn't apply to the edge.

For an error bar both were run again on a 1×1×1 mesh. First r²SCAN+U, then HSE06:

```
 spin component 1
 k-point     1 :       0.0000    0.0000    0.0000
  band No.  band energies     occupation
    314       5.8688      1.00000
    315       5.8711      1.00000
    316       7.9104      0.00000
    317       8.5856      0.00000
 spin component 2
 k-point     1 :       0.0000    0.0000    0.0000
  band No.  band energies     occupation
    251       5.8238      1.00000
    252       5.8331      1.00000
    253       6.9448      0.00000
    254       7.0433      0.00000
```

```
 spin component 1
 k-point     1 :       0.0000    0.0000    0.0000
  band No.  band energies     occupation
    314       4.9002      1.00000
    315       4.9014      1.00000
    316       8.2305      0.00000
    317       8.9312      0.00000
 spin component 2
 k-point     1 :       0.0000    0.0000    0.0000
  band No.  band energies     occupation
    251       4.8841      1.00000
    252       4.8897      1.00000
    253       7.0171      0.00000
    254       7.1213      0.00000
```

Here the gaps are 6.9448 − 5.8711 = 1.074 eV and 7.0171 − 4.9014 = 2.116 eV, so the hybrid's change is +1.042 eV. HSE06's gaps on the two meshes differ by |1.6201 − 2.1157| = 0.4956 eV.

Spin–orbit coupling was left out, since without a U no p, d or f shell of arsenic or a heavier element makes up 5% of either band edge.

#### Which transitions are allowed

A transition's oscillator strength along an axis is f = ΔE |r|² / (ħ²/2m), with r the dipole between its two states, read from VASP's file WAVEDER. It is added up over degenerate levels, for one spin. ħ²/2m is 3.810 eV Å². Here and below, physical constants are CODATA's. V1 is the highest filled band and C1 the lowest empty one. Here a transition counts as allowed if f reaches 0.05 along some axis, as forbidden if it stays under 0.001, and as weak in between. These are the lowest at the points of the further run, among those from at most the 11 highest filled bands to at most the 7 lowest empty ones, with r²SCAN+rVV10+U's own energies.

At Γ:

| ΔE (eV) | Spin | From | To | r² along x, y, z (Å²) | f along x | f along y | f along z | Kind |
| --- | --- | --- | --- | --- | --- | --- | --- | --- |
| 0.951 | 2 | V1+2 (Cu d 75%) | C1 (Fe d 88%) | 0.2927, 0.3278, 0.0003 | 0.0731 | 0.0818 | 0.0001 | allowed |
| 0.962 | 2 | V3+4+5+6 (Cu d 74%) | C1 (Fe d 88%) | 0.1601, 0.1924, 0.0007 | 0.0404 | 0.0486 | 0.0002 | weak |
| 1.094 | 2 | V1+2 (Cu d 75%) | C2+3 (Fe d 90%) | 0.0184, 0.0101, 0.0054 | 0.0053 | 0.0029 | 0.0015 | weak |
| 1.100 | 2 | V1+2 (Cu d 75%) | C4 (Fe d 89%) | 0.0005, 0.0003, 0.0049 | 0.0001 | 0.0001 | 0.0014 | weak |
| 1.104 | 2 | V3+4+5+6 (Cu d 74%) | C2+3 (Fe d 90%) | 0.0720, 0.0610, 0.1380 | 0.0209 | 0.0177 | 0.0400 | weak |
| 1.107 | 2 | V1+2 (Cu d 75%) | C5 (Fe d 91%) | 0.0117, 0.0031, 0.0151 | 0.0034 | 0.0009 | 0.0044 | weak |
| 1.111 | 2 | V3+4+5+6 (Cu d 74%) | C4 (Fe d 89%) | 0.0013, 0.0600, 0.0453 | 0.0004 | 0.0175 | 0.0132 | weak |
| 1.118 | 2 | V3+4+5+6 (Cu d 74%) | C5 (Fe d 91%) | 0.0639, 0.0179, 0.0088 | 0.0187 | 0.0053 | 0.0026 | weak |
| 1.147 | 2 | V1+2 (Cu d 75%) | C6 (Fe d 89%) | 0.0078, 0.0037, 0.0699 | 0.0024 | 0.0011 | 0.0210 | weak |
| 1.152 | 2 | V1+2 (Cu d 75%) | C7 (Fe d 89%) | 0.0214, 0.0144, 0.0809 | 0.0065 | 0.0043 | 0.0244 | weak |
| 1.158 | 2 | V3+4+5+6 (Cu d 74%) | C6 (Fe d 89%) | 0.0079, 0.0065, 0.0539 | 0.0024 | 0.0020 | 0.0164 | weak |
| 1.162 | 2 | V3+4+5+6 (Cu d 74%) | C7 (Fe d 89%) | 0.0091, 0.0214, 0.0302 | 0.0028 | 0.0065 | 0.0092 | weak |

The lowest transition, at Γ, goes from Cu d 75% to Fe d 88%. It is allowed, with f = 0.082 along y.

#### The spectrum

These are rows of VASP's imaginary part, every 0.1 eV and then every 0.5, on the 3×3×1 mesh, from just under the gap, before any shift.

```
  frequency dependent IMAGINARY DIELECTRIC FUNCTION (independent particle, no local field effects) density-density
     E(ev)      X         Y         Z
    0.700000    0.000962    0.001077    0.000404
    0.800000    0.088831    0.101287    0.051498
    0.900000    1.344968    1.520590    0.964004
    1.000000    3.696702    3.941607    2.939361
    1.100000    3.223290    3.242214    2.456365
    1.200000    2.222445    2.281921    1.345938
    1.300000    0.680981    0.687607    0.703948
    1.400000    1.158485    1.042639    2.117413
    1.500000    2.458373    2.321428    2.340229
    1.600000    2.153518    2.115648    1.625806
    1.700000    1.117124    1.080018    1.315482
    1.800000    1.518789    1.531970    1.194262
    1.900000    2.517337    2.582407    1.609368
    2.000000    2.712308    2.663093    2.017720
    2.100000    2.456653    2.386559    2.607887
    2.200000    1.710074    1.687840    3.033674
    2.300000    1.271992    1.197536    2.311108
    2.400000    1.778893    1.753668    1.849298
    2.500000    2.339559    2.428138    2.123003
    2.600000    2.529576    2.519160    2.431717
    2.700000    2.111618    2.177533    2.299921
    2.800000    1.852848    1.766747    2.094705
    2.900000    1.746090    1.516582    2.158015
    3.000000    2.065101    1.988269    3.005735
    3.100000    2.686672    2.623990    4.345258
    3.200000    3.177115    3.091484    4.952808
    3.300000    3.312006    3.351822    4.870572
    3.400000    3.385019    3.395938    4.114223
    3.500000    4.776066    4.680682    3.703537
    3.600000    9.841878   10.565697    3.838723
    3.700000   13.417404   14.263582    3.775300
    3.800000   12.730636   10.527048    3.305813
    3.900000    8.330440    9.313004    2.746080
    4.000000    6.075337    7.037931    2.713259
    4.100000    6.032392    4.548942    2.895879
    4.200000    4.183082    4.278746    2.673174
    4.300000    5.954353    6.210759    2.315035
    4.400000    7.694590    7.807036    2.449962
    4.500000    5.887192    5.913565    3.112888
    4.600000    4.870122    5.101379    4.356414
    4.700000    4.866746    4.829334    4.728187
    4.800000    6.171090    6.211800    4.756529
    4.900000    7.299632    7.579020    4.559151
    5.000000    7.050916    6.883294    3.634023
    5.100000    5.854433    5.587073    2.992455
    5.200000    4.540469    4.397025    2.507587
    5.300000    3.711936    3.561556    2.667116
    5.400000    3.875364    3.862571    3.808767
    5.500000    4.663443    4.617664    5.737395
    5.600000    4.744849    4.764665    5.774941
    5.700000    5.232340    5.319893    4.924144
    5.800000    5.477185    5.669582    4.671326
    5.900000    4.875884    4.836782    4.208925
    6.000000    4.874412    4.931705    4.596139
    6.100000    4.737858    4.895942    4.855917
    6.200000    4.003075    3.878901    4.691896
    6.300000    3.526488    3.421794    4.609989
    6.400000    3.250719    3.345631    5.049874
    6.500000    3.090764    3.369787    5.258248
    6.600000    3.310951    3.647923    5.141245
    6.700000    3.240427    3.370908    4.607586
    6.800000    3.143533    2.999147    4.009479
    6.900000    3.046109    2.873412    4.193787
    7.000000    2.996486    2.807503    3.630612
    7.100000    2.932784    2.775837    3.009959
    7.200000    2.742815    2.764797    2.941085
    7.300000    2.757515    2.742509    2.685897
    7.400000    2.871361    2.821287    2.697818
    7.500000    2.997527    3.009243    3.249258
    7.600000    2.863678    2.922054    3.473214
    7.700000    2.504181    2.526259    3.346763
    7.800000    2.334632    2.267342    2.921370
    7.900000    2.326778    2.251350    2.709808
    8.000000    2.340108    2.499619    2.523675
    8.100000    2.719889    2.689297    2.613814
    8.200000    2.837363    2.582409    2.586721
    8.300000    2.461355    2.404035    2.938142
    8.400000    2.442120    2.573209    3.289231
    8.500000    2.264815    2.416106    3.541970
    8.600000    1.957363    2.080116    3.663241
    8.700000    1.729436    1.698001    3.225459
    8.800000    1.391342    1.337428    2.568501
    8.900000    1.326053    1.290425    2.476633
    9.000000    1.198129    1.148730    2.817922
    9.100000    1.015663    1.089096    2.763994
    9.200000    1.098498    1.146832    2.558134
    9.300000    1.381227    1.403954    2.173534
    9.400000    1.596794    1.504650    2.053803
    9.500000    1.836515    1.829770    2.642468
    9.600000    2.102498    2.162978    2.806861
    9.700000    1.916609    1.916981    2.564451
    9.800000    1.435576    1.498853    2.586903
    9.900000    1.336973    1.325717    2.434241
   10.000000    1.483649    1.384706    2.152760
   10.100000    1.515107    1.441321    2.142939
   10.200000    1.518716    1.516500    2.424477
   10.300000    1.525444    1.641590    2.592094
   10.400000    1.789996    1.774891    2.156903
   10.500000    2.014673    1.932393    1.905100
   10.600000    2.090286    2.141916    1.791639
   10.700000    2.457580    2.528839    1.751608
   10.800000    2.594758    2.643138    1.881074
   10.900000    2.091489    2.129561    2.279317
   11.000000    1.799644    1.732814    2.562701
   11.500000    1.521411    1.669719    2.601530
   12.000000    1.492457    1.466399    1.798585
   12.500000    1.742529    1.739226    2.095206
   13.000000    2.119992    2.173944    2.080654
   13.500000    2.093148    2.059383    2.301324
   14.000000    2.214058    2.184357    2.425085
   14.500000    2.138864    2.156228    2.446165
   15.000000    2.222537    2.236517    2.346080
   15.500000    3.048018    2.969082    2.577214
   16.000000    2.321488    2.380730    2.466579
   16.500000    2.487616    2.508641    2.124153
   17.000000    2.235519    2.239144    1.942024
   17.500000    2.534907    2.535268    2.468122
   18.000000    2.198107    2.104690    2.118077
   18.500000    1.751990    1.713005    1.451053
   19.000000    1.566745    1.609143    1.421863
   19.500000    1.444833    1.485578    1.294390
   20.000000    1.242934    1.186489    1.192486
   20.500000    1.308827    1.261308    0.980131
   21.000000    1.055777    1.045235    1.074362
   21.500000    0.984456    0.976573    1.057371
   22.000000    0.902213    0.887230    0.882932
   22.500000    0.849846    0.879100    0.848800
   23.000000    0.852574    0.797883    0.737422
   23.500000    0.658431    0.668611    0.668398
   24.000000    0.624435    0.611232    0.627445
```

Every transition under 30 eV was moved up by the 0.703 eV that brings the gap to HSE06's, with its dipole kept, and ε₁ was found again. That takes the mean static permittivity from 6.93 to 5.97, with principal values from 5.62 to 6.15.

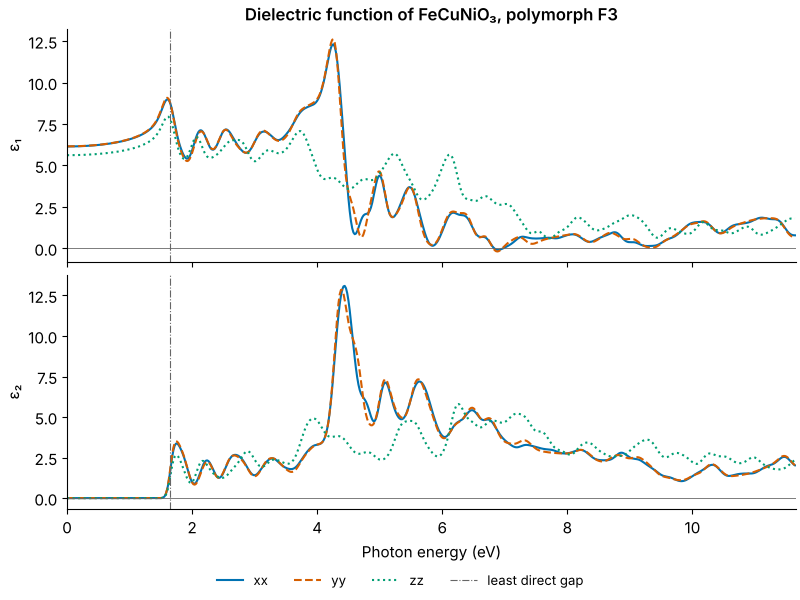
Ordering F3-126 (P1). The real (top) and imaginary (bottom) diagonal parts of the dielectric tensor from independent transitions in r²SCAN+rVV10+U, moved up by 0.70 eV to HSE06's gap, smoothed by 0.05 eV.

The table gives the tensor that results, in the axes above, each value as a mean over 0.02 eV. The complex index is n + ik = √ε, the absorption coefficient is α = 4πk/λ, and the reflectance face on is |(√ε − 1)/(√ε + 1)|². In the table n, k and α are those of the mean of the tensor's diagonal, and R is the mean over its three principal polarisations.

| Energy (eV) | ε₁ xx | ε₁ yy | ε₁ zz | ε₁ xy | ε₁ xz | ε₁ yz | ε₂ xx | ε₂ yy | ε₂ zz | ε₂ xy | ε₂ xz | ε₂ yz | n | k | α (1/µm) | R (%) |
| --- | --- | --- | --- | --- | --- | --- | --- | --- | --- | --- | --- | --- | --- | --- | --- | --- |
| 0.0 | 6.14 | 6.15 | 5.62 | 0.00 | 0.00 | 0.00 | 0.00 | 0.00 | 0.00 | 0.00 | 0.00 | 0.00 | 2.443 | 0.000 | 0.00 | 17.6 |
| 0.5 | 6.23 | 6.24 | 5.69 | 0.00 | 0.00 | 0.00 | 0.00 | 0.00 | 0.00 | 0.00 | 0.00 | 0.00 | 2.461 | 0.000 | 0.00 | 17.8 |
| 0.7 | 6.33 | 6.34 | 5.77 | 0.00 | 0.00 | 0.00 | 0.00 | 0.00 | 0.00 | 0.00 | 0.00 | 0.00 | 2.479 | 0.000 | 0.00 | 18.1 |
| 0.8 | 6.39 | 6.40 | 5.83 | 0.00 | 0.00 | 0.00 | 0.00 | 0.00 | 0.00 | 0.00 | 0.00 | 0.00 | 2.491 | 0.000 | 0.00 | 18.2 |
| 0.9 | 6.47 | 6.48 | 5.89 | 0.00 | 0.00 | 0.00 | 0.00 | 0.00 | 0.00 | 0.00 | 0.00 | 0.00 | 2.507 | 0.000 | 0.00 | 18.4 |
| 1.0 | 6.57 | 6.59 | 5.97 | 0.00 | 0.00 | 0.00 | 0.00 | 0.00 | 0.00 | 0.00 | 0.00 | 0.00 | 2.525 | 0.000 | 0.00 | 18.7 |
| 1.1 | 6.70 | 6.72 | 6.08 | 0.00 | 0.00 | 0.00 | 0.00 | 0.00 | 0.00 | 0.00 | 0.00 | 0.00 | 2.549 | 0.000 | 0.00 | 19.0 |
| 1.2 | 6.86 | 6.88 | 6.21 | 0.00 | 0.00 | 0.00 | 0.00 | 0.00 | 0.00 | 0.00 | 0.00 | 0.00 | 2.579 | 0.000 | 0.00 | 19.5 |
| 1.3 | 7.09 | 7.12 | 6.39 | 0.00 | 0.00 | 0.00 | 0.00 | 0.00 | 0.00 | 0.00 | 0.00 | 0.00 | 2.620 | 0.000 | 0.00 | 20.0 |
| 1.4 | 7.44 | 7.48 | 6.67 | 0.00 | -0.01 | 0.00 | 0.00 | 0.00 | 0.00 | 0.00 | 0.00 | 0.00 | 2.683 | 0.000 | 0.00 | 20.9 |
| 1.5 | 8.15 | 8.25 | 7.22 | 0.00 | -0.03 | -0.01 | 0.00 | 0.00 | 0.00 | 0.00 | 0.00 | 0.00 | 2.805 | 0.000 | 0.00 | 22.5 |
| 1.6 | 9.31 | 9.45 | 8.18 | 0.00 | -0.03 | -0.01 | 0.00 | 0.00 | 0.00 | 0.00 | 0.00 | 0.00 | 2.997 | 0.000 | 0.00 | 24.9 |
| 1.7 | 8.04 | 7.92 | 7.28 | -0.01 | 0.13 | 0.00 | 3.67 | 3.90 | 2.90 | 0.00 | -0.08 | -0.01 | 2.850 | 0.612 | 10.54 | 25.0 |
| 1.8 | 6.13 | 6.01 | 5.60 | -0.01 | 0.11 | 0.00 | 3.18 | 3.25 | 2.46 | -0.01 | 0.09 | -0.02 | 2.503 | 0.592 | 10.80 | 20.7 |
| 1.9 | 5.25 | 5.10 | 5.24 | 0.01 | -0.02 | 0.02 | 2.26 | 2.31 | 1.37 | -0.01 | 0.12 | 0.00 | 2.319 | 0.427 | 8.22 | 17.2 |
| 2.0 | 5.81 | 5.65 | 6.34 | 0.01 | -0.07 | 0.00 | 0.72 | 0.70 | 0.69 | 0.00 | 0.02 | 0.00 | 2.440 | 0.144 | 2.92 | 17.6 |
| 2.1 | 7.24 | 7.11 | 6.89 | -0.02 | -0.02 | 0.01 | 1.15 | 1.02 | 2.09 | 0.01 | -0.02 | 0.00 | 2.674 | 0.265 | 5.65 | 21.2 |
| 2.2 | 6.94 | 6.97 | 5.60 | -0.01 | 0.01 | 0.00 | 2.43 | 2.29 | 2.35 | -0.03 | 0.01 | 0.00 | 2.590 | 0.455 | 10.15 | 20.9 |
| 2.3 | 5.83 | 5.86 | 5.42 | 0.03 | 0.00 | 0.02 | 2.15 | 2.14 | 1.64 | 0.00 | 0.02 | 0.00 | 2.422 | 0.408 | 9.51 | 18.4 |
| 2.4 | 6.15 | 6.19 | 5.64 | 0.00 | -0.02 | 0.00 | 1.13 | 1.10 | 1.33 | 0.02 | 0.02 | 0.02 | 2.460 | 0.241 | 5.86 | 18.2 |
| 2.5 | 7.23 | 7.25 | 6.08 | -0.03 | -0.03 | -0.02 | 1.47 | 1.52 | 1.19 | -0.01 | 0.00 | 0.00 | 2.631 | 0.265 | 6.71 | 20.6 |
| 2.6 | 7.08 | 7.01 | 6.52 | 0.01 | 0.00 | 0.01 | 2.52 | 2.57 | 1.58 | -0.03 | -0.02 | 0.00 | 2.654 | 0.419 | 11.05 | 21.5 |
| 2.7 | 6.35 | 6.24 | 6.52 | 0.02 | 0.03 | -0.01 | 2.72 | 2.65 | 2.00 | 0.02 | 0.02 | 0.02 | 2.569 | 0.478 | 13.08 | 20.8 |
| 2.8 | 5.84 | 5.86 | 6.54 | -0.01 | 0.00 | -0.02 | 2.46 | 2.38 | 2.57 | 0.01 | 0.07 | -0.03 | 2.514 | 0.491 | 13.94 | 20.1 |
| 2.9 | 5.70 | 5.70 | 5.69 | -0.01 | -0.07 | 0.03 | 1.74 | 1.72 | 3.04 | -0.01 | 0.06 | -0.02 | 2.428 | 0.446 | 13.11 | 18.8 |
| 3.0 | 6.44 | 6.42 | 5.12 | 0.02 | -0.08 | 0.01 | 1.29 | 1.21 | 2.34 | -0.01 | -0.02 | 0.01 | 2.470 | 0.327 | 9.93 | 18.8 |
| 3.1 | 7.07 | 7.18 | 5.54 | -0.01 | -0.03 | 0.00 | 1.77 | 1.74 | 1.85 | 0.02 | -0.06 | -0.01 | 2.591 | 0.345 | 10.84 | 20.3 |
| 3.2 | 7.03 | 7.01 | 5.99 | -0.01 | 0.02 | 0.01 | 2.32 | 2.41 | 2.12 | -0.01 | -0.01 | 0.00 | 2.620 | 0.435 | 14.11 | 21.1 |
| 3.3 | 6.64 | 6.61 | 5.82 | -0.01 | -0.03 | 0.01 | 2.53 | 2.51 | 2.43 | -0.01 | 0.04 | 0.02 | 2.568 | 0.485 | 16.21 | 20.8 |
| 3.4 | 6.47 | 6.42 | 5.70 | 0.01 | -0.07 | -0.03 | 2.13 | 2.18 | 2.30 | -0.03 | -0.01 | 0.02 | 2.527 | 0.436 | 15.02 | 20.0 |
| 3.5 | 6.84 | 6.68 | 5.92 | 0.03 | -0.05 | -0.01 | 1.85 | 1.78 | 2.10 | 0.01 | -0.03 | -0.04 | 2.573 | 0.371 | 13.17 | 20.2 |
| 3.6 | 7.37 | 7.35 | 6.52 | -0.01 | -0.10 | 0.03 | 1.74 | 1.52 | 2.16 | 0.02 | 0.00 | -0.02 | 2.682 | 0.337 | 12.31 | 21.6 |
| 3.7 | 8.11 | 8.23 | 7.17 | 0.00 | -0.15 | 0.04 | 2.05 | 1.97 | 2.97 | -0.01 | -0.18 | 0.02 | 2.829 | 0.412 | 15.44 | 23.8 |
| 3.8 | 8.46 | 8.50 | 6.88 | 0.02 | 0.10 | -0.02 | 2.68 | 2.63 | 4.31 | 0.01 | -0.24 | 0.04 | 2.874 | 0.558 | 21.48 | 25.2 |
| 3.9 | 8.60 | 8.70 | 5.80 | 0.00 | 0.13 | -0.03 | 3.16 | 3.08 | 4.94 | 0.03 | -0.06 | 0.01 | 2.851 | 0.654 | 25.84 | 25.7 |
| 4.0 | 8.80 | 8.91 | 4.69 | -0.02 | 0.12 | -0.03 | 3.31 | 3.33 | 4.88 | 0.00 | -0.09 | -0.02 | 2.816 | 0.682 | 27.63 | 25.7 |
| 4.1 | 9.83 | 9.89 | 4.10 | -0.02 | 0.21 | 0.00 | 3.39 | 3.38 | 4.13 | 0.02 | 0.00 | -0.02 | 2.887 | 0.629 | 26.15 | 25.9 |
| 4.2 | 11.99 | 12.17 | 4.27 | -0.06 | 0.17 | -0.01 | 4.81 | 4.75 | 3.71 | -0.03 | 0.14 | -0.01 | 3.157 | 0.701 | 29.83 | 28.5 |
| 4.3 | 12.51 | 13.03 | 4.24 | 0.02 | 0.02 | 0.02 | 9.81 | 10.48 | 3.85 | -0.07 | 0.25 | -0.04 | 3.369 | 1.194 | 52.05 | 32.6 |
| 4.4 | 8.02 | 6.23 | 3.83 | 0.05 | -0.19 | 0.05 | 13.36 | 13.73 | 3.79 | -0.01 | 0.15 | 0.02 | 2.996 | 1.718 | 76.60 | 34.4 |
| 4.5 | 2.56 | 3.21 | 3.51 | 0.04 | -0.19 | -0.01 | 12.67 | 10.48 | 3.30 | 0.03 | -0.09 | 0.03 | 2.494 | 1.768 | 80.64 | 33.0 |
| 4.6 | 0.37 | 2.24 | 3.74 | -0.02 | 0.02 | -0.01 | 8.36 | 9.67 | 2.77 | 0.05 | -0.12 | 0.01 | 2.164 | 1.602 | 74.69 | 30.7 |
| 4.7 | 1.89 | 0.09 | 4.14 | -0.05 | 0.01 | -0.02 | 6.14 | 7.26 | 2.72 | -0.02 | -0.04 | 0.00 | 1.973 | 1.362 | 64.86 | 27.4 |
| 4.8 | 1.98 | 1.87 | 4.19 | 0.03 | 0.05 | 0.00 | 6.05 | 4.56 | 2.89 | -0.04 | -0.05 | -0.02 | 1.989 | 1.131 | 55.04 | 23.0 |
| 4.9 | 2.93 | 3.56 | 4.06 | 0.01 | 0.04 | 0.01 | 4.24 | 4.29 | 2.67 | 0.01 | 0.02 | -0.01 | 2.078 | 0.898 | 44.58 | 19.5 |
| 5.0 | 4.99 | 5.22 | 4.48 | 0.02 | 0.00 | 0.00 | 6.00 | 6.16 | 2.32 | -0.02 | 0.00 | 0.00 | 2.426 | 0.995 | 50.41 | 23.6 |
| 5.1 | 2.75 | 2.76 | 5.13 | 0.02 | 0.03 | 0.03 | 7.57 | 7.79 | 2.44 | 0.03 | -0.01 | 0.01 | 2.287 | 1.297 | 67.06 | 27.6 |
| 5.2 | 1.66 | 1.71 | 5.76 | -0.02 | 0.02 | -0.01 | 5.85 | 5.93 | 3.10 | 0.01 | 0.02 | 0.03 | 2.105 | 1.178 | 62.08 | 26.0 |
| 5.3 | 2.31 | 2.23 | 5.60 | 0.01 | 0.00 | -0.02 | 4.87 | 5.10 | 4.32 | 0.00 | 0.01 | 0.00 | 2.147 | 1.109 | 59.58 | 24.0 |
| 5.4 | 3.38 | 3.17 | 4.63 | 0.00 | -0.02 | -0.01 | 4.86 | 4.82 | 4.75 | 0.00 | 0.02 | -0.02 | 2.215 | 1.086 | 59.44 | 23.2 |
| 5.5 | 3.88 | 4.03 | 4.06 | 0.01 | -0.03 | 0.03 | 6.16 | 6.15 | 4.78 | 0.03 | -0.02 | 0.00 | 2.339 | 1.217 | 67.86 | 25.9 |
| 5.6 | 2.67 | 2.47 | 3.15 | -0.04 | -0.02 | 0.00 | 7.30 | 7.59 | 4.59 | 0.01 | -0.07 | 0.02 | 2.216 | 1.465 | 83.17 | 28.8 |
| 5.7 | 1.15 | 0.76 | 2.86 | 0.00 | 0.10 | -0.03 | 7.08 | 6.90 | 3.61 | -0.01 | -0.06 | 0.01 | 1.958 | 1.498 | 86.51 | 28.6 |
| 5.8 | 0.09 | 0.17 | 3.19 | 0.00 | 0.06 | -0.02 | 5.92 | 5.61 | 2.98 | 0.00 | 0.05 | -0.04 | 1.750 | 1.383 | 81.27 | 27.1 |
| 5.9 | 0.21 | 0.24 | 3.84 | -0.02 | 0.01 | 0.02 | 4.55 | 4.45 | 2.52 | 0.00 | 0.00 | -0.02 | 1.663 | 1.155 | 69.07 | 24.0 |
| 6.0 | 0.99 | 1.12 | 4.91 | -0.01 | 0.06 | 0.02 | 3.72 | 3.59 | 2.67 | -0.01 | 0.01 | 0.00 | 1.789 | 0.929 | 56.47 | 20.2 |
| 6.1 | 2.03 | 2.14 | 5.82 | 0.00 | 0.04 | 0.02 | 3.85 | 3.86 | 3.77 | -0.04 | 0.08 | 0.00 | 2.050 | 0.934 | 57.73 | 20.7 |
| 6.2 | 2.18 | 2.23 | 5.23 | 0.05 | -0.04 | 0.01 | 4.62 | 4.58 | 5.74 | 0.00 | 0.07 | 0.03 | 2.138 | 1.165 | 73.20 | 24.1 |
| 6.3 | 1.97 | 2.09 | 3.27 | -0.01 | -0.04 | -0.02 | 4.73 | 4.72 | 5.77 | 0.04 | 0.01 | 0.03 | 2.009 | 1.263 | 80.62 | 24.6 |
| 6.4 | 1.95 | 2.12 | 2.96 | -0.02 | -0.05 | -0.05 | 5.25 | 5.32 | 4.85 | -0.02 | -0.01 | -0.01 | 1.999 | 1.286 | 83.40 | 25.0 |
| 6.5 | 1.09 | 1.07 | 2.84 | 0.03 | -0.01 | 0.00 | 5.52 | 5.72 | 4.70 | 0.00 | -0.05 | -0.04 | 1.901 | 1.397 | 92.01 | 27.0 |
| 6.6 | 0.59 | 0.53 | 2.95 | -0.01 | 0.02 | 0.00 | 4.87 | 4.83 | 4.25 | 0.03 | -0.06 | -0.03 | 1.761 | 1.320 | 88.31 | 25.7 |
| 6.7 | 0.77 | 0.86 | 3.23 | -0.02 | 0.09 | 0.05 | 4.84 | 4.88 | 4.59 | -0.02 | -0.04 | -0.02 | 1.824 | 1.307 | 88.79 | 25.6 |
| 6.8 | 0.04 | 0.00 | 2.87 | 0.01 | 0.09 | 0.01 | 4.76 | 4.92 | 4.83 | 0.00 | 0.04 | 0.05 | 1.718 | 1.408 | 97.01 | 28.0 |
| 6.9 | -0.14 | -0.27 | 2.59 | -0.01 | 0.04 | -0.01 | 4.01 | 3.92 | 4.69 | 0.00 | 0.07 | 0.01 | 1.580 | 1.330 | 93.04 | 26.9 |
| 7.0 | 0.04 | 0.18 | 2.69 | 0.00 | 0.03 | -0.01 | 3.55 | 3.43 | 4.62 | -0.01 | 0.05 | 0.01 | 1.575 | 1.228 | 87.11 | 24.3 |
| 7.1 | 0.23 | 0.45 | 2.60 | 0.01 | 0.04 | -0.02 | 3.26 | 3.35 | 5.07 | -0.02 | 0.12 | -0.03 | 1.603 | 1.215 | 87.42 | 23.5 |
| 7.2 | 0.59 | 0.70 | 1.97 | 0.03 | -0.08 | 0.04 | 3.07 | 3.35 | 5.25 | 0.02 | 0.14 | -0.02 | 1.601 | 1.215 | 88.69 | 22.5 |
| 7.3 | 0.73 | 0.60 | 1.44 | -0.02 | -0.16 | 0.03 | 3.30 | 3.64 | 5.12 | 0.03 | 0.01 | 0.04 | 1.589 | 1.266 | 93.64 | 23.5 |
| 7.4 | 0.60 | 0.24 | 0.83 | -0.02 | -0.03 | -0.04 | 3.26 | 3.39 | 4.64 | -0.02 | -0.08 | 0.01 | 1.476 | 1.274 | 95.59 | 23.9 |
| 7.5 | 0.58 | 0.31 | 1.04 | 0.02 | -0.01 | 0.00 | 3.15 | 3.01 | 4.02 | -0.02 | 0.01 | -0.03 | 1.431 | 1.186 | 90.13 | 21.9 |
| 7.6 | 0.61 | 0.50 | 0.90 | 0.01 | -0.04 | 0.02 | 3.04 | 2.88 | 4.18 | 0.01 | 0.01 | 0.00 | 1.432 | 1.176 | 90.58 | 21.5 |
| 7.7 | 0.65 | 0.60 | 0.52 | 0.00 | -0.08 | 0.01 | 3.00 | 2.82 | 3.64 | 0.01 | -0.03 | 0.03 | 1.378 | 1.144 | 89.29 | 20.8 |
| 7.8 | 0.58 | 0.68 | 0.77 | -0.02 | -0.03 | -0.04 | 2.94 | 2.78 | 3.03 | 0.00 | -0.12 | 0.02 | 1.355 | 1.077 | 85.14 | 19.2 |
| 7.9 | 0.66 | 0.75 | 1.08 | 0.01 | 0.08 | -0.02 | 2.75 | 2.76 | 2.95 | -0.02 | -0.09 | -0.04 | 1.372 | 1.027 | 82.22 | 17.9 |
| 8.0 | 0.80 | 0.81 | 1.22 | 0.01 | 0.12 | 0.02 | 2.75 | 2.74 | 2.70 | 0.03 | 0.00 | -0.01 | 1.384 | 0.987 | 80.00 | 16.9 |
| 8.1 | 0.87 | 0.89 | 1.79 | -0.04 | 0.07 | 0.01 | 2.86 | 2.83 | 2.69 | 0.00 | 0.08 | 0.00 | 1.452 | 0.962 | 79.01 | 16.6 |
| 8.2 | 0.70 | 0.75 | 1.89 | 0.00 | 0.00 | 0.00 | 3.01 | 3.00 | 3.23 | -0.05 | 0.08 | 0.02 | 1.481 | 1.041 | 86.50 | 18.6 |
| 8.3 | 0.40 | 0.43 | 1.56 | 0.03 | 0.00 | -0.02 | 2.87 | 2.90 | 3.46 | 0.00 | 0.06 | -0.01 | 1.410 | 1.091 | 91.77 | 20.0 |
| 8.4 | 0.38 | 0.33 | 1.14 | 0.00 | -0.08 | 0.01 | 2.49 | 2.54 | 3.35 | 0.02 | 0.08 | -0.01 | 1.319 | 1.059 | 90.19 | 19.2 |
| 8.5 | 0.61 | 0.55 | 1.07 | -0.01 | -0.11 | 0.00 | 2.33 | 2.27 | 2.92 | -0.01 | -0.03 | 0.01 | 1.296 | 0.969 | 83.44 | 16.7 |
| 8.6 | 0.75 | 0.82 | 1.19 | 0.00 | -0.05 | 0.00 | 2.33 | 2.25 | 2.71 | 0.00 | -0.08 | 0.01 | 1.326 | 0.917 | 79.92 | 15.2 |
| 8.7 | 0.92 | 0.98 | 1.43 | -0.01 | 0.02 | -0.02 | 2.35 | 2.49 | 2.53 | 0.00 | -0.08 | 0.01 | 1.379 | 0.890 | 78.52 | 14.6 |
| 8.8 | 1.00 | 0.77 | 1.62 | 0.00 | 0.06 | -0.03 | 2.72 | 2.69 | 2.61 | -0.01 | -0.02 | -0.02 | 1.420 | 0.942 | 83.98 | 16.0 |
| 8.9 | 0.48 | 0.53 | 1.82 | 0.01 | 0.03 | 0.03 | 2.83 | 2.58 | 2.59 | 0.01 | 0.03 | -0.03 | 1.374 | 0.971 | 87.57 | 17.3 |
| 9.0 | 0.34 | 0.58 | 2.04 | 0.00 | -0.01 | 0.02 | 2.46 | 2.40 | 2.93 | 0.00 | 0.01 | 0.03 | 1.373 | 0.946 | 86.34 | 17.0 |
| 9.1 | 0.38 | 0.51 | 1.92 | 0.00 | 0.01 | -0.02 | 2.43 | 2.57 | 3.27 | 0.00 | -0.01 | 0.00 | 1.387 | 0.993 | 91.63 | 18.0 |
| 9.2 | 0.14 | 0.17 | 1.65 | 0.00 | 0.02 | 0.01 | 2.27 | 2.42 | 3.54 | 0.00 | 0.02 | -0.01 | 1.319 | 1.041 | 97.08 | 19.6 |
| 9.3 | 0.14 | 0.04 | 1.16 | 0.00 | 0.02 | 0.00 | 1.97 | 2.09 | 3.66 | -0.02 | 0.02 | 0.01 | 1.237 | 1.041 | 98.13 | 19.7 |
| 9.4 | 0.14 | 0.02 | 0.60 | 0.02 | -0.01 | 0.01 | 1.74 | 1.71 | 3.25 | -0.01 | 0.05 | -0.01 | 1.119 | 0.999 | 95.17 | 19.0 |
| 9.5 | 0.30 | 0.29 | 0.69 | 0.02 | -0.04 | 0.00 | 1.40 | 1.34 | 2.59 | 0.01 | 0.02 | 0.01 | 1.061 | 0.837 | 80.57 | 14.6 |
| 9.6 | 0.57 | 0.55 | 1.19 | 0.00 | -0.05 | 0.00 | 1.33 | 1.29 | 2.47 | 0.02 | -0.01 | -0.01 | 1.147 | 0.740 | 72.03 | 11.3 |
| 9.7 | 0.65 | 0.72 | 1.22 | -0.01 | -0.02 | 0.02 | 1.20 | 1.16 | 2.81 | 0.00 | -0.04 | 0.00 | 1.182 | 0.729 | 71.63 | 10.6 |
| 9.8 | 0.95 | 0.99 | 0.96 | 0.00 | 0.01 | 0.00 | 1.02 | 1.09 | 2.76 | 0.00 | -0.03 | 0.02 | 1.195 | 0.679 | 67.40 | 9.1 |
| 9.9 | 1.34 | 1.32 | 0.86 | -0.01 | -0.01 | -0.02 | 1.09 | 1.14 | 2.56 | 0.00 | 0.00 | 0.00 | 1.255 | 0.635 | 63.75 | 8.7 |
| 10.0 | 1.56 | 1.50 | 0.91 | 0.00 | -0.02 | -0.01 | 1.37 | 1.39 | 2.19 | 0.00 | -0.04 | -0.01 | 1.311 | 0.629 | 63.79 | 9.0 |
| 10.1 | 1.58 | 1.54 | 1.45 | -0.01 | 0.01 | 0.00 | 1.59 | 1.51 | 2.06 | 0.00 | -0.05 | 0.00 | 1.382 | 0.621 | 63.62 | 8.8 |
| 10.2 | 1.60 | 1.70 | 1.65 | 0.00 | 0.06 | -0.01 | 1.82 | 1.81 | 2.63 | -0.01 | -0.04 | -0.01 | 1.468 | 0.712 | 73.61 | 11.0 |
| 10.3 | 1.35 | 1.33 | 1.18 | 0.01 | 0.10 | 0.01 | 2.10 | 2.16 | 2.80 | -0.01 | 0.04 | -0.02 | 1.409 | 0.835 | 87.21 | 13.3 |
| 10.4 | 0.89 | 0.90 | 1.09 | 0.02 | 0.00 | 0.01 | 1.94 | 1.94 | 2.56 | 0.01 | 0.11 | 0.00 | 1.287 | 0.833 | 87.84 | 13.1 |
| 10.5 | 0.94 | 0.90 | 1.08 | 0.00 | -0.07 | 0.00 | 1.45 | 1.51 | 2.60 | 0.02 | 0.03 | 0.00 | 1.237 | 0.748 | 79.57 | 10.9 |
| 10.6 | 1.30 | 1.21 | 0.86 | -0.01 | -0.04 | 0.01 | 1.34 | 1.33 | 2.45 | 0.00 | -0.03 | 0.01 | 1.258 | 0.679 | 72.90 | 9.5 |
| 10.7 | 1.44 | 1.40 | 0.99 | -0.01 | 0.00 | -0.01 | 1.47 | 1.38 | 2.16 | -0.01 | -0.04 | 0.01 | 1.300 | 0.643 | 69.75 | 9.0 |
| 10.8 | 1.49 | 1.53 | 1.23 | 0.00 | 0.03 | 0.00 | 1.51 | 1.43 | 2.14 | 0.00 | -0.02 | -0.01 | 1.347 | 0.630 | 68.97 | 8.9 |
| 10.9 | 1.54 | 1.64 | 1.36 | 0.00 | 0.02 | 0.01 | 1.52 | 1.51 | 2.40 | 0.00 | 0.00 | 0.01 | 1.393 | 0.650 | 71.82 | 9.5 |
| 11.0 | 1.73 | 1.75 | 0.97 | 0.00 | 0.00 | -0.01 | 1.53 | 1.63 | 2.58 | 0.00 | 0.00 | 0.01 | 1.397 | 0.685 | 76.37 | 10.5 |
| 11.1 | 1.88 | 1.79 | 0.78 | -0.01 | 0.01 | -0.01 | 1.78 | 1.77 | 2.17 | 0.00 | -0.02 | -0.02 | 1.396 | 0.684 | 76.94 | 10.8 |
| 11.2 | 1.78 | 1.82 | 0.94 | 0.00 | 0.06 | 0.02 | 2.01 | 1.94 | 1.92 | -0.03 | 0.01 | -0.02 | 1.412 | 0.693 | 78.69 | 10.7 |
| 11.3 | 1.76 | 1.82 | 1.14 | 0.03 | 0.02 | 0.02 | 2.08 | 2.13 | 1.79 | -0.01 | 0.07 | 0.01 | 1.435 | 0.697 | 79.84 | 10.7 |
| 11.4 | 1.69 | 1.67 | 1.39 | 0.02 | -0.06 | 0.00 | 2.45 | 2.52 | 1.75 | 0.02 | 0.05 | 0.01 | 1.471 | 0.762 | 87.99 | 11.9 |
| 11.5 | 1.08 | 1.05 | 1.69 | -0.01 | -0.05 | 0.01 | 2.60 | 2.66 | 1.87 | 0.02 | -0.02 | 0.01 | 1.408 | 0.844 | 98.33 | 13.7 |
| 11.6 | 0.74 | 0.63 | 1.84 | -0.02 | -0.02 | -0.01 | 2.10 | 2.13 | 2.26 | -0.01 | -0.04 | 0.01 | 1.321 | 0.819 | 96.31 | 13.5 |
| 12.0 | 1.12 | 1.24 | 1.34 | -0.02 | -0.01 | -0.01 | 1.44 | 1.30 | 2.34 | 0.02 | 0.00 | -0.01 | 1.290 | 0.657 | 79.90 | 9.0 |
| 12.5 | 1.35 | 1.28 | 0.82 | -0.02 | -0.01 | 0.01 | 1.72 | 1.60 | 2.13 | 0.01 | 0.00 | 0.00 | 1.284 | 0.706 | 89.47 | 10.3 |
| 13.0 | 1.76 | 1.73 | 1.27 | 0.02 | 0.01 | 0.00 | 1.70 | 1.81 | 2.21 | 0.02 | 0.04 | 0.01 | 1.426 | 0.669 | 88.11 | 10.1 |
| 13.5 | 1.85 | 1.84 | 1.25 | 0.02 | -0.03 | 0.01 | 1.83 | 1.74 | 1.79 | -0.03 | 0.04 | 0.00 | 1.427 | 0.625 | 85.46 | 9.3 |
| 14.0 | 1.43 | 1.43 | 1.45 | -0.06 | -0.01 | 0.00 | 2.48 | 2.32 | 2.59 | 0.02 | -0.01 | -0.04 | 1.464 | 0.842 | 119.41 | 13.6 |
| 14.5 | 1.59 | 1.51 | 1.23 | -0.03 | 0.00 | 0.02 | 1.98 | 2.09 | 2.10 | -0.03 | 0.00 | -0.04 | 1.407 | 0.731 | 107.47 | 11.1 |
| 15.0 | 1.19 | 1.23 | 1.03 | 0.02 | 0.00 | -0.02 | 2.34 | 2.36 | 2.43 | 0.03 | -0.01 | 0.03 | 1.377 | 0.863 | 131.27 | 13.9 |
| 15.5 | 1.23 | 1.16 | 0.60 | 0.02 | 0.00 | 0.00 | 2.25 | 2.25 | 2.54 | -0.02 | 0.01 | 0.02 | 1.331 | 0.882 | 138.54 | 14.5 |
| 16.0 | 1.48 | 1.53 | 0.99 | 0.02 | 0.00 | 0.02 | 2.44 | 2.47 | 2.57 | 0.00 | -0.03 | 0.00 | 1.442 | 0.865 | 140.23 | 14.2 |
| 16.5 | 0.61 | 0.64 | 0.63 | -0.01 | -0.02 | 0.01 | 2.33 | 2.43 | 2.40 | 0.01 | 0.02 | 0.02 | 1.244 | 0.960 | 160.59 | 16.5 |
| 17.0 | 0.51 | 0.66 | 0.28 | 0.03 | 0.00 | -0.01 | 2.43 | 2.41 | 2.11 | -0.02 | 0.00 | -0.03 | 1.194 | 0.970 | 167.10 | 17.1 |
| 17.5 | 0.37 | 0.37 | 0.20 | 0.01 | 0.03 | 0.00 | 2.31 | 2.29 | 2.48 | -0.04 | -0.05 | 0.00 | 1.161 | 1.017 | 180.35 | 18.6 |
| 18.0 | 0.43 | 0.44 | 0.52 | 0.01 | -0.02 | 0.01 | 2.34 | 2.38 | 1.93 | 0.03 | 0.00 | 0.00 | 1.167 | 0.949 | 173.08 | 16.5 |
| 18.5 | 0.03 | -0.16 | -0.03 | 0.04 | 0.01 | 0.01 | 2.31 | 2.29 | 2.47 | 0.01 | 0.02 | 0.03 | 1.073 | 1.098 | 205.92 | 22.0 |
| 19.0 | -0.24 | -0.26 | -0.61 | 0.02 | 0.01 | 0.00 | 1.94 | 1.94 | 1.57 | 0.00 | -0.01 | -0.02 | 0.861 | 1.054 | 203.04 | 25.2 |
| 19.5 | -0.36 | -0.35 | -0.33 | 0.01 | -0.01 | 0.00 | 1.76 | 1.73 | 1.51 | 0.00 | -0.03 | 0.00 | 0.824 | 1.012 | 200.07 | 24.3 |
| 20.0 | -0.29 | -0.28 | -0.27 | 0.00 | -0.02 | 0.01 | 1.53 | 1.50 | 1.30 | 0.01 | 0.00 | 0.01 | 0.771 | 0.935 | 189.47 | 23.1 |
| 20.5 | -0.27 | -0.29 | -0.24 | 0.00 | 0.00 | -0.01 | 1.38 | 1.41 | 1.38 | 0.00 | 0.00 | 0.00 | 0.759 | 0.917 | 190.54 | 22.8 |
| 21.0 | -0.21 | -0.24 | -0.28 | -0.02 | 0.01 | 0.00 | 1.21 | 1.27 | 1.12 | -0.01 | -0.01 | 0.00 | 0.701 | 0.858 | 182.57 | 22.8 |
| 21.5 | -0.27 | -0.27 | -0.01 | -0.01 | 0.02 | 0.01 | 1.34 | 1.32 | 0.94 | 0.01 | 0.01 | 0.00 | 0.719 | 0.835 | 181.96 | 21.1 |
| 22.0 | -0.25 | -0.22 | -0.08 | 0.00 | -0.01 | 0.00 | 1.01 | 1.02 | 1.02 | -0.01 | 0.03 | 0.01 | 0.651 | 0.779 | 173.73 | 21.9 |
| 22.5 | -0.15 | -0.17 | -0.15 | 0.00 | 0.01 | 0.01 | 1.00 | 1.02 | 0.96 | 0.00 | 0.00 | 0.01 | 0.651 | 0.762 | 173.71 | 21.2 |
| 23.0 | -0.11 | -0.09 | -0.09 | 0.01 | 0.00 | -0.01 | 0.84 | 0.87 | 0.79 | -0.01 | 0.01 | -0.01 | 0.609 | 0.684 | 159.36 | 20.3 |
| 23.5 | -0.14 | -0.14 | -0.04 | 0.01 | 0.01 | 0.00 | 0.85 | 0.85 | 0.75 | 0.00 | 0.02 | -0.01 | 0.599 | 0.682 | 162.43 | 20.7 |
| 24.0 | -0.14 | -0.15 | 0.02 | 0.00 | 0.00 | 0.00 | 0.68 | 0.71 | 0.70 | 0.00 | 0.00 | 0.01 | 0.554 | 0.628 | 152.73 | 21.2 |
| 24.5 | -0.04 | -0.02 | 0.03 | 0.00 | 0.02 | 0.00 | 0.66 | 0.65 | 0.70 | 0.00 | 0.01 | 0.00 | 0.574 | 0.583 | 144.82 | 18.6 |
| 25.0 | 0.02 | 0.02 | 0.00 | 0.00 | -0.02 | 0.00 | 0.60 | 0.63 | 0.55 | 0.00 | 0.02 | -0.01 | 0.549 | 0.538 | 136.24 | 18.3 |

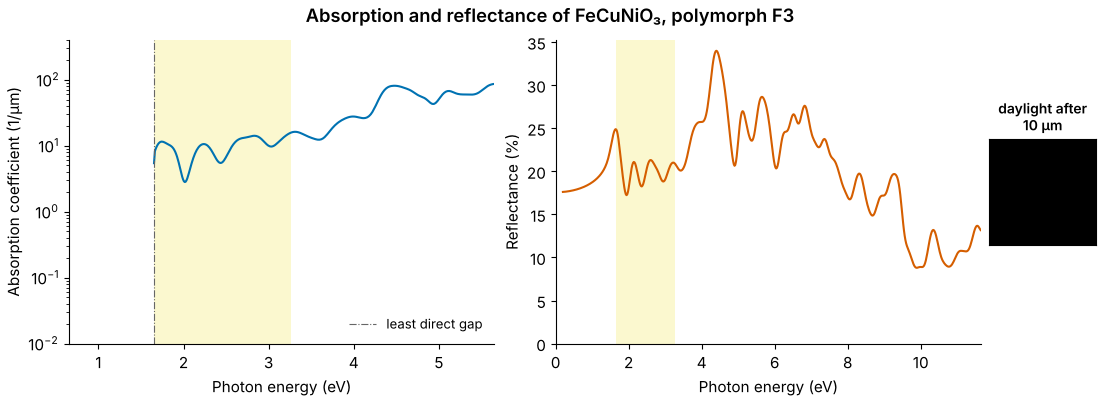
Ordering F3-126 (P1). The absorption coefficient of the mean permittivity (left), and the reflectance face on as a mean over polarisations, smoothed by 0.05 eV (middle), moved up by 0.70 eV to HSE06's gap. Yellow marks the visible range. The square is the colour of daylight after 10 µm of the crystal, with no loss to reflection.

Daylight that has passed 10 µm of the crystal has the CIELAB coordinates L* 0, a* 0, b* 0, which is black. With no shift it has L* 0, a* 0, b* 0, which is black. Daylight and the eye are the CIE's standards, D65 and the observer of 1931.

These are the most prominent peaks of the mean ε₂ between bands below 12 eV, after smoothing by 0.1 eV. The shares are those of the transitions within 0.25 eV of each, by the shells on which they start and end.

| Energy (eV) | ε₂ | Largest shares |
| --- | --- | --- |
| 1.78 | 2.54 | Cu d → Fe d 64% |
| 2.76 | 2.36 | Cu d → Fe d 69% |
| 4.42 | 8.90 | Cu d → Ni d 18%, Cu d → Fe d 17% and Cu d → Cu p 15% |
| 5.60 | 5.95 | O p → Fe d 15%, Cu d → Ni d 10% and Cu d → O p 10% |
| 6.42 | 5.13 | O p → Fe d 20% and Cu d → Cu p 14% |
| 10.32 | 2.17 | O p → Ni d 9% |

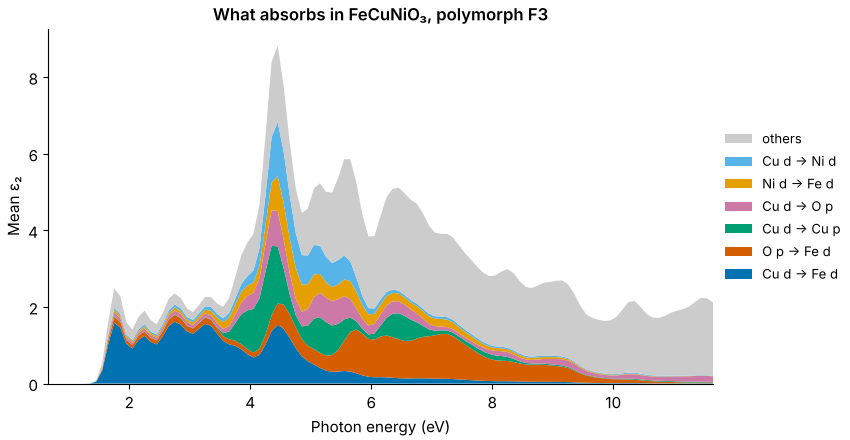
Ordering F3-126 (P1). The mean ε₂, moved up by 0.70 eV to HSE06's gap, smoothed by 0.1 eV and split by the shells on which its transitions start and end. The shares are those at the coarser mesh's points, by the states' weights in the atoms' spheres.

#### Energy loss and films

A fast electron loses energy in proportion to −Im(1/ε), which peaks at a plasmon, where ε₁ passes through zero. A peak at which ε₁ stays far from zero comes from transitions between bands, and the main plasmon can lie above the range shown. Local fields, which are left out, move such peaks, and transitions above 30 eV count here only by their static part. The curve is highest near the end of its range, and isn't reliable there, since local fields can damp such a rise strongly and the calculated bands are running out.

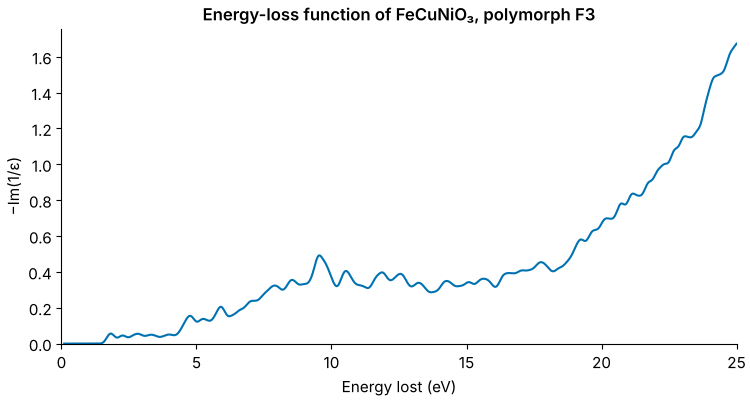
Ordering F3-126 (P1). The loss function of the mean permittivity, as fast electrons would see it at small angles, moved up by 0.70 eV to HSE06's gap, smoothed by 0.1 eV.

| Peak (eV) | −Im(1/ε) | ε₁ there | ε₂ there |
| --- | --- | --- | --- |
| 9.56 | 0.49 | 0.66 | 1.68 |

A free-standing film of thickness d passes the share |(1 − r²) e^(iδ) / (1 − r² e^(2iδ))|² of the light, with r = (√ε − 1)/(√ε + 1) and δ = 2π √ε d/λ. The table gives it in %, for the mean permittivity.

| Wavelength (nm) | 50 nm | 200 nm | 1000 nm |
| --- | --- | --- | --- |
| 193 | 1.1 | 0.0 | 0.0 |
| 248 | 5.7 | 0.0 | 0.0 |
| 355 | 33.8 | 4.7 | 0.0 |
| 405 | 35.1 | 8.5 | 0.0 |
| 486 | 32.1 | 10.6 | 0.0 |
| 589 | 34.8 | 20.6 | 0.2 |
| 656 | 37.8 | 11.7 | 0.0 |
| 1064 | 64.1 | 98.6 | 75.8 |
| 1550 | 79.6 | 53.0 | 70.1 |
| 2500 | 91.1 | 51.5 | 99.0 |

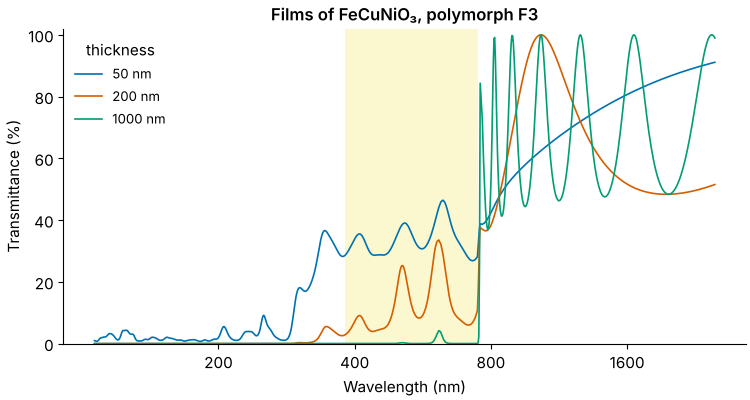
Ordering F3-126 (P1). The transmittance of free-standing films of fine grains, with their interference fringes, moved up by 0.70 eV to HSE06's gap. Yellow marks the visible range.

#### Refractive index

Under the gap the principal indices are the roots of the tensor's eigenvalues, and the birefringence is the greatest less the least. The lattice's part, which lowers the index in the infrared, is left out.

| Wavelength (nm) | Least | Middle | Greatest | Mean | Birefringence |
| --- | --- | --- | --- | --- | --- |
| 1064 | 2.482 | 2.608 | 2.611 | 2.567 | 0.129 |
| 1550 | 2.414 | 2.528 | 2.530 | 2.491 | 0.117 |
| 2500 | 2.385 | 2.496 | 2.498 | 2.460 | 0.112 |
| 5000 | 2.374 | 2.483 | 2.484 | 2.447 | 0.110 |

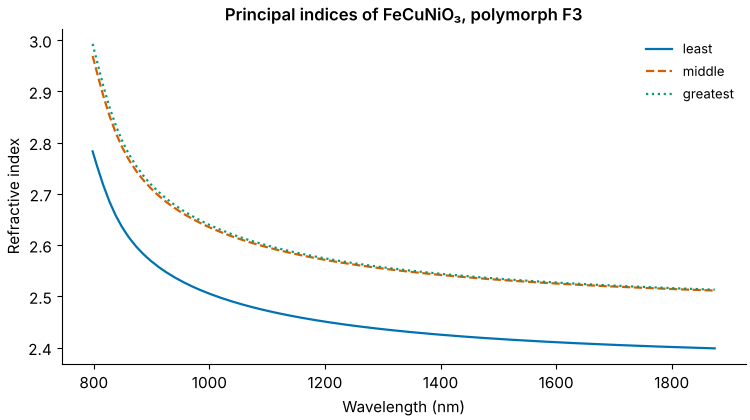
Ordering F3-126 (P1). The three principal refractive indices where the crystal doesn't absorb by direct transitions, moved up by 0.70 eV to HSE06's gap. The lattice's part is left out.

Up to 1.24 eV the mean permittivity fits Sellmeier's form n² = 4.6655 + 1.3063 λ²/(λ² − 0.36541), with λ in µm, and misses by 1.3e-03 as a root mean square. From it come the group index, n − λ dn/dλ, and the dispersion of the group velocity, λ³/(2πc²) d²n/dλ². The lattice's part, which turns the dispersion negative in the infrared, is left out.

| Wavelength (nm) | Index | Group index | Dispersion (fs²/mm) |
| --- | --- | --- | --- |
| 1064 | 2.568 | 2.926 | 3215 |
| 1550 | 2.491 | 2.602 | 1118 |
| 2500 | 2.460 | 2.495 | 501 |

#### As a solar absorber

A film of thickness d with a mirror behind it absorbs the share 1 − exp(−2αd) of each energy in the standard spectrum AM1.5G (ASTM G173, 1000 W/m²), which gives its short-circuit current J. Its dark current is taken as the emission of a perfect absorber with its gap of 1.6201 eV, without spin–orbit coupling, at 300 K: J₀ = 2πq (kT)³ (x² + 2x + 2) exp(−x)/(h³c²) = 6.74e-22 mA/cm², with q the electron's charge and x the gap over kT. So a weak edge lowers the current, and isn't allowed to raise the open-circuit voltage, V = kT ln(J/J₀ + 1)/q. The efficiency is the greatest power on the diode's curve, J × V × the fill factor, over the sunlight's. All the sunlight above the gap would give 24.8 mA/cm² and 30.2%, which is Shockley and Queisser's limit. Defects, reflection and transport are left out.

| Thickness (nm) | J (mA/cm²) | Share of the light above the gap (%) | V (V) | Fill factor | Efficiency (%) |
| --- | --- | --- | --- | --- | --- |
| 50 | 13.80 | 56 | 1.328 | 0.905 | 16.6 |
| 100 | 19.17 | 77 | 1.337 | 0.906 | 23.2 |
| 200 | 22.54 | 91 | 1.341 | 0.906 | 27.4 |
| 500 | 23.81 | 96 | 1.342 | 0.906 | 28.9 |
| 1000 | 23.91 | 96 | 1.342 | 0.906 | 29.1 |
| 2000 | 23.92 | 96 | 1.342 | 0.906 | 29.1 |
| 5000 | 23.92 | 96 | 1.342 | 0.906 | 29.1 |

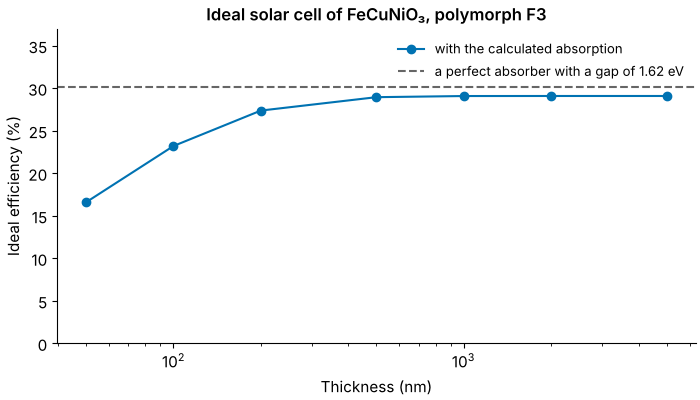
Ordering F3-126 (P1). An ideal solar cell's efficiency against the film's thickness, with two passes of the light and a perfect absorber's dark current.

#### Error bars

Each value was found again from the coarser mesh's spectrum, and with the gap raised by its own error bar. Its error bar is the root of the sum of the two changes' squares. That covers the sampling of the Brillouin zone alone, and not along a₃, where both meshes have the same count. The last column has each value with r²SCAN+rVV10+U's own gap, and so shows how much it hangs on the functional. Neither covers excitons, local fields or the lattice's motion.

|  | Finer mesh | Coarser mesh | Gap raised by its error bar | ± | Shifted by 1.12 eV | With no shift |
| --- | --- | --- | --- | --- | --- | --- |
| Mean electronic permittivity after the shift | 5.970 | 6.269 | 5.516 | 0.544 | 5.576 | 6.931 |
| Least principal permittivity | 5.617 | 5.685 | 5.210 | 0.413 | 5.264 | 6.473 |
| Greatest principal permittivity | 6.150 | 6.564 | 5.671 | 0.633 | 5.734 | 7.167 |
| Mean index at 1064 nm | 2.5670 | 2.6619 | 2.4134 | 0.1806 | 2.4313 | – |
| Birefringence at 1064 nm without local fields | 0.1295 | 0.2102 | 0.1080 | 0.0836 | 0.1103 | – |
| Energy at which absorption first reaches 1 per µm (eV) | 1.654 | 1.654 | 2.149 | 0.496 | 2.076 | 0.951 |
| Absorption 0.5 eV above the least direct gap (1/µm) | 8.50 | 7.71 | 10.59 | 2.23 | 10.28 | 5.58 |
| Absorption 1 eV above the least direct gap (1/µm) | 12.54 | 6.04 | 15.06 | 6.97 | 14.68 | 9.01 |
| Ideal solar efficiency of a 500 nm film (%) | 28.94 | 28.99 | 19.21 | 9.74 | 20.72 | 29.17 |
| Ideal solar efficiency of a 2 µm film (%) | 29.08 | 29.08 | 19.25 | 9.84 | 20.77 | 29.57 |
| Solar limit of a perfect absorber with the same gap (%) | 30.20 | 30.20 | 20.37 | 9.83 | 21.92 | 30.24 |
| Reflectance at 589 nm (%) | 21.30 | 19.86 | 24.52 | 3.53 | 25.07 | 20.73 |

The error bar of HSE06's gaps is the 0.4956 eV between its two meshes, and covers the mesh alone.

### Means over the orderings

The weights are scaled to add to one: 0.558 and 0.442. The spread is the weighted standard deviation, and the error bar is the weighted mean of the orderings' own.

|  | F3-1 (P1) | F3-126 (P1) | Weighted mean | Spread |
| --- | --- | --- | --- | --- |
| Gap in r²SCAN+rVV10+U (eV) | 0.94 | 0.92 | 0.93 | 0.01 |
| Least direct gap in r²SCAN+rVV10+U (eV) | 1.03 | 0.95 | 1.00 | 0.04 |
| Gap in HSE06 (eV) | 1.62 | 1.62 | 1.62 ± 0.43 | 0.00 |
| Least direct gap after the shift (eV) | 1.71 | 1.65 | 1.69 ± 0.43 | 0.03 |
| Mean electronic permittivity after the shift | 6.06 | 5.97 | 6.02 ± 0.51 | 0.04 |
| Most that the missing bands could add to it, by the sum rule | 1.88 | 1.40 | 1.67 | 0.24 |
| Least principal permittivity | 5.69 | 5.62 | 5.66 ± 0.37 | 0.04 |
| Greatest principal permittivity | 6.25 | 6.15 | 6.20 ± 0.61 | 0.05 |
| Mean permittivity with no shift | 6.98 | 6.93 | 6.96 | 0.02 |
| Mean index at 1064 nm | 2.575 | 2.567 | 2.571 ± 0.165 | 0.004 |
| Birefringence at 1064 nm without local fields | 0.135 | 0.129 | 0.133 ± 0.086 | 0.003 |
| Energy at which absorption first reaches 1 per µm (eV) | 1.71 | 1.65 | 1.69 ± 0.43 | 0.03 |
| Absorption 0.5 eV above the least direct gap (1/µm) | 11.1 | 8.5 | 10.0 ± 2.2 | 1.3 |
| Absorption 1 eV above the least direct gap (1/µm) | 12.7 | 12.5 | 12.6 ± 7.5 | 0.1 |
| Ideal solar efficiency of a 500 nm film (%) | 26.9 | 28.9 | 27.8 ± 8.3 | 1.0 |
| Ideal solar efficiency of a 2 µm film (%) | 27.0 | 29.1 | 27.9 ± 8.4 | 1.0 |
| Solar limit of a perfect absorber with the same gap (%) | 30.2 | 30.2 | 30.2 ± 8.6 | 0.0 |
| Reflectance at 589 nm (%) | 22.5 | 21.3 | 22.0 ± 3.0 | 0.6 |

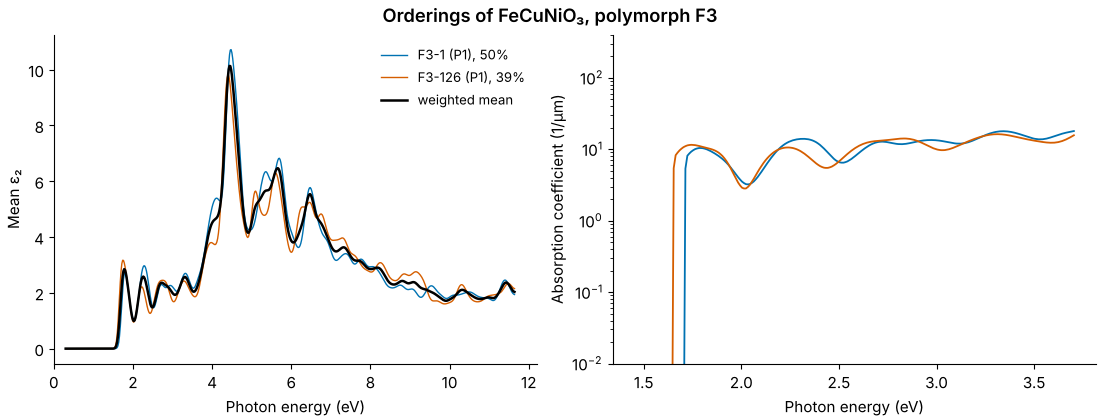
The mean ε₂ of each ordering, with the weight that it stands for at 300 K, and their weighted mean, smoothed by 0.05 eV (left), and each one's absorption near its edge (right). Any shift is each ordering's own.

### Limits

The least gap is 0.09 eV under the least direct one, and absorption between the two, which needs a phonon, a turned spin or both, is left out.

The shift rests on HSE06. Another hybrid can give another gap, which the error bars don't cover.

Local fields differ between the axes, so they can change the birefringence by far more than its error bar here. A self-consistent response to a field includes them, and this spectrum doesn't.

Gaussians at a few k-points give the absorption just above the edge as separate bumps, and what they spill under the least direct gap is cut from ε₂ but kept in ε₁. So the onset and any thin film's efficiency are rough.

Transitions within an open shell (d–d or f–f), which are weak but can set a crystal's colour, aren't described by independent electrons. Nor are the multiplets and the pull of a hole left in such a shell, so an edge that starts on one is rough.

```

mean index at 1064 nm: 2.621, not 2.575 (2% more)
local fields are still left out, and the other values, tables and pictures keep the first bands
wall time: 4454 s on 16 CPU cores (AMD EPYC)
```

Further known sources of error: the limited number of empty bands.

## Carrier masses of FeCuNiO3 (F3)

The bands are VASP's, in r²SCAN, with a Hubbard U where the polymorph has one.

The values are those of one ordering, F3-1, which stands for 50% of the polymorph at 300 K. The other orderings are left out, and so is the scattering by disorder.

### The bands

The cell, in Å, is the one relaxed in r²SCAN+rVV10, with 54 atoms. Tensors below are in its Cartesian frame, directions in square brackets are the nearest short multiples of its vectors, within 8°, and k-points are fractions of its reciprocal vectors.

```
   -2.5853    -4.4794     0.0010
   -5.1717     0.0007     0.0029
   -1.7306     0.0023   -24.4439
```

The density was found in r²SCAN+U without spin–orbit coupling, in VASP, with plane waves to 500 eV on a 6×6×2 mesh. rVV10, which serves the forces, is left out. U − J is 2.8 eV on Fe d, as fixed by matching HSE06's moment in this compound; 2.4 eV on Ni d, as fixed by matching HSE06's moment in this compound. The moments were started opposed, as in the lowest of the calculated orders, and the cell ended with 1.0 μB. That state is kept at every temperature. That parts the two spins' edges by 31 meV for holes and 2 meV for electrons. Once heat disorders the moments both spins would count alike, which can double a band's effective density of states and add up to (k/e) ln 2 to the size of its Seebeck coefficient.

VASP printed these iterations, with the energy, its change and the residuals:

```
       N       E                     dE             d eps       ncg     rms          rms(c)
DAV:   1     0.186294014612E+05    0.18629E+05   -0.20464E+05 76695   0.409E+03
DAV:   2     0.621410053675E+04   -0.12415E+05   -0.11313E+05 70020   0.169E+03
DAV:   3     0.105773508712E+04   -0.51564E+04   -0.48426E+04 93780   0.103E+03
DAV:   4    -0.293092877642E+03   -0.13508E+04   -0.12232E+04105900   0.699E+02
DAV:   5    -0.662886508322E+03   -0.36979E+03   -0.31498E+03108345   0.473E+02
DAV:   6    -0.784652117129E+03   -0.12177E+03   -0.10910E+03109995   0.296E+02    0.876E+01
DAV:   7    -0.557675487352E+03    0.22698E+03   -0.70033E+02106860   0.379E+02    0.484E+01
DAV:   8    -0.555419936951E+03    0.22556E+01   -0.20799E+02107730   0.200E+02    0.360E+01
DAV:   9    -0.558111486906E+03   -0.26915E+01   -0.87205E+01110310   0.114E+02    0.246E+01
DAV:  10    -0.560712852889E+03   -0.26014E+01   -0.25529E+01105780   0.660E+01    0.226E+01
DAV:  11    -0.562063795714E+03   -0.13509E+01   -0.10279E+01103485   0.339E+01    0.117E+01
DAV:  12    -0.562848589864E+03   -0.78479E+00   -0.40455E+00107940   0.310E+01    0.609E+00
DAV:  13    -0.562931600347E+03   -0.83010E-01   -0.15846E+00109890   0.121E+01    0.396E+00
DAV:  14    -0.562930047961E+03    0.15524E-02   -0.41640E-01109230   0.649E+00    0.244E+00
DAV:  15    -0.562943639155E+03   -0.13591E-01   -0.13912E-01110400   0.295E+00    0.194E+00
DAV:  16    -0.562949583398E+03   -0.59442E-02   -0.46017E-02108015   0.274E+00    0.116E+00
DAV:  17    -0.562948207077E+03    0.13763E-02   -0.29316E-02107760   0.209E+00    0.361E-01
DAV:  18    -0.562949008988E+03   -0.80191E-03   -0.11117E-02 99885   0.982E-01    0.269E-01
DAV:  19    -0.562949137022E+03   -0.12803E-03   -0.29971E-03 84405   0.518E-01    0.191E-01
DAV:  20    -0.562949110206E+03    0.26817E-04   -0.94429E-04 57735   0.303E-01    0.155E-01
DAV:  21    -0.562949158926E+03   -0.48720E-04   -0.39414E-04 48195   0.201E-01    0.121E-01
DAV:  22    -0.562949208160E+03   -0.49234E-04   -0.17740E-04 44445   0.187E-01    0.891E-02
DAV:  23    -0.562949240950E+03   -0.32790E-04   -0.13357E-04 42435   0.155E-01    0.650E-02
DAV:  24    -0.562949264373E+03   -0.23423E-04   -0.10036E-04 41730   0.161E-01    0.454E-02
DAV:  25    -0.562949281257E+03   -0.16884E-04   -0.81364E-05 40980   0.140E-01    0.261E-02
DAV:  26    -0.562949292388E+03   -0.11131E-04   -0.82696E-05 39480   0.135E-01    0.130E-02
DAV:  27    -0.562949302082E+03   -0.96942E-05   -0.73902E-05 37515   0.127E-01
   1 F= -.56294930E+03 E0= -.56294930E+03  d E =-.290376E-16  mag=     1.0000
```

Transport needs the bands' slopes within a few kT of each edge, which a uniform mesh smooths over where a valley is narrow. So the levels were found on a 10×10×2 mesh, and its spacing was then halved at some of the places where a band bends sharply near an edge, the sharpest first. That gave 250 distinct k-points, 104 of them on the uniform mesh. 49 valence and 31 conduction levels come within 1.2 eV of the edges, and BoltzTraP2 fitted each by a Fourier series that reaches 90 Å in real space. The density, the levels and the fit took 20758 s on 60 CPUs (AMD EPYC).

These are the levels in eV that VASP returned at the 160 k-points that come nearest to either edge, with the nearest first. V1 is the highest valence level and C1 the lowest conduction level.

| k | V3 | V2 | V1 | C1 | C2 | C3 |
| --- | --- | --- | --- | --- | --- | --- |
| (0, 0.5, 0.5) | 5.7897 | 5.8031 | 5.8262 | 6.8096 | 6.8135 | 6.8331 |
| (0, 0.5, 0.25) | 5.7930 | 5.8032 | 5.8246 | 6.8096 | 6.8135 | 6.8330 |
| (0, 0.5, 0) | 5.7965 | 5.8032 | 5.8226 | 6.8097 | 6.8135 | 6.8331 |
| (0, 0, 0) | 5.8514 | 5.8633 | 5.8821 | 6.9755 | 6.9790 | 6.9834 |
| (0, 0, 0.5) | 5.8514 | 5.8635 | 5.8819 | 6.9755 | 6.9790 | 6.9836 |
| (0.5, 0, 0.5) | 5.7949 | 5.7959 | 5.8237 | 6.8113 | 6.8117 | 6.8256 |
| (0.5, 0, 0.25) | 5.7927 | 5.7949 | 5.8254 | 6.8113 | 6.8116 | 6.8256 |
| (0.5, 0, 0) | 5.7896 | 5.7949 | 5.8268 | 6.8114 | 6.8116 | 6.8256 |
| (0.05, 0.5, −0.25) | 5.7636 | 5.7750 | 5.7915 | 6.8131 | 6.8166 | 6.8362 |
| (0.05, 0.5, 0) | 5.7658 | 5.7752 | 5.7902 | 6.8132 | 6.8166 | 6.8362 |
| (0.05, 0.5, 0.25) | 5.7616 | 5.7752 | 5.7924 | 6.8132 | 6.8165 | 6.8362 |
| (0.05, 0.5, 0.5) | 5.7595 | 5.7750 | 5.7935 | 6.8132 | 6.8165 | 6.8362 |
| (0.05, −0.45, 0) | 5.7659 | 5.7754 | 5.7901 | 6.8133 | 6.8166 | 6.8356 |
| (0.05, −0.45, 0.25) | 5.7620 | 5.7754 | 5.7922 | 6.8133 | 6.8165 | 6.8357 |
| (0.05, −0.45, 0.5) | 5.7594 | 5.7752 | 5.7934 | 6.8133 | 6.8166 | 6.8357 |
| (0.05, −0.45, −0.25) | 5.7632 | 5.7752 | 5.7916 | 6.8133 | 6.8166 | 6.8356 |
| (0.45, −0.05, −0.25) | 5.7611 | 5.7667 | 5.7933 | 6.8143 | 6.8146 | 6.8290 |
| (0.5, 0.05, 0) | 5.7594 | 5.7664 | 5.7940 | 6.8143 | 6.8148 | 6.8292 |
| (0.5, 0.05, 0.25) | 5.7610 | 5.7666 | 5.7933 | 6.8143 | 6.8147 | 6.8291 |
| (0.5, 0.05, 0.5) | 5.7651 | 5.7667 | 5.7912 | 6.8143 | 6.8148 | 6.8291 |
| (0.5, 0.05, −0.25) | 5.7635 | 5.7664 | 5.7921 | 6.8143 | 6.8147 | 6.8290 |
| (0.5, 0.5, 0) | 5.7940 | 5.8038 | 5.8223 | 6.8144 | 6.8285 | 6.8290 |
| (0.5, 0.5, 0.5) | 5.7867 | 5.8036 | 5.8257 | 6.8144 | 6.8285 | 6.8290 |
| (0.45, −0.05, 0) | 5.7595 | 5.7665 | 5.7940 | 6.8144 | 6.8146 | 6.8290 |
| (0.45, −0.05, 0.25) | 5.7636 | 5.7665 | 5.7920 | 6.8144 | 6.8146 | 6.8289 |
| (0.45, −0.05, 0.5) | 5.7652 | 5.7667 | 5.7912 | 6.8144 | 6.8146 | 6.8290 |
| (0.5, 0.5, 0.25) | 5.7904 | 5.8037 | 5.8241 | 6.8144 | 6.8284 | 6.8290 |
| (0, 0.45, −0.25) | 5.7935 | 5.8042 | 5.8243 | 6.8152 | 6.8183 | 6.8374 |
| (0, 0.45, 0) | 5.7965 | 5.8043 | 5.8226 | 6.8153 | 6.8183 | 6.8375 |
| (0, 0.45, 0.25) | 5.7926 | 5.8042 | 5.8247 | 6.8153 | 6.8183 | 6.8374 |
| (0, 0.45, 0.5) | 5.7897 | 5.8041 | 5.8261 | 6.8153 | 6.8183 | 6.8375 |
| (0.45, 0, 0) | 5.7896 | 5.7958 | 5.8268 | 6.8162 | 6.8169 | 6.8307 |
| (0.45, 0, 0.25) | 5.7927 | 5.7958 | 5.8254 | 6.8162 | 6.8169 | 6.8307 |
| (0.45, 0, 0.5) | 5.7958 | 5.7960 | 5.8237 | 6.8162 | 6.8170 | 6.8308 |
| (0.45, 0, −0.25) | 5.7928 | 5.7958 | 5.8254 | 6.8162 | 6.8169 | 6.8307 |
| (0.5, 0.45, 0) | 5.7634 | 5.7758 | 5.7898 | 6.8174 | 6.8311 | 6.8325 |
| (0.5, 0.45, 0.25) | 5.7604 | 5.7755 | 5.7912 | 6.8174 | 6.8311 | 6.8325 |
| (0.5, 0.45, 0.5) | 5.7563 | 5.7756 | 5.7930 | 6.8174 | 6.8311 | 6.8326 |
| (0.5, 0.45, −0.25) | 5.7593 | 5.7758 | 5.7917 | 6.8174 | 6.8311 | 6.8326 |
| (0.45, 0.5, 0) | 5.7633 | 5.7757 | 5.7898 | 6.8175 | 6.8313 | 6.8323 |
| (0.45, 0.5, 0.25) | 5.7590 | 5.7757 | 5.7919 | 6.8175 | 6.8313 | 6.8324 |
| (0.45, 0.5, 0.5) | 5.7565 | 5.7755 | 5.7930 | 6.8175 | 6.8313 | 6.8324 |
| (0.45, 0.5, −0.25) | 5.7609 | 5.7754 | 5.7911 | 6.8175 | 6.8313 | 6.8323 |
| (0.45, 0.45, 0) | 5.7940 | 5.8048 | 5.8223 | 6.8192 | 6.8332 | 6.8338 |
| (0.45, 0.45, 0.25) | 5.7900 | 5.8048 | 5.8243 | 6.8192 | 6.8332 | 6.8337 |
| (0.45, 0.45, 0.5) | 5.7869 | 5.8047 | 5.8256 | 6.8192 | 6.8332 | 6.8338 |
| (0.45, 0.45, −0.25) | 5.7909 | 5.8047 | 5.8239 | 6.8192 | 6.8331 | 6.8338 |
| (0.5, 0.1, 0.5) | 5.6782 | 5.6868 | 5.7004 | 6.8230 | 6.8238 | 6.8387 |
| (0.5, 0.1, 0) | 5.6752 | 5.6864 | 5.7017 | 6.8231 | 6.8238 | 6.8388 |
| (0.1, 0.5, 0) | 5.6794 | 5.6960 | 5.6996 | 6.8232 | 6.8257 | 6.8451 |
| (0.1, 0.5, 0.5) | 5.6749 | 5.6957 | 5.7017 | 6.8232 | 6.8256 | 6.8451 |
| (0.4, −0.1, 0) | 5.6754 | 5.6866 | 5.7017 | 6.8232 | 6.8233 | 6.8384 |
| (0.4, −0.1, 0.5) | 5.6786 | 5.6870 | 5.7004 | 6.8232 | 6.8233 | 6.8383 |
| (0.05, 0.45, 0.5) | 5.7611 | 5.7781 | 5.7949 | 6.8237 | 6.8260 | 6.8450 |
| (0.45, 0.05, 0) | 5.7608 | 5.7695 | 5.7954 | 6.8237 | 6.8250 | 6.8390 |
| (0.45, 0.05, 0.25) | 5.7625 | 5.7696 | 5.7946 | 6.8237 | 6.8250 | 6.8390 |
| (0.45, 0.05, 0.5) | 5.7665 | 5.7696 | 5.7927 | 6.8237 | 6.8250 | 6.8390 |
| (0.05, 0.45, 0) | 5.7671 | 5.7782 | 5.7918 | 6.8238 | 6.8261 | 6.8450 |
| (0.05, 0.45, 0.25) | 5.7628 | 5.7783 | 5.7940 | 6.8238 | 6.8260 | 6.8450 |
| (0.05, 0.45, −0.25) | 5.7653 | 5.7781 | 5.7928 | 6.8238 | 6.8261 | 6.8450 |
| (0.45, 0.05, −0.25) | 5.7648 | 5.7694 | 5.7935 | 6.8238 | 6.8250 | 6.8389 |
| (0.1, −0.4, 0) | 5.6799 | 5.6968 | 5.6992 | 6.8239 | 6.8256 | 6.8431 |
| (0.1, −0.4, 0.5) | 5.6743 | 5.6965 | 5.7017 | 6.8239 | 6.8256 | 6.8431 |
| (0.4, −0.05, 0) | 5.7610 | 5.7696 | 5.7954 | 6.8239 | 6.8245 | 6.8385 |
| (0.4, −0.05, 0.25) | 5.7650 | 5.7695 | 5.7935 | 6.8239 | 6.8246 | 6.8385 |
| (0.4, −0.05, 0.5) | 5.7668 | 5.7697 | 5.7926 | 6.8239 | 6.8246 | 6.8385 |
| (0.4, −0.05, −0.25) | 5.7628 | 5.7697 | 5.7946 | 6.8239 | 6.8245 | 6.8385 |
| (0.05, −0.4, 0) | 5.7674 | 5.7788 | 5.7915 | 6.8243 | 6.8260 | 6.8434 |
| (0.05, −0.4, 0.25) | 5.7640 | 5.7788 | 5.7933 | 6.8243 | 6.8260 | 6.8434 |
| (0.05, −0.4, 0.5) | 5.7608 | 5.7786 | 5.7948 | 6.8243 | 6.8260 | 6.8435 |
| (0.05, −0.4, −0.25) | 5.7642 | 5.7786 | 5.7932 | 6.8243 | 6.8260 | 6.8434 |
| (0.5, 0.4, 0) | 5.6772 | 5.6967 | 5.6988 | 6.8263 | 6.8389 | 6.8425 |
| (0.5, 0.4, 0.5) | 5.6712 | 5.6965 | 5.7012 | 6.8263 | 6.8389 | 6.8426 |
| (0.4, 0.5, 0.5) | 5.6720 | 5.6960 | 5.7012 | 6.8265 | 6.8395 | 6.8414 |
| (0.4, 0.5, 0) | 5.6770 | 5.6962 | 5.6991 | 6.8266 | 6.8396 | 6.8413 |
| (0.45, 0.4, 0) | 5.7648 | 5.7791 | 5.7911 | 6.8267 | 6.8396 | 6.8421 |
| (0.45, 0.4, 0.25) | 5.7614 | 5.7790 | 5.7928 | 6.8267 | 6.8396 | 6.8421 |
| (0.45, 0.4, 0.5) | 5.7578 | 5.7790 | 5.7943 | 6.8267 | 6.8396 | 6.8421 |
| (0.45, 0.4, −0.25) | 5.7613 | 5.7792 | 5.7928 | 6.8267 | 6.8396 | 6.8421 |
| (0.4, 0.45, 0.25) | 5.7604 | 5.7789 | 5.7935 | 6.8269 | 6.8400 | 6.8415 |
| (0.4, 0.45, 0.5) | 5.7583 | 5.7787 | 5.7943 | 6.8269 | 6.8400 | 6.8415 |
| (0.4, 0.45, 0) | 5.7648 | 5.7788 | 5.7913 | 6.8270 | 6.8400 | 6.8414 |
| (0.4, 0.45, −0.25) | 5.7628 | 5.7786 | 5.7923 | 6.8270 | 6.8400 | 6.8414 |
| (0.1, 0.1, 0.5) | 5.8361 | 5.8396 | 5.8639 | 6.9417 | 6.9518 | 6.9626 |
| (0.1, 0.1, 0) | 5.8357 | 5.8394 | 5.8635 | 6.9416 | 6.9518 | 6.9627 |
| (0, 0.1, 0.5) | 5.8367 | 5.8398 | 5.8633 | 6.9436 | 6.9514 | 6.9629 |
| (0, 0.1, 0) | 5.8364 | 5.8397 | 5.8628 | 6.9435 | 6.9514 | 6.9630 |
| (0.4, 0, 0.5) | 5.7961 | 5.7984 | 5.8236 | 6.8293 | 6.8306 | 6.8440 |
| (0.4, 0, 0) | 5.7899 | 5.7986 | 5.8267 | 6.8294 | 6.8307 | 6.8440 |
| (0.4, 0, 0.25) | 5.7930 | 5.7985 | 5.8253 | 6.8294 | 6.8306 | 6.8440 |
| (0.4, 0, −0.25) | 5.7930 | 5.7985 | 5.8253 | 6.8294 | 6.8307 | 6.8440 |
| (0, 0.4, 0) | 5.7965 | 5.8073 | 5.8227 | 6.8301 | 6.8315 | 6.8486 |
| (0, 0.4, 0.5) | 5.7900 | 5.8073 | 5.8260 | 6.8301 | 6.8315 | 6.8486 |
| (0, 0.4, 0.25) | 5.7924 | 5.8073 | 5.8249 | 6.8301 | 6.8315 | 6.8486 |
| (0, 0.4, −0.25) | 5.7940 | 5.8073 | 5.8241 | 6.8301 | 6.8315 | 6.8487 |
| (0.4, −0.2, 0.5) | 5.3733 | 5.3882 | 5.3937 | 6.8316 | 6.8338 | 6.8494 |
| (0.4, −0.2, 0) | 5.3728 | 5.3885 | 5.3938 | 6.8317 | 6.8338 | 6.8494 |
| (0.4, 0.4, 0.5) | 5.7873 | 5.8078 | 5.8254 | 6.8322 | 6.8447 | 6.8464 |
| (0.4, 0.4, 0) | 5.7942 | 5.8078 | 5.8222 | 6.8323 | 6.8448 | 6.8464 |
| (0.4, 0.4, 0.25) | 5.7900 | 5.8079 | 5.8243 | 6.8323 | 6.8447 | 6.8464 |
| (0.4, 0.4, −0.25) | 5.7916 | 5.8078 | 5.8236 | 6.8323 | 6.8448 | 6.8464 |
| (0.1, 0, 0) | 5.8399 | 5.8405 | 5.8582 | 6.9411 | 6.9501 | 6.9612 |
| (0.1, 0, 0.5) | 5.8398 | 5.8403 | 5.8578 | 6.9411 | 6.9501 | 6.9612 |
| (0.2, −0.4, 0) | 5.3726 | 5.3878 | 5.4061 | 6.8344 | 6.8366 | 6.8547 |
| (0.2, −0.4, 0.5) | 5.3737 | 5.3873 | 5.4061 | 6.8345 | 6.8366 | 6.8547 |
| (0.4, −0.4, 0) | 5.3713 | 5.3869 | 5.4049 | 6.8352 | 6.8488 | 6.8539 |
| (0.4, −0.4, 0.5) | 5.3723 | 5.3869 | 5.4048 | 6.8353 | 6.8489 | 6.8539 |
| (0.3, −0.3, 0) | 5.1569 | 5.2097 | 5.3610 | 6.8370 | 6.8566 | 6.8621 |
| (0.3, −0.3, 0.5) | 5.1539 | 5.1996 | 5.3638 | 6.8370 | 6.8565 | 6.8622 |
| (0.4, −0.3, 0) | 5.1585 | 5.2104 | 5.3606 | 6.8371 | 6.8576 | 6.8631 |
| (0.4, −0.3, 0.5) | 5.1602 | 5.1987 | 5.3634 | 6.8371 | 6.8575 | 6.8632 |
| (0.3, −0.4, 0) | 5.1541 | 5.1996 | 5.3607 | 6.8374 | 6.8586 | 6.8676 |
| (0.3, −0.4, 0.5) | 5.1479 | 5.2044 | 5.3614 | 6.8374 | 6.8585 | 6.8675 |
| (0.4, 0.05, 0) | 5.7635 | 5.7753 | 5.7979 | 6.8401 | 6.8413 | 6.8548 |
| (0.4, 0.05, 0.25) | 5.7655 | 5.7753 | 5.7971 | 6.8401 | 6.8414 | 6.8548 |
| (0.4, 0.05, 0.5) | 5.7692 | 5.7752 | 5.7953 | 6.8401 | 6.8413 | 6.8548 |
| (0.4, 0.05, −0.25) | 5.7674 | 5.7752 | 5.7963 | 6.8401 | 6.8413 | 6.8547 |
| (0.35, −0.05, 0) | 5.7638 | 5.7755 | 5.7980 | 6.8403 | 6.8407 | 6.8538 |
| (0.35, −0.05, 0.25) | 5.7676 | 5.7753 | 5.7962 | 6.8403 | 6.8406 | 6.8538 |
| (0.35, −0.05, 0.5) | 5.7697 | 5.7754 | 5.7952 | 6.8403 | 6.8406 | 6.8538 |
| (0.35, −0.05, −0.25) | 5.7659 | 5.7755 | 5.7971 | 6.8403 | 6.8407 | 6.8538 |
| (0.05, 0.4, 0) | 5.7696 | 5.7842 | 5.7945 | 6.8411 | 6.8425 | 6.8585 |
| (0.05, 0.4, 0.25) | 5.7654 | 5.7843 | 5.7967 | 6.8411 | 6.8425 | 6.8585 |
| (0.05, 0.4, 0.5) | 5.7639 | 5.7842 | 5.7974 | 6.8411 | 6.8425 | 6.8585 |
| (0.05, 0.4, −0.25) | 5.7681 | 5.7841 | 5.7954 | 6.8412 | 6.8425 | 6.8586 |
| (0.05, −0.35, 0) | 5.7700 | 5.7850 | 5.7941 | 6.8420 | 6.8423 | 6.8559 |
| (0.05, −0.35, 0.25) | 5.7673 | 5.7850 | 5.7956 | 6.8420 | 6.8423 | 6.8559 |
| (0.05, −0.35, 0.5) | 5.7635 | 5.7850 | 5.7973 | 6.8420 | 6.8423 | 6.8559 |
| (0.05, −0.35, −0.25) | 5.7662 | 5.7849 | 5.7961 | 6.8420 | 6.8423 | 6.8559 |
| (0.4, 0.35, 0) | 5.7676 | 5.7853 | 5.7937 | 6.8428 | 6.8529 | 6.8572 |
| (0.4, 0.35, 0.25) | 5.7638 | 5.7853 | 5.7955 | 6.8428 | 6.8529 | 6.8571 |
| (0.4, 0.35, 0.5) | 5.7609 | 5.7854 | 5.7966 | 6.8428 | 6.8529 | 6.8571 |
| (0.4, 0.35, −0.25) | 5.7648 | 5.7854 | 5.7950 | 6.8428 | 6.8529 | 6.8571 |
| (0.35, 0.4, 0) | 5.7676 | 5.7848 | 5.7940 | 6.8432 | 6.8535 | 6.8560 |
| (0.35, 0.4, 0.25) | 5.7632 | 5.7850 | 5.7961 | 6.8432 | 6.8535 | 6.8561 |
| (0.35, 0.4, 0.5) | 5.7614 | 5.7849 | 5.7968 | 6.8433 | 6.8534 | 6.8561 |
| (0.35, 0.4, −0.25) | 5.7659 | 5.7848 | 5.7949 | 6.8433 | 6.8535 | 6.8561 |
| (0.35, 0, 0) | 5.7904 | 5.8032 | 5.8266 | 6.8479 | 6.8481 | 6.8608 |
| (0.35, 0, 0.25) | 5.7935 | 5.8030 | 5.8254 | 6.8479 | 6.8481 | 6.8609 |
| (0.35, 0, 0.5) | 5.7966 | 5.8027 | 5.8238 | 6.8479 | 6.8481 | 6.8608 |
| (0.35, 0, −0.25) | 5.7936 | 5.8030 | 5.8254 | 6.8479 | 6.8481 | 6.8609 |
| (0, 0.35, 0) | 5.7966 | 5.8122 | 5.8229 | 6.8493 | 6.8500 | 6.8625 |
| (0, 0.35, 0.25) | 5.7925 | 5.8123 | 5.8250 | 6.8493 | 6.8500 | 6.8625 |
| (0, 0.35, 0.5) | 5.7905 | 5.8124 | 5.8259 | 6.8493 | 6.8500 | 6.8625 |
| (0, 0.35, −0.25) | 5.7948 | 5.8123 | 5.8240 | 6.8494 | 6.8500 | 6.8626 |
| (0.35, 0.35, 0.5) | 5.7882 | 5.8129 | 5.8252 | 6.8505 | 6.8590 | 6.8623 |
| (0.35, 0.35, 0) | 5.7946 | 5.8127 | 5.8224 | 6.8506 | 6.8591 | 6.8622 |
| (0.35, 0.35, 0.25) | 5.7904 | 5.8129 | 5.8244 | 6.8506 | 6.8590 | 6.8623 |
| (0.35, 0.35, −0.25) | 5.7926 | 5.8128 | 5.8234 | 6.8506 | 6.8591 | 6.8623 |
| (0.3, −0.2, 0) | 5.4094 | 5.4221 | 5.4307 | 6.8532 | 6.8569 | 6.8659 |
| (0.3, −0.2, 0.5) | 5.4077 | 5.4230 | 5.4309 | 6.8532 | 6.8569 | 6.8659 |
| (0.2, 0.2, 0.5) | 5.7966 | 5.8288 | 5.8384 | 6.9033 | 6.9119 | 6.9136 |
| (0.3, −0.1, 0) | 5.6938 | 5.7103 | 5.7215 | 6.8541 | 6.8557 | 6.8665 |
| (0.3, −0.1, 0.5) | 5.6985 | 5.7105 | 5.7197 | 6.8541 | 6.8557 | 6.8665 |
| (0.2, 0.2, 0) | 5.7997 | 5.8278 | 5.8379 | 6.9033 | 6.9120 | 6.9137 |
| (0, 0.2, 0.5) | 5.7977 | 5.8293 | 5.8378 | 6.9040 | 6.9100 | 6.9137 |
| (0, 0.2, 0) | 5.8007 | 5.8284 | 5.8373 | 6.9039 | 6.9101 | 6.9138 |
| (0.5, 0.2, 0) | 5.4091 | 5.4221 | 5.4304 | 6.8548 | 6.8563 | 6.8676 |
| (0.5, 0.2, 0.5) | 5.4081 | 5.4227 | 5.4305 | 6.8548 | 6.8563 | 6.8676 |
| (0.2, 0.5, 0) | 5.4077 | 5.4221 | 5.4409 | 6.8550 | 6.8598 | 6.8734 |

BoltzTraP2 returned 5.8824 eV for the valence band's top and 6.8096 eV for the conduction band's bottom. Their difference is a gap of 0.927 eV, against 0.523 eV in the run that relaxed the cell, which had rVV10 and other settings, and no Hubbard term. The gap is left as it is, with no hybrid's correction.

A series can swing between its points, so 40 further k-points beside the edges were calculated and kept out of the fit:

| k | V1 calculated | V1 fitted | C1 calculated | C1 fitted |
| --- | --- | --- | --- | --- |
| (0.007, −0.003, 0.021) | 5.8819 | 5.8820 | 6.9752 | 6.9751 |
| (0.005, 0.016, −0.056) | 5.8817 | 5.8820 | 6.9750 | 6.9745 |
| (−0.019, 0.01, 0.141) | 5.8804 | 5.8811 | 6.9726 | 6.9721 |
| (−0.035, 0.041, −0.113) | 5.8713 | 5.8726 | 6.9577 | 6.9578 |
| (0.007, −0.003, −0.479) | 5.8817 | 5.8818 | 6.9752 | 6.9751 |
| (0.005, 0.016, 0.444) | 5.8815 | 5.8818 | 6.9751 | 6.9745 |
| (−0.019, 0.01, −0.359) | 5.8803 | 5.8810 | 6.9727 | 6.9721 |
| (−0.035, 0.041, 0.387) | 5.8713 | 5.8726 | 6.9577 | 6.9578 |
| (0.007, 0.097, 0.021) | 5.8647 | 5.8656 | 6.9467 | 6.9463 |
| (0.005, 0.116, −0.056) | 5.8589 | 5.8573 | 6.9380 | 6.9380 |
| (−0.019, 0.11, 0.141) | 5.8561 | 5.8520 | 6.9341 | 6.9346 |
| (−0.035, 0.141, −0.113) | 5.8408 | 5.8339 | 6.9178 | 6.9183 |
| (0.007, 0.097, −0.479) | 5.8651 | 5.8660 | 6.9468 | 6.9464 |
| (0.005, 0.116, 0.444) | 5.8596 | 5.8579 | 6.9380 | 6.9381 |
| (−0.019, 0.11, −0.359) | 5.8560 | 5.8524 | 6.9342 | 6.9346 |
| (−0.035, 0.141, 0.387) | 5.8414 | 5.8341 | 6.9179 | 6.9184 |
| (0.007, 0.497, 0.021) | 5.8220 | 5.8220 | 6.8098 | 6.8098 |
| (0.005, −0.484, −0.056) | 5.8224 | 5.8224 | 6.8101 | 6.8101 |
| (−0.019, −0.49, 0.141) | 5.8184 | 5.8184 | 6.8108 | 6.8108 |
| (−0.035, −0.459, −0.113) | 5.8077 | 5.8077 | 6.8183 | 6.8183 |
| (0.007, 0.497, −0.479) | 5.8255 | 5.8255 | 6.8098 | 6.8097 |
| (0.005, −0.484, 0.444) | 5.8257 | 5.8257 | 6.8100 | 6.8100 |
| (−0.019, −0.49, −0.359) | 5.8209 | 5.8210 | 6.8108 | 6.8108 |
| (−0.035, −0.459, 0.387) | 5.8095 | 5.8095 | 6.8182 | 6.8182 |
| (0.107, 0.097, −0.479) | 5.8628 | 5.8623 | 6.9402 | 6.9403 |
| (0.105, 0.116, 0.444) | 5.8606 | 5.8594 | 6.9376 | 6.9374 |
| (0.081, 0.11, −0.359) | 5.8631 | 5.8636 | 6.9444 | 6.9437 |
| (0.065, 0.141, 0.387) | 5.8494 | 5.8480 | 6.9375 | 6.9360 |
| (−0.493, −0.003, 0.021) | 5.8267 | 5.8267 | 6.8115 | 6.8115 |
| (−0.495, 0.016, −0.056) | 5.8234 | 5.8234 | 6.8115 | 6.8116 |
| (0.481, 0.01, 0.141) | 5.8252 | 5.8252 | 6.8125 | 6.8126 |
| (0.465, 0.041, −0.113) | 5.8046 | 5.8046 | 6.8185 | 6.8185 |
| (−0.493, −0.003, −0.479) | 5.8236 | 5.8236 | 6.8115 | 6.8115 |
| (−0.495, 0.016, 0.444) | 5.8206 | 5.8206 | 6.8115 | 6.8115 |
| (0.481, 0.01, −0.359) | 5.8230 | 5.8230 | 6.8126 | 6.8125 |
| (0.465, 0.041, 0.387) | 5.8031 | 5.8031 | 6.8185 | 6.8185 |
| (−0.493, 0.497, 0.021) | 5.8209 | 5.8210 | 6.8145 | 6.8145 |
| (−0.495, −0.484, −0.056) | 5.8209 | 5.8209 | 6.8147 | 6.8147 |
| (0.481, −0.49, 0.141) | 5.8122 | 5.8123 | 6.8151 | 6.8151 |
| (0.465, −0.459, −0.113) | 5.7476 | 5.7481 | 6.8185 | 6.8184 |

Over all the bands, weighted by how near each level is to its edge, the root mean square miss is 2.0 meV. The series doesn't overshoot the calculated edges.

### Valleys and band edges

A valley is a minimum of a band's distance from the gap. Minima with a barrier of under 15 meV between them count as one valley, which is placed at a point of symmetry if it holds one, and its depth is that of its lowest point. These lie within 0.3 eV of their edge. Copies are those that symmetry makes, less any that are joined in that way, and more copies or bands hold more carriers at the same energy. Each band here holds one electron to a cell, since the two spins are counted apart.

| Carriers | k | Depth (eV) | Copies | Bands |
| --- | --- | --- | --- | --- |
| holes | (0, 0, 0) | 0.000 | 1 | 1 |
| holes | (0, 0, 0.5) | 0.019 | 1 | 1 |
| holes | (0, 0, 0) | 0.030 | 1 | 2 |
| holes | (0, 0, 0) | 0.059 | 1 | 6 |
| holes | (0, 0, 0.5) | 0.074 | 1 | 2 |
| electrons | (0, 0.5, 0.5) | 0.000 | 1 | 2 |
| electrons | (0.5, 0, 0.5) | 0.002 | 1 | 1 |
| electrons | (0.5, 0, 0) | 0.002 | 1 | 2 |
| electrons | (0.5, 0.5, 0) | 0.019 | 1 | 3 |
| electrons | (0, 0.5, 0) | 0.023 | 1 | 1 |
| electrons | (0.321, −0.333, 0) | 0.057 | 2 | 2 |
| electrons | (0.333, −0.333, −0.417) | 0.071 | 2 | 1 |
| electrons | (−0.345, 0.321, −0.25) | 0.071 | 2 | 1 |
| electrons | (0.333, −0.345, 0) | 0.078 | 2 | 1 |
| electrons | (0.321, −0.345, 0) | 0.103 | 2 | 1 |

The highest valence band is 0.52 eV wide among the calculated points, and the lowest conduction band 0.17 eV.

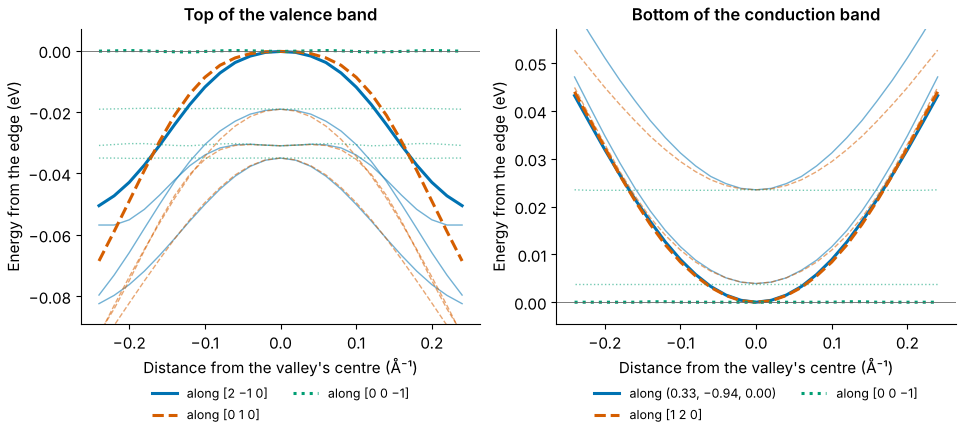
The interpolated bands of FeCuNiO3 (F3) near each edge, in r²SCAN+U, along the three principal axes of that side's conductivity. Thick lines are the band at the edge, and thin ones any of the next three that come into view. The two panels have their own scales.

The band at the holes' edge, in eV from that edge, through k = (0, 0, 0):

| Distance (Å⁻¹) | Along [2 −1 0] | Along [0 1 0] | Along [0 0 −1] |
| --- | --- | --- | --- |
| −0.24 | −0.0505 | −0.0685 | −0.0002 |
| −0.22 | −0.0473 | −0.0589 | −0.0001 |
| −0.20 | −0.0429 | −0.0490 | 0.0000 |
| −0.18 | −0.0373 | −0.0390 | −0.0001 |
| −0.16 | −0.0309 | −0.0296 | −0.0003 |
| −0.14 | −0.0241 | −0.0211 | −0.0004 |
| −0.12 | −0.0176 | −0.0141 | −0.0005 |
| −0.10 | −0.0119 | −0.0087 | −0.0003 |
| −0.08 | −0.0073 | −0.0048 | −0.0001 |
| −0.06 | −0.0039 | −0.0024 | 0.0000 |
| −0.04 | −0.0018 | −0.0010 | −0.0001 |
| −0.02 | −0.0006 | −0.0004 | −0.0002 |
| 0.00 | −0.0003 | −0.0003 | −0.0003 |
| 0.02 | −0.0006 | −0.0004 | −0.0002 |
| 0.04 | −0.0018 | −0.0010 | −0.0001 |
| 0.06 | −0.0039 | −0.0024 | 0.0000 |
| 0.08 | −0.0073 | −0.0048 | −0.0001 |
| 0.10 | −0.0119 | −0.0087 | −0.0003 |
| 0.12 | −0.0176 | −0.0141 | −0.0005 |
| 0.14 | −0.0241 | −0.0211 | −0.0004 |
| 0.16 | −0.0309 | −0.0296 | −0.0003 |
| 0.18 | −0.0373 | −0.0390 | −0.0001 |
| 0.20 | −0.0429 | −0.0490 | 0.0000 |
| 0.22 | −0.0473 | −0.0589 | −0.0001 |
| 0.24 | −0.0505 | −0.0685 | −0.0002 |

Its rise is its mean move away from the gap at ±0.04 Å⁻¹, and a parabola has m/mₑ = 3.81 eV Å² × k² over that rise. These masses are the fitted series' at this one point, and the next section's average over all the warm carriers. A rise that is smaller than the fit's miss of 2.0 meV gives only a rough one.

| Along | Rise (meV) | Mass (mₑ) |
| --- | --- | --- |
| [2 −1 0] | 1.50 | 4.1 |
| [0 1 0] | 0.70 | 8.7 |
| [0 0 −1] | −0.20 | flat |

The band at the electrons' edge, in eV from that edge, through k = (0, 0.5, 0.5):

| Distance (Å⁻¹) | Along (0.33, −0.94, 0.00) | Along [1 2 0] | Along [0 0 −1] |
| --- | --- | --- | --- |
| −0.24 | 0.0432 | 0.0440 | 0.0000 |
| −0.22 | 0.0375 | 0.0382 | 0.0000 |
| −0.20 | 0.0319 | 0.0323 | 0.0000 |
| −0.18 | 0.0266 | 0.0265 | 0.0000 |
| −0.16 | 0.0215 | 0.0212 | 0.0000 |
| −0.14 | 0.0169 | 0.0163 | 0.0001 |
| −0.12 | 0.0126 | 0.0120 | 0.0001 |
| −0.10 | 0.0089 | 0.0084 | 0.0000 |
| −0.08 | 0.0058 | 0.0055 | 0.0000 |
| −0.06 | 0.0033 | 0.0031 | 0.0000 |
| −0.04 | 0.0015 | 0.0014 | 0.0000 |
| −0.02 | 0.0004 | 0.0003 | 0.0000 |
| 0.00 | 0.0000 | 0.0000 | 0.0000 |
| 0.02 | 0.0004 | 0.0003 | 0.0000 |
| 0.04 | 0.0015 | 0.0014 | 0.0000 |
| 0.06 | 0.0033 | 0.0031 | 0.0000 |
| 0.08 | 0.0058 | 0.0055 | 0.0000 |
| 0.10 | 0.0089 | 0.0084 | 0.0000 |
| 0.12 | 0.0126 | 0.0120 | 0.0001 |
| 0.14 | 0.0169 | 0.0163 | 0.0001 |
| 0.16 | 0.0215 | 0.0212 | 0.0000 |
| 0.18 | 0.0266 | 0.0265 | 0.0000 |
| 0.20 | 0.0319 | 0.0323 | 0.0000 |
| 0.22 | 0.0375 | 0.0382 | 0.0000 |
| 0.24 | 0.0432 | 0.0440 | 0.0000 |

Its rises and masses are found in the same way. A rise that is smaller than the fit's miss gives only a rough mass.

| Along | Rise (meV) | Mass (mₑ) |
| --- | --- | --- |
| (0.33, −0.94, 0.00) | 1.50 | 4.1 |
| [1 2 0] | 1.40 | 4.4 |
| [0 0 −1] | 0.00 | flat |

### Effective masses

The mass that counts for conduction averages over every valley and band that the carriers occupy. With one time τ between collisions, σ = ne²τ/m, so the calculated σ/τ and n give the tensor 1/m without any knowledge of τ.

For holes at 300 K, BoltzTraP2 returned these densities and conductivities, with σ/τ in 10¹⁶ S/(m s):

| Fermi level into the band (eV) | Holes per cm³ | xx | xy | xz | yy | yz | zz |
| --- | --- | --- | --- | --- | --- | --- | --- |
| −0.260 | 1.23×10¹⁶ | 0.0138 | 0.0001 | 0.0000 | 0.0146 | 0.0000 | 0.0000 |
| −0.240 | 2.66×10¹⁶ | 0.0299 | 0.0001 | 0.0000 | 0.0316 | 0.0000 | 0.0001 |
| −0.220 | 5.77×10¹⁶ | 0.0648 | 0.0003 | 0.0000 | 0.0685 | 0.0000 | 0.0002 |
| −0.200 | 1.25×10¹⁷ | 0.1405 | 0.0007 | −0.0001 | 0.1485 | 0.0000 | 0.0004 |
| −0.180 | 2.71×10¹⁷ | 0.3046 | 0.0014 | −0.0002 | 0.3219 | 0.0000 | 0.0008 |
| −0.160 | 5.87×10¹⁷ | 0.6601 | 0.0031 | −0.0004 | 0.6977 | 0.0001 | 0.0017 |
| −0.140 | 1.27×10¹⁸ | 1.4302 | 0.0067 | −0.0008 | 1.5116 | 0.0002 | 0.0036 |
| −0.120 | 2.75×10¹⁸ | 3.0975 | 0.0144 | −0.0018 | 3.2735 | 0.0004 | 0.0078 |
| −0.100 | 5.95×10¹⁸ | 6.7015 | 0.0314 | −0.0038 | 7.0811 | 0.0008 | 0.0168 |
| −0.080 | 1.28×10¹⁹ | 14.4674 | 0.0684 | −0.0082 | 15.2813 | 0.0018 | 0.0364 |
| −0.060 | 2.75×10¹⁹ | 31.0920 | 0.1500 | −0.0177 | 32.8164 | 0.0038 | 0.0785 |
| −0.040 | 5.84×10¹⁹ | 66.2209 | 0.3319 | −0.0377 | 69.7901 | 0.0080 | 0.1680 |

Between those rows, the 1.0×10¹⁷ holes per cm³ of a net doping of 10¹⁷ have this σ/τ, in the same unit:

```
    0.112444     0.000522    -0.000064
    0.000522     0.118851     0.000014
   -0.000064     0.000014     0.000282
```

Dividing by ne²/mₑ = 0.2818, also in that unit, gives 1/m in 1/mₑ:

```
    0.39903     0.00185    -0.00023
    0.00185     0.42177     0.00005
   -0.00023     0.00005     0.00100
```

Its principal masses are 2.4 along [−2 1 0], 2.5 along [0 −1 0] and over 30 along [0 0 −1]. The conductivity mass of grains side by side is their harmonic mean, 3.65 mₑ. The Fermi level lies 0.206 eV from the edge, inside the gap, where one parabolic band of free electrons would hold 8.77×10¹⁵ per cm³. The density-of-states mass is therefore (1.00×10¹⁷/8.77×10¹⁵)^(2/3) = 5.07 mₑ.

With four different tenths of the k-points left out of the fit, though never the two at the edges, the conductivity mass is 3.661, 3.649, 3.603 and 3.632. Its largest change, 0.048 mₑ, is taken as the error from the sampling.

For electrons at 300 K, BoltzTraP2 returned these densities and conductivities, with σ/τ in 10¹⁶ S/(m s):

| Fermi level into the band (eV) | Electrons per cm³ | xx | xy | xz | yy | yz | zz |
| --- | --- | --- | --- | --- | --- | --- | --- |
| −0.297 | 1.01×10¹⁶ | 0.0028 | −0.0001 | 0.0000 | 0.0031 | 0.0000 | 0.0000 |
| −0.277 | 2.20×10¹⁶ | 0.0061 | −0.0002 | 0.0000 | 0.0068 | 0.0000 | 0.0000 |
| −0.257 | 4.77×10¹⁶ | 0.0133 | −0.0005 | 0.0000 | 0.0146 | 0.0000 | 0.0000 |
| −0.237 | 1.03×10¹⁷ | 0.0289 | −0.0011 | 0.0000 | 0.0317 | 0.0000 | 0.0000 |
| −0.217 | 2.24×10¹⁷ | 0.0626 | −0.0025 | 0.0000 | 0.0688 | 0.0000 | 0.0000 |
| −0.197 | 4.85×10¹⁷ | 0.1357 | −0.0053 | −0.0001 | 0.1491 | 0.0000 | 0.0000 |
| −0.177 | 1.05×10¹⁸ | 0.2941 | −0.0116 | −0.0002 | 0.3230 | 0.0000 | 0.0000 |
| −0.157 | 2.28×10¹⁸ | 0.6371 | −0.0250 | −0.0004 | 0.6998 | 0.0001 | 0.0000 |
| −0.137 | 4.94×10¹⁸ | 1.3793 | −0.0542 | −0.0008 | 1.5148 | 0.0002 | 0.0001 |
| −0.117 | 1.07×10¹⁹ | 2.9812 | −0.1169 | −0.0017 | 3.2740 | 0.0004 | 0.0002 |
| −0.097 | 2.30×10¹⁹ | 6.4227 | −0.2512 | −0.0036 | 7.0524 | 0.0009 | 0.0004 |
| −0.077 | 4.95×10¹⁹ | 13.7406 | −0.5342 | −0.0078 | 15.0835 | 0.0019 | 0.0009 |

Between those rows, the 1.0×10¹⁷ electrons per cm³ of a net doping of 10¹⁷ have this σ/τ, in the same unit:

```
    0.027959    -0.001099    -0.000016
   -0.001099     0.030707     0.000004
   -0.000016     0.000004     0.000002
```

Dividing by ne²/mₑ = 0.2818, also in that unit, gives 1/m in 1/mₑ:

```
    0.09922    -0.00390    -0.00006
   -0.00390     0.10897     0.00001
   -0.00006     0.00001     0.00001
```

Its principal masses are 9.1 along (−0.33, 0.94, 0.00), 10 along [−1 −2 0] and over 30 along [0 0 −1]. The conductivity mass of grains side by side is their harmonic mean, 14.4 mₑ. The Fermi level lies 0.238 eV from the edge, inside the gap, where one parabolic band of free electrons would hold 2.51×10¹⁵ per cm³. The density-of-states mass is therefore (1.00×10¹⁷/2.51×10¹⁵)^(2/3) = 11.7 mₑ.

With four different tenths of the k-points left out of the fit, though never the two at the edges, the conductivity mass is 14.46, 14.45, 14.39 and 14.43. Its largest change, 0.055 mₑ, is taken as the error from the sampling. BoltzTraP2's four fits and sums, for both carriers, took 25 s on 4 CPUs (AMD EPYC).

Hotter carriers reach further from the edge, where a band is no longer a parabola and other valleys begin:

| Carriers | T (K) | Lightest | Middle | Heaviest | Conductivity mass | Density-of-states mass |
| --- | --- | --- | --- | --- | --- | --- |
| holes | 300 | 2.37 | 2.51 | over 30 | 3.65 | 5.07 |
| holes | 600 | 2.06 | 2.11 | over 30 | 3.13 | 6.37 |
| holes | 900 | 1.99 | 2.02 | over 30 | 3.00 | 6.39 |
| electrons | 300 | 9.06 | 10.2 | over 30 | 14.4 | 11.7 |
| electrons | 600 | 13.3 | 14.3 | over 30 | 20.7 | 10.9 |
| electrons | 900 | 17.2 | 18.1 | over 30 | 26.5 | 9.92 |

### The undoped crystal

A band holds carriers as N = 2(m kT/2πħ²)^(3/2) levels at its edge would, with m the density-of-states mass above. Heat then excites nᵢ = √(N_c N_v) exp(−E_g/2kT) of each kind. The gap is 0.927 eV, as these bands have it, and is kept at its value for atoms at rest.

| T (K) | N_c (per cm³) | N_v (per cm³) | E_g/2kT | nᵢ (per cm³) | Fermi level above the valence top (eV) |
| --- | --- | --- | --- | --- | --- |
| 300 | 9.99×10²⁰ | 2.86×10²⁰ | 17.93 | 8.70×10¹² | 0.447 |
| 600 | 2.54×10²¹ | 1.14×10²¹ | 8.97 | 2.17×10¹⁷ | 0.443 |
| 900 | 4.07×10²¹ | 2.11×10²¹ | 5.98 | 7.42×10¹⁸ | 0.438 |

### Limits

A mass's error bar is its largest change when a tenth of the k-points is left out of the fit. That covers the sampling alone, and not the functional or the model. Two of the holes' bands meet within 0.1 eV of the edge. The series rounds such a crossing, which can move the mass by more than its error bar. Two of the electrons' bands meet within 0.1 eV of the edge. The series rounds such a crossing, which can move the mass by more than its error bar. Any open shell's filling is the one in which the run settled, and wasn't compared with others. No Boltzmann mobility is given. Moments that heat has disordered would scatter the carriers and change their bands, which this calculation leaves out. Whether the crystal can be doped is a question for its defects.

## Thermoelectric transport in FeCuNiO3 (F3)

The bands are VASP's, in r²SCAN, with a Hubbard U where the polymorph has one.

The values are those of one ordering, F3-1, which stands for 50% of the polymorph at 300 K. The other orderings are left out, and so is the scattering by disorder. The bands, and any rates of scattering, are those of the calculation of the carriers.

### From the bands alone

The Seebeck coefficient S is the mean entropy that a carrier takes with it, over its charge. It depends on how the time between collisions changes with energy, and not on its size, so with few carriers, all of one kind, the bands nearly settle it. Rigid bands are filled to each doping. Two simple models show how much it hangs on the scattering: one time for all carriers, and a rate in proportion to the density of states, as sound waves give. σ/τ is the conductivity for each second of that one time. A mean S is tr(σS)/tr σ, in which each direction counts by its conductivity, so off-diagonal terms can put it outside the three entries shown. The second model's rate can turn the sign of S, which is that model's doing and no prediction. Where heat excites about as many carriers as the doping gives, electrons and holes cancel in S, which then hangs on the gap and on the ratio of their times.

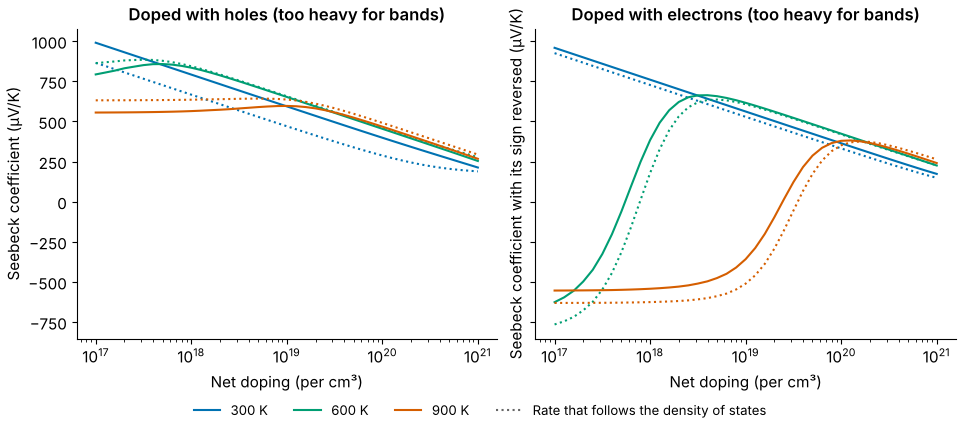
The Seebeck coefficient of FeCuNiO3 (F3) from its bands alone, for grains side by side. Solid lines give every carrier the same time between collisions, and dotted ones a rate of scattering in proportion to the density of states. Where the carriers are too heavy for bands, the values are only formal.

With holes, which are too heavy for band transport, so that these are formal values, BoltzTraP2's sums give the following, with S in μV/K:

| T (K) | Net doping per cm³ | Fermi level into the band (eV) | S xx | S yy | S zz | Mean S | Mean S in the second model | σ/τ (S/(m s)) |
| --- | --- | --- | --- | --- | --- | --- | --- | --- |
| 300 | 10¹⁷ | −0.206 | +994 | +987 | +979 | +990 | +865 | 7.72×10¹⁴ |
| 300 | 3×10¹⁷ | −0.177 | +899 | +892 | +884 | +896 | +770 | 2.32×10¹⁵ |
| 300 | 10¹⁸ | −0.146 | +795 | +789 | +780 | +792 | +667 | 7.72×10¹⁵ |
| 300 | 3×10¹⁸ | −0.118 | +701 | +694 | +685 | +697 | +573 | 2.32×10¹⁶ |
| 300 | 10¹⁹ | −0.087 | +597 | +591 | +581 | +594 | +470 | 7.73×10¹⁶ |
| 300 | 3×10¹⁹ | −0.058 | +503 | +497 | +486 | +500 | +379 | 2.32×10¹⁷ |
| 300 | 10²⁰ | −0.025 | +402 | +396 | +381 | +399 | +288 | 7.82×10¹⁷ |
| 300 | 3×10²⁰ | +0.006 | +311 | +306 | +282 | +309 | +224 | 2.39×10¹⁸ |
| 300 | 10²¹ | +0.047 | +215 | +211 | +167 | +213 | +189 | 8.37×10¹⁸ |
| 600 | 10¹⁷ | −0.431 | +796 | +789 | +890 | +793 | +863 | 2.69×10¹⁵ |
| 600 | 3×10¹⁷ | −0.410 | +852 | +847 | +860 | +850 | +885 | 3.88×10¹⁵ |
| 600 | 10¹⁸ | −0.362 | +836 | +833 | +783 | +835 | +844 | 9.47×10¹⁵ |
| 600 | 3×10¹⁸ | −0.307 | +756 | +753 | +693 | +755 | +759 | 2.72×10¹⁶ |
| 600 | 10¹⁹ | −0.245 | +654 | +652 | +589 | +653 | +657 | 9.01×10¹⁶ |
| 600 | 3×10¹⁹ | −0.188 | +559 | +557 | +494 | +558 | +563 | 2.70×10¹⁷ |
| 600 | 10²⁰ | −0.125 | +455 | +453 | +390 | +454 | +461 | 9.03×10¹⁷ |
| 600 | 3×10²⁰ | −0.066 | +360 | +358 | +293 | +359 | +371 | 2.72×10¹⁸ |
| 600 | 10²¹ | +0.005 | +255 | +253 | +183 | +254 | +277 | 9.25×10¹⁸ |
| 900 | 10¹⁷ | −0.437 | +557 | +554 | +612 | +555 | +632 | 7.79×10¹⁶ |
| 900 | 3×10¹⁷ | −0.436 | +559 | +556 | +611 | +557 | +632 | 7.88×10¹⁶ |
| 900 | 10¹⁸ | −0.433 | +566 | +563 | +609 | +564 | +635 | 8.18×10¹⁶ |
| 900 | 3×10¹⁸ | −0.422 | +581 | +578 | +600 | +580 | +641 | 9.15×10¹⁶ |
| 900 | 10¹⁹ | −0.389 | +598 | +596 | +569 | +597 | +637 | 1.35×10¹⁷ |
| 900 | 3×10¹⁹ | −0.325 | +560 | +559 | +501 | +560 | +586 | 3.00×10¹⁷ |
| 900 | 10²⁰ | −0.235 | +468 | +467 | +402 | +468 | +491 | 9.45×10¹⁷ |
| 900 | 3×10²⁰ | −0.147 | +374 | +373 | +307 | +373 | +397 | 2.83×10¹⁸ |
| 900 | 10²¹ | −0.046 | +268 | +267 | +199 | +267 | +293 | 9.50×10¹⁸ |

With four different tenths of the k-points left out of the fit, the mean S at 300 K and 10¹⁹ holes per cm³ is +592.5, +593.8, +596.6 and +594.3.

With electrons, which are too heavy for band transport, so that these are formal values, BoltzTraP2's sums give the following, with S in μV/K:

| T (K) | Net doping per cm³ | Fermi level into the band (eV) | S xx | S yy | S zz | Mean S | Mean S in the second model | σ/τ (S/(m s)) |
| --- | --- | --- | --- | --- | --- | --- | --- | --- |
| 300 | 10¹⁷ | −0.238 | −961 | −957 | −977 | −959 | −925 | 1.96×10¹⁴ |
| 300 | 3×10¹⁷ | −0.210 | −866 | −862 | −882 | −864 | −831 | 5.87×10¹⁴ |
| 300 | 10¹⁸ | −0.179 | −762 | −759 | −779 | −760 | −727 | 1.96×10¹⁵ |
| 300 | 3×10¹⁸ | −0.150 | −668 | −664 | −684 | −666 | −632 | 5.86×10¹⁵ |
| 300 | 10¹⁹ | −0.119 | −564 | −560 | −580 | −562 | −529 | 1.95×10¹⁶ |
| 300 | 3×10¹⁹ | −0.090 | −469 | −466 | −486 | −467 | −434 | 5.84×10¹⁶ |
| 300 | 10²⁰ | −0.059 | −366 | −362 | −385 | −364 | −332 | 1.93×10¹⁷ |
| 300 | 3×10²⁰ | −0.028 | −273 | −269 | −295 | −271 | −240 | 5.61×10¹⁷ |
| 300 | 10²¹ | +0.009 | −175 | −171 | −210 | −173 | −149 | 1.69×10¹⁸ |
| 600 | 10¹⁷ | −0.473 | +631 | +620 | +914 | +626 | +765 | 1.93×10¹⁵ |
| 600 | 3×10¹⁷ | −0.451 | +357 | +342 | +920 | +349 | +566 | 1.60×10¹⁵ |
| 600 | 10¹⁸ | −0.403 | −380 | −388 | +754 | −384 | −179 | 1.84×10¹⁵ |
| 600 | 3×10¹⁸ | −0.348 | −662 | −660 | −22 | −661 | −614 | 4.25×10¹⁵ |
| 600 | 10¹⁹ | −0.286 | −618 | −614 | −572 | −616 | −607 | 1.37×10¹⁶ |
| 600 | 3×10¹⁹ | −0.229 | −529 | −524 | −572 | −527 | −522 | 4.08×10¹⁶ |
| 600 | 10²⁰ | −0.166 | −426 | −421 | −480 | −424 | −419 | 1.35×10¹⁷ |
| 600 | 3×10²⁰ | −0.108 | −332 | −327 | −388 | −329 | −326 | 4.01×10¹⁷ |
| 600 | 10²¹ | −0.040 | −228 | −223 | −286 | −225 | −226 | 1.28×10¹⁸ |
| 900 | 10¹⁷ | −0.489 | +555 | +552 | +613 | +553 | +631 | 7.70×10¹⁶ |
| 900 | 3×10¹⁷ | −0.488 | +553 | +550 | +614 | +551 | +630 | 7.62×10¹⁶ |
| 900 | 10¹⁸ | −0.484 | +544 | +540 | +616 | +542 | +625 | 7.35×10¹⁶ |
| 900 | 3×10¹⁸ | −0.474 | +515 | +511 | +622 | +513 | +610 | 6.66×10¹⁶ |
| 900 | 10¹⁹ | −0.440 | +361 | +355 | +630 | +358 | +510 | 5.19×10¹⁶ |
| 900 | 3×10¹⁹ | −0.376 | −97 | −101 | +522 | −99 | +84 | 5.00×10¹⁶ |
| 900 | 10²⁰ | −0.286 | −380 | −378 | −66 | −379 | −351 | 1.12×10¹⁷ |
| 900 | 3×10²⁰ | −0.200 | −341 | −338 | −350 | −340 | −354 | 3.16×10¹⁷ |
| 900 | 10²¹ | −0.101 | −243 | −239 | −310 | −241 | −264 | 1.01×10¹⁸ |

With four different tenths of the k-points left out of the fit, the mean S at 300 K and 10¹⁹ electrons per cm³ is −561.8, −561.8, −561.7 and −561.8.

### Limits

The error bar on a Seebeck coefficient from the bands alone is its largest change when a tenth of the k-points is left out of the fit. That covers the sampling alone, and not the functional or the model. Two of the holes' bands meet within 0.1 eV of the edge. The series rounds such a crossing, which can move the mass by more than its error bar. Two of the electrons' bands meet within 0.1 eV of the edge. The series rounds such a crossing, which can move the mass by more than its error bar. U − J is 2.8 eV on Fe d, as fixed by matching HSE06's moment in this compound; 2.4 eV on Ni d, as fixed by matching HSE06's moment in this compound. The moments were started opposed, as in the lowest of the calculated orders, and the cell ended with 1.0 μB. That state is kept at every temperature. That parts the two spins' edges by 31 meV for holes and 2 meV for electrons. Once heat disorders the moments both spins would count alike, which can double a band's effective density of states and add up to (k/e) ln 2 to the size of its Seebeck coefficient. Any open shell's filling is the one in which the run settled, and wasn't compared with others. No power factor is given. Moments that heat has disordered would scatter the carriers and change their bands, which this calculation leaves out. The holes are so heavy that they may hop, and the Seebeck coefficient of a band then doesn't apply. The electrons are so heavy that they may hop, and the Seebeck coefficient of a band then doesn't apply. The bands are taken as rigid, and as they are at 0 K. Whether the crystal can be doped so far, or survives these temperatures, isn't decided here.
